# Simulated properties of LaYb2Ge3F19, polymorph F2 (part 3 of 3)

The nominal charges in LaYb2Ge3F19 are La +3, Yb +2, Ge +4 and F -1. A structure search gave the polymorphs and their orderings their names. “The learned potential” is the interatomic potential of that search. PET-MAD and PET-OMat are open learned potentials, and are named wherever they're used. Our DFT code, like VASP, is a plane-wave DFT code. These logs supplement a report on the compound, whose other calculations supply the inputs that aren't derived here.

F2-1, one ordering of polymorph F2, as partly relaxed in r²SCAN+rVV10 with no U, in fractional coordinates:
P1; a 7.853, b 7.901, c 11.624, α 88.4, β 72.3, γ 79.6
La 0.152 0.104 0.871
La 0.015 0.637 0.251
Yb 0.595 0.994 0.535
Yb 0.766 0.491 0.859
Yb 0.579 0.493 0.549
Yb 0.647 0.010 0.216
Ge 0.572 0.523 0.209
Ge 0.093 0.834 0.541
Ge 0.676 0.014 0.861
Ge 0.122 0.104 0.228
Ge 0.244 0.576 0.881
Ge 0.113 0.373 0.558
F 0.649 0.578 0.051
F 0.158 0.691 0.406
F 0.540 0.752 0.246
F 0.830 0.540 0.434
F 0.162 0.882 0.181
F 0.335 0.038 0.674
F 0.804 0.487 0.206
F 0.061 0.603 0.625
F 0.652 0.045 0.713
F 0.851 0.838 0.549
F 0.920 0.999 0.803
F 0.508 0.481 0.369
F 0.190 0.804 0.913
F 0.718 0.489 0.684
F 0.875 0.818 0.127
F 0.880 0.130 0.241
F 0.022 0.590 0.861
F 0.716 0.781 0.840
F 0.440 0.013 0.917
F 0.151 0.165 0.073
F 0.764 0.874 0.355
F 0.103 0.324 0.270
F 0.899 0.303 0.957
F 0.601 0.295 0.173
F 0.462 0.569 0.905
F 0.366 0.075 0.200
F 0.701 0.227 0.514
F 0.019 0.314 0.725
F 0.496 0.759 0.526
F 0.152 0.532 0.037
F 0.079 0.044 0.381
F 0.646 0.248 0.872
F 0.343 0.357 0.582
F 0.478 0.095 0.397
F 0.349 0.545 0.199
F 0.691 0.004 0.012
F 0.299 0.349 0.843
F 0.348 0.614 0.724
La has 8 or 9 F at 2.28–2.64 Å; Yb has 7 or 8 F at 2.11–2.36 Å; Ge has 3 or 6 F at 1.77–2.06 Å.
By those neighbours, no two La share an anion; the Yb polyhedra share corners and edges with one another and form chains; the Ge polyhedra share corners with one another and form isolated groups. All the bonds between cations and anions together form a three-dimensional network.

A calculation below may use another cell or other axes, or relax the structure again.

## Thermal expansion and heat capacity of polymorph F2

The phonons here are calculated in the learned interatomic potential that was used for the structure search.

A harmonic crystal doesn't expand. A real one does because its frequencies change with strain, so that straining it can lower the phonons' free energy at the cost of some elastic energy. Two routes are taken. The first expands to first order about the static structure, which gives every direction. The second finds the least of the free energy over several volumes, which also gives the bulk modulus against temperature, but it keeps the static shape of the cell at each volume. Neither includes the change of frequency that the phonons' own amplitudes bring.

Polymorph F2's values are those of ordering F2-1 (P1, 50 atoms) alone. It stands for 100% of the weight at 300 K, which is its own and that of any other orderings that weren't calculated and are assigned to it. It is periodic, so disorder among the sites isn't included.

### Polymorph F2

The ordering (P1, 50 atoms) was taken from DFT and relaxed again in the learned potential, since phonons need a structure at rest in the forces that are used. Its volume went from 13.507 to 13.685 Å³ per atom, a change of 1.3%, and the furthest that an atom moved within the cell was 0.150 Å. The conventional cell is then a = 7.870, b = 7.942 and c = 11.663 Å, with α = 88.5°, β = 72.6° and γ = 79.8°.

The force constants come from moving each of the 50 atoms of the primitive cell by ±0.02 Å along three axes, in a supercell of 3000 atoms whose shortest repeat is 36.3 Å. On a mesh of 8×8×6 wave vectors, which avoids Γ, the frequencies reach 21.47 THz and average 8.76 THz. The lowest is 0.27 THz, so none is imaginary.

The mesh's modes are spread as follows, per atom of the crystal. Each mode is divided among the elements by their shares of its kinetic energy.

| Frequency (THz) | All | F | Ge | La | Yb |
| --- | --- | --- | --- | --- | --- |
| 0.00 to 0.72 | 0.0044 | 0.0015 | 0.0009 | 0.0005 | 0.0014 |
| 0.72 to 1.43 | 0.0631 | 0.0261 | 0.0167 | 0.0055 | 0.0148 |
| 1.43 to 2.15 | 0.1302 | 0.0603 | 0.0266 | 0.0110 | 0.0323 |
| 2.15 to 2.86 | 0.1644 | 0.0828 | 0.0270 | 0.0165 | 0.0380 |
| 2.86 to 3.58 | 0.1960 | 0.1184 | 0.0305 | 0.0118 | 0.0354 |
| 3.58 to 4.30 | 0.1872 | 0.1213 | 0.0262 | 0.0129 | 0.0268 |
| 4.30 to 5.01 | 0.2024 | 0.1278 | 0.0232 | 0.0188 | 0.0326 |
| 5.01 to 5.73 | 0.1464 | 0.1031 | 0.0122 | 0.0151 | 0.0160 |
| 5.73 to 6.44 | 0.1339 | 0.1023 | 0.0117 | 0.0098 | 0.0101 |
| 6.44 to 7.16 | 0.1913 | 0.1712 | 0.0074 | 0.0056 | 0.0071 |
| 7.16 to 7.87 | 0.1261 | 0.1154 | 0.0052 | 0.0028 | 0.0027 |
| 7.87 to 8.59 | 0.0707 | 0.0610 | 0.0037 | 0.0012 | 0.0048 |
| 8.59 to 9.31 | 0.0820 | 0.0692 | 0.0064 | 0.0020 | 0.0044 |
| 9.31 to 10.02 | 0.1770 | 0.1621 | 0.0122 | 0.0007 | 0.0020 |
| 10.02 to 10.74 | 0.1808 | 0.1423 | 0.0356 | 0.0011 | 0.0019 |
| 10.74 to 11.45 | 0.1393 | 0.1031 | 0.0326 | 0.0014 | 0.0022 |
| 11.45 to 12.17 | 0.1220 | 0.1027 | 0.0147 | 0.0022 | 0.0024 |
| 12.17 to 12.89 | 0.0603 | 0.0568 | 0.0015 | 0.0003 | 0.0017 |
| 12.89 to 13.60 | 0.0426 | 0.0399 | 0.0012 | 0.0002 | 0.0013 |
| 13.60 to 14.32 | 0.0489 | 0.0474 | 0.0008 | 0.0001 | 0.0006 |
| 14.32 to 15.03 | 0.0691 | 0.0671 | 0.0015 | 0.0001 | 0.0003 |
| 15.03 to 15.75 | 0.0651 | 0.0614 | 0.0034 | 0.0001 | 0.0003 |
| 15.75 to 16.46 | 0.0353 | 0.0329 | 0.0021 | 0.0001 | 0.0002 |
| 16.46 to 17.18 | 0.0417 | 0.0364 | 0.0051 | 0.0000 | 0.0001 |
| 17.18 to 17.90 | 0.0564 | 0.0464 | 0.0098 | 0.0000 | 0.0001 |
| 17.90 to 18.61 | 0.0326 | 0.0262 | 0.0063 | 0.0000 | 0.0001 |
| 18.61 to 19.33 | 0.0589 | 0.0455 | 0.0132 | 0.0000 | 0.0001 |
| 19.33 to 20.04 | 0.0537 | 0.0421 | 0.0115 | 0.0001 | 0.0001 |
| 20.04 to 20.76 | 0.0832 | 0.0778 | 0.0051 | 0.0002 | 0.0001 |
| 20.76 to 21.48 | 0.0352 | 0.0293 | 0.0058 | 0.0000 | 0.0001 |

#### Heat capacity and entropy

With x = hν/kT, a mode adds k·x²eˣ/(eˣ − 1)² to the heat capacity, k[x/(eˣ − 1) − ln(1 − e⁻ˣ)] to the entropy, and hν/2 + kT ln(1 − e⁻ˣ) to the free energy. These are averaged over the mesh, and given per atom. The mean square frequency is 105.40 THz², which corresponds to a Debye temperature of (h/k)·√(5⟨ν²⟩/3) = 636 K.

| T (K) | Free energy (meV) | Energy (meV) | Entropy (k) | Cv (k) | Cv (J/(g K)) |
| --- | --- | --- | --- | --- | --- |
| 0 | 54.33 | 54.33 | 0.0000 | 0.0000 | 0.0000 |
| 30 | 54.26 | 54.51 | 0.0941 | 0.2239 | 0.0438 |
| 40 | 54.15 | 54.76 | 0.1790 | 0.3751 | 0.0733 |
| 50 | 53.95 | 55.15 | 0.2794 | 0.5305 | 0.1037 |
| 75 | 53.04 | 56.70 | 0.5656 | 0.8993 | 0.1757 |
| 100 | 51.50 | 59.00 | 0.8698 | 1.2232 | 0.2390 |
| 125 | 49.30 | 61.94 | 1.1733 | 1.4991 | 0.2929 |
| 150 | 46.45 | 65.42 | 1.4677 | 1.7299 | 0.3380 |
| 200 | 38.92 | 73.68 | 2.0163 | 2.0787 | 0.4061 |
| 250 | 29.16 | 83.18 | 2.5073 | 2.3158 | 0.4525 |
| 300 | 17.40 | 93.53 | 2.9448 | 2.4785 | 0.4843 |
| 350 | 3.85 | 104.46 | 3.3360 | 2.5927 | 0.5066 |
| 400 | −11.30 | 115.82 | 3.6878 | 2.6747 | 0.5226 |
| 450 | −27.88 | 127.48 | 4.0065 | 2.7351 | 0.5344 |
| 500 | −45.78 | 139.37 | 4.2972 | 2.7806 | 0.5433 |
| 600 | −85.08 | 163.62 | 4.8101 | 2.8431 | 0.5555 |
| 700 | −128.48 | 188.30 | 5.2515 | 2.8826 | 0.5632 |
| 800 | −175.43 | 213.26 | 5.6383 | 2.9090 | 0.5684 |
| 900 | −225.53 | 238.42 | 5.9821 | 2.9275 | 0.5720 |
| 1000 | −278.43 | 263.70 | 6.2912 | 2.9409 | 0.5746 |

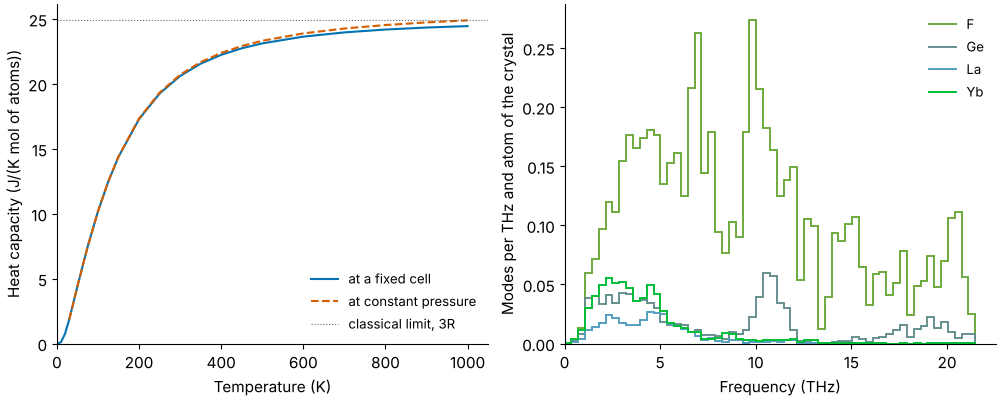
The lattice's heat capacity in F2 (left), and the density of the phonons from which it comes, divided among the elements by their shares of each mode's kinetic energy (right).

#### Stiffness

The cell was strained by ±0.6% in each of the six Voigt directions, with shears as engineering strains, and its atoms were relaxed each time. x, y and z are the Cartesian axes in which the conventional cell's unit vectors are a = (1.000, 0.000, 0.000), b = (0.177, 0.984, 0.000), c = (0.299, −0.028, 0.954). Stresses are in GPa, and positive in tension.

| Strain | xx | yy | zz | yz | xz | xy | Energy (meV/atom) | Largest shift (Å) |
| --- | --- | --- | --- | --- | --- | --- | --- | --- |
| +xx | 0.698 | 0.156 | 0.137 | −0.015 | 0.022 | −0.023 | 0.184 | 0.030 |
| −xx | −0.716 | −0.155 | −0.135 | 0.020 | −0.021 | 0.018 | 0.183 | 0.033 |
| +yy | 0.159 | 0.667 | 0.030 | −0.017 | 0.015 | 0.048 | 0.176 | 0.036 |
| −yy | −0.151 | −0.668 | −0.022 | 0.022 | −0.016 | −0.056 | 0.171 | 0.033 |
| +zz | 0.133 | 0.030 | 0.656 | 0.027 | 0.054 | −0.024 | 0.173 | 0.028 |
| −zz | −0.142 | −0.024 | −0.672 | −0.034 | −0.064 | 0.024 | 0.174 | 0.033 |
| +yz | −0.016 | −0.021 | 0.030 | 0.099 | −0.037 | −0.006 | 0.030 | 0.018 |
| −yz | 0.018 | 0.020 | −0.030 | −0.099 | 0.037 | 0.006 | 0.029 | 0.017 |
| +xz | 0.021 | 0.014 | 0.055 | −0.037 | 0.148 | 0.011 | 0.042 | 0.017 |
| −xz | −0.021 | −0.016 | −0.061 | 0.037 | −0.147 | −0.011 | 0.042 | 0.017 |
| +xy | −0.021 | 0.051 | −0.024 | −0.005 | 0.011 | 0.172 | 0.048 | 0.017 |
| −xy | 0.023 | −0.049 | 0.025 | 0.007 | −0.011 | −0.175 | 0.049 | 0.018 |

Each column of the stiffness is the difference between two such stresses over 0.012. So C₁₁ = (0.698 − (−0.716))/0.012 = 117.8 GPa. Making the matrix symmetric and giving it the relaxed structure's symmetry changes no entry by more than 0.2 GPa.

| C (GPa) | xx | yy | zz | yz | xz | xy |
| --- | --- | --- | --- | --- | --- | --- |
| xx | 117.8 | 25.9 | 22.8 | −2.9 | 3.5 | −3.5 |
| yy | 25.9 | 111.2 | 4.4 | −3.4 | 2.6 | 8.5 |
| zz | 22.8 | 4.4 | 110.7 | 5.0 | 9.7 | −4.0 |
| yz | −2.9 | −3.4 | 5.0 | 16.5 | −6.2 | −1.0 |
| xz | 3.5 | 2.6 | 9.7 | −6.2 | 24.6 | 1.8 |
| xy | −3.5 | 8.5 | −4.0 | −1.0 | 1.8 | 28.9 |

Its least eigenvalue is 12.2 GPa, so it resists every strain. Its inverse is the compliance S, and one over the sum of S's upper left nine entries is the static bulk modulus under even pressure, 47.5 GPa.

#### Grüneisen parameters

The force constants were calculated again in each of the twelve strained cells. A mode with eigenvector e and angular frequency ω then has γᵢ = −⟨e|∂D/∂εᵢ|e⟩/(2ω²) = −∂ln ω/∂εᵢ, where D is the dynamical matrix, and its volume parameter is the mean of γ along x, y and z. The optical modes at Γ are these. Modes within 0.005 THz share their mean. No separate long-range electric term is added to the phonons, so the splitting of longitudinal from transverse optical modes is missing at Γ and rough near it.

| Mode | THz | Mostly | γ xx | γ yy | γ zz | γ volume |
| --- | --- | --- | --- | --- | --- | --- |
| 4 | 1.06 | F 43% | 0.84 | 3.20 | −1.85 | 0.73 |
| 5 | 1.26 | Ge 42% | 1.52 | −2.06 | 0.38 | −0.05 |
| 6 | 1.39 | F 42% | −2.65 | −0.22 | −9.20 | −4.02 |
| 7 | 1.59 | Yb 48% | 0.75 | 0.20 | −1.00 | −0.02 |
| 8 | 1.73 | F 47% | 0.80 | −0.51 | 0.83 | 0.37 |
| 9 | 1.77 | F 36% | 0.89 | 0.57 | 1.39 | 0.95 |
| 10 | 1.92 | F 44% | 0.63 | −0.29 | −0.15 | 0.06 |
| 11 | 2.00 | Yb 42% | −1.47 | −1.47 | −0.13 | −1.03 |
| 12 | 2.16 | F 55% | −0.02 | 1.56 | 0.42 | 0.65 |
| 13 | 2.26 | F 58% | 0.27 | −0.06 | 0.47 | 0.23 |
| 14 | 2.32 | F 69% | −1.78 | −0.47 | −1.23 | −1.16 |
| 15 | 2.43 | F 41% | 0.29 | −0.53 | −0.31 | −0.18 |
| 16 | 2.45 | F 54% | −1.66 | −0.44 | 0.01 | −0.70 |
| 17 | 2.57 | F 42% | 0.05 | 0.46 | −0.09 | 0.14 |
| 18 | 2.64 | F 72% | −0.57 | 0.97 | 1.33 | 0.57 |
| 19 | 2.86 | F 73% | 0.36 | 0.69 | 1.12 | 0.72 |
| 20 | 2.93 | F 54% | 0.51 | 0.15 | 1.60 | 0.75 |
| 21 | 3.02 | F 51% | 0.68 | 0.87 | 0.77 | 0.77 |
| 22 | 3.14 | F 65% | 0.24 | 0.48 | 0.42 | 0.38 |
| 23 | 3.18 | F 69% | 0.45 | 0.14 | 1.58 | 0.72 |
| 24 | 3.28 | F 67% | 0.43 | 0.39 | 1.24 | 0.69 |
| 25 | 3.35 | F 69% | 0.85 | 0.23 | 1.00 | 0.69 |
| 26 | 3.39 | F 62% | 1.04 | 0.92 | 0.99 | 0.98 |
| 27 | 3.44 | F 76% | 0.78 | 0.99 | 1.50 | 1.09 |
| 28 | 3.55 | F 48% | 0.42 | 0.85 | 0.26 | 0.51 |
| 29 | 3.57 | F 60% | −0.02 | −0.15 | 1.84 | 0.56 |
| 30 | 3.64 | F 53% | 0.26 | 0.52 | 2.81 | 1.20 |
| 31 | 3.78 | F 63% | −0.20 | 1.15 | 1.38 | 0.78 |
| 32 | 3.86 | F 55% | 0.57 | 0.79 | 0.96 | 0.77 |
| 33 | 3.99 | F 66% | −0.05 | 0.94 | 2.30 | 1.06 |
| 34 | 4.13 | F 65% | 0.77 | 0.62 | 1.13 | 0.84 |
| 35 | 4.19 | F 52% | 0.85 | 2.10 | 0.24 | 1.06 |
| 36 | 4.24 | F 55% | 1.03 | 1.01 | 0.54 | 0.86 |
| 37 | 4.28 | F 68% | 1.47 | 2.50 | 0.36 | 1.44 |
| 38 | 4.37 | F 51% | 0.96 | 0.51 | 1.28 | 0.92 |
| 39 | 4.41 | F 65% | 0.79 | 1.26 | 0.29 | 0.78 |
| 40 | 4.44 | F 78% | 0.68 | 0.20 | −0.18 | 0.23 |
| 41 | 4.50 | F 67% | 2.72 | 0.67 | 0.51 | 1.30 |
| 42 | 4.53 | F 62% | 0.86 | 2.08 | 0.83 | 1.25 |
| 43 | 4.64 | F 63% | 0.82 | 1.90 | 0.33 | 1.02 |
| 44 | 4.76 | F 59% | 0.51 | −0.01 | 0.84 | 0.45 |
| 45 | 4.82 | F 75% | 0.80 | 1.54 | 1.04 | 1.12 |
| 46 | 4.85 | F 62% | 1.51 | 0.16 | 0.58 | 0.75 |
| 47 | 4.95 | F 68% | 1.42 | 0.92 | 1.25 | 1.19 |
| 48 | 4.99 | F 80% | 0.43 | 0.99 | −0.03 | 0.46 |
| 49 | 5.05 | F 56% | 0.51 | 0.73 | 1.23 | 0.82 |
| 50 | 5.15 | F 64% | 0.71 | 0.95 | 0.50 | 0.72 |
| 51 | 5.27 | F 73% | 0.42 | 0.27 | −0.09 | 0.20 |
| 52 | 5.34 | F 77% | 1.14 | 0.82 | 0.41 | 0.79 |
| 53 | 5.37 | F 79% | 0.83 | 0.91 | 0.99 | 0.91 |
| 54 | 5.56 | F 92% | 0.43 | 0.72 | 0.25 | 0.46 |
| 55 | 5.59 | F 71% | 0.75 | 0.65 | 0.91 | 0.77 |
| 56 | 5.69 | F 85% | 0.93 | 1.08 | 1.31 | 1.11 |
| 57 | 5.76 | F 85% | 0.63 | 0.09 | 0.65 | 0.46 |
| 58 | 5.90 | F 78% | 1.28 | 0.22 | 0.49 | 0.67 |
| 59 | 6.07 | F 72% | 1.31 | 0.17 | 0.71 | 0.73 |
| 60 | 6.15 | F 78% | 1.07 | 0.87 | 0.52 | 0.82 |
| 61 | 6.18 | F 74% | 1.09 | 1.70 | 1.56 | 1.45 |
| 62 | 6.38 | F 72% | 0.73 | 0.71 | 1.03 | 0.82 |
| 63 | 6.53 | F 93% | 0.58 | 0.48 | 0.67 | 0.58 |
| 64 | 6.65 | F 86% | 0.73 | 0.44 | 0.56 | 0.58 |
| 65 | 6.70 | F 96% | 0.77 | 0.45 | 0.53 | 0.59 |
| 66 | 6.79 | F 90% | 0.67 | 0.80 | 0.55 | 0.67 |
| 67 | 6.82 | F 90% | 0.94 | 0.88 | 0.66 | 0.83 |
| 68 | 6.90 | F 90% | 0.85 | 0.39 | 0.60 | 0.61 |
| 69 | 6.97 | F 87% | 0.31 | 0.99 | 0.69 | 0.66 |
| 70 | 6.99 | F 95% | 1.07 | 0.77 | 0.48 | 0.77 |
| 71 | 7.07 | F 92% | 0.48 | 0.96 | 0.26 | 0.57 |
| 72 | 7.23 | F 90% | 0.87 | 0.70 | 0.38 | 0.65 |
| 73 | 7.35 | F 93% | 1.02 | 1.24 | 0.48 | 0.91 |
| 74 | 7.43 | F 92% | 0.38 | 0.66 | 0.47 | 0.50 |
| 75 | 7.52 | F 96% | 0.63 | 0.75 | 0.47 | 0.61 |
| 76 | 7.64 | F 92% | 0.69 | 0.99 | 0.66 | 0.78 |
| 77 | 7.79 | F 96% | 0.49 | 0.59 | 0.43 | 0.50 |
| 78 | 7.84 | F 92% | 0.82 | 0.75 | 0.66 | 0.74 |
| 79 | 7.93 | F 89% | 0.33 | 0.36 | 0.46 | 0.38 |
| 80 | 8.31 | F 89% | −0.08 | 0.48 | 0.44 | 0.28 |
| 81 | 8.59 | F 72% | 0.42 | 1.99 | 0.25 | 0.89 |
| 82 | 8.75 | F 82% | 1.57 | 0.90 | 1.33 | 1.27 |
| 83 | 8.81 | F 82% | 1.06 | 1.12 | 1.13 | 1.10 |
| 84 | 9.02 | F 82% | 0.64 | 0.61 | 0.37 | 0.54 |
| 85 | 9.14 | F 89% | 0.58 | 0.64 | 0.65 | 0.63 |
| 86 | 9.42 | F 94% | 0.54 | 0.60 | 0.76 | 0.63 |
| 87 | 9.49 | F 93% | 0.22 | 0.24 | 0.30 | 0.26 |
| 88 | 9.52 | F 94% | 0.47 | 0.52 | 0.38 | 0.45 |
| 89 | 9.70 | F 94% | 0.33 | 0.51 | 0.46 | 0.43 |
| 90 | 9.76 | F 92% | 0.24 | 0.31 | 0.42 | 0.32 |
| 91 | 9.79 | F 92% | 0.26 | 0.45 | 0.48 | 0.40 |
| 92 | 9.91 | F 95% | 0.29 | 0.31 | 0.27 | 0.29 |
| 93 | 9.91 | F 89% | 0.19 | 0.28 | 0.34 | 0.27 |
| 94 | 9.98 | F 92% | 0.30 | 0.56 | 0.27 | 0.38 |
| 95 | 10.07 | F 87% | 0.43 | 0.48 | 0.37 | 0.43 |
| 96 | 10.09 | F 91% | 0.40 | 0.53 | 0.31 | 0.41 |
| 97 | 10.21 | F 83% | 0.81 | 0.33 | 0.06 | 0.40 |
| 98 | 10.27 | F 78% | 0.16 | 0.24 | 0.23 | 0.21 |
| 99 | 10.39 | F 69% | 0.21 | 0.30 | 0.26 | 0.26 |
| 100 | 10.45 | F 70% | 0.41 | 0.55 | 0.13 | 0.36 |
| 101 | 10.63 | F 68% | 0.04 | 0.31 | 0.23 | 0.19 |
| 102 | 10.66 | F 75% | 0.74 | 0.39 | 0.32 | 0.48 |
| 103 | 10.74 | F 72% | 0.45 | 0.18 | 0.47 | 0.36 |
| 104 | 10.79 | F 63% | 0.27 | 0.32 | 0.54 | 0.38 |
| 105 | 10.85 | F 81% | 0.18 | 0.16 | 0.55 | 0.30 |
| 106 | 10.94 | F 66% | 0.40 | 0.40 | 0.33 | 0.38 |
| 107 | 11.06 | F 71% | 0.46 | 0.65 | 0.26 | 0.46 |
| 108 | 11.15 | F 78% | 0.52 | 0.76 | 0.42 | 0.56 |
| 109 | 11.22 | F 74% | 0.38 | 0.62 | 0.33 | 0.44 |
| 110 | 11.36 | F 87% | 0.76 | 0.72 | 0.48 | 0.65 |
| 111 | 11.53 | F 75% | 0.62 | 0.37 | 0.78 | 0.59 |
| 112 | 11.70 | F 86% | 0.71 | 0.62 | 0.79 | 0.70 |
| 113 | 11.81 | F 82% | 0.58 | 0.39 | 0.93 | 0.63 |
| 114 | 11.92 | F 71% | 0.68 | 0.59 | 0.16 | 0.47 |
| 115 | 12.00 | F 90% | 0.69 | 0.40 | 0.87 | 0.65 |
| 116 | 12.13 | F 91% | 0.72 | 0.61 | 0.68 | 0.67 |
| 117 | 12.44 | F 93% | 0.75 | 0.11 | 1.38 | 0.75 |
| 118 | 12.61 | F 94% | 0.88 | 0.63 | 0.47 | 0.66 |
| 119 | 12.76 | F 94% | 0.53 | 0.48 | 0.89 | 0.63 |
| 120 | 12.88 | F 94% | 0.53 | 0.31 | 0.89 | 0.58 |
| 121 | 13.00 | F 93% | −0.24 | 0.91 | 0.41 | 0.36 |
| 122 | 13.67 | F 96% | 0.71 | 1.07 | 0.91 | 0.90 |
| 123 | 13.95 | F 96% | 0.90 | 0.93 | 0.65 | 0.83 |
| 124 | 14.10 | F 99% | 1.55 | 1.52 | 0.21 | 1.09 |
| 125 | 14.64 | F 94% | 0.38 | 0.03 | 0.55 | 0.32 |
| 126 | 14.83 | F 99% | 0.67 | 0.49 | 0.73 | 0.63 |
| 127 | 14.95 | F 99% | 0.46 | 0.70 | 0.64 | 0.60 |
| 128 | 15.22 | F 90% | 0.26 | −0.26 | 0.41 | 0.14 |
| 129 | 15.68 | F 92% | 0.29 | 0.12 | 0.35 | 0.25 |
| 130 | 16.07 | F 95% | 0.53 | 0.42 | 0.62 | 0.52 |
| 131 | 16.30 | F 93% | 0.18 | −0.04 | 0.62 | 0.25 |
| 132 | 16.79 | F 93% | 0.93 | 0.55 | 0.23 | 0.57 |
| 133 | 16.87 | F 90% | 0.60 | 0.73 | 0.13 | 0.49 |
| 134 | 17.14 | F 86% | 1.07 | 1.08 | 0.30 | 0.82 |
| 135 | 17.20 | F 81% | 0.79 | 1.64 | 0.04 | 0.83 |
| 136 | 17.34 | F 85% | 0.78 | 1.30 | 0.10 | 0.73 |
| 137 | 17.65 | F 85% | 0.52 | −0.08 | 0.33 | 0.26 |
| 138 | 17.95 | F 81% | 1.12 | 0.44 | 0.33 | 0.63 |
| 139 | 18.39 | F 78% | 0.32 | 1.10 | −0.02 | 0.47 |
| 140 | 18.68 | F 83% | 0.63 | 0.14 | 0.92 | 0.56 |
| 141 | 18.87 | F 76% | 0.59 | 0.80 | 0.26 | 0.55 |
| 142 | 18.98 | F 77% | 0.61 | 0.21 | 0.49 | 0.44 |
| 143 | 19.46 | F 78% | 0.35 | 0.14 | 0.78 | 0.42 |
| 144 | 19.53 | F 79% | 0.23 | −0.08 | 1.05 | 0.40 |
| 145 | 19.89 | F 75% | 0.35 | −0.06 | 1.01 | 0.43 |
| 146 | 20.09 | F 75% | 0.98 | 0.33 | 0.21 | 0.50 |
| 147 | 20.19 | F 98% | 0.67 | 0.46 | 0.19 | 0.44 |
| 148 | 20.41 | F 99% | 0.71 | 0.33 | 0.25 | 0.43 |
| 149 | 20.65 | F 98% | 0.70 | 0.33 | 0.39 | 0.47 |
| 150 | 20.81 | F 97% | 0.49 | 0.40 | 0.59 | 0.49 |

Over the whole mesh, with the branches numbered by frequency at each wave vector:

| Branch | Range (THz) | Mean γ | Its standard deviation | Heat capacity at 300 K (k) | Mostly |
| --- | --- | --- | --- | --- | --- |
| 1 | 0.27 to 1.28 | −1.95 | 1.88 | 0.998 | F 40% |
| 2 | 0.35 to 1.37 | −1.35 | 1.66 | 0.997 | F 41% |
| 3 | 0.49 to 1.54 | −0.98 | 1.52 | 0.996 | F 40% |
| 4 | 1.01 to 1.71 | −1.18 | 1.28 | 0.995 | F 43% |
| 5 | 1.26 to 1.84 | −0.69 | 0.95 | 0.995 | F 43% |
| 6 | 1.37 to 1.91 | −0.78 | 0.98 | 0.994 | F 46% |
| 7 | 1.56 to 2.03 | −0.45 | 0.63 | 0.993 | F 47% |
| 8 | 1.71 to 2.13 | −0.33 | 0.56 | 0.992 | F 47% |
| 9 | 1.78 to 2.23 | −0.20 | 0.63 | 0.991 | F 48% |
| 10 | 1.91 to 2.30 | −0.18 | 0.56 | 0.991 | F 49% |
| 11 | 1.99 to 2.38 | −0.19 | 0.58 | 0.990 | F 50% |
| 12 | 2.12 to 2.43 | −0.01 | 0.53 | 0.989 | F 50% |
| 13 | 2.22 to 2.52 | 0.26 | 0.47 | 0.988 | F 50% |
| 14 | 2.30 to 2.63 | 0.36 | 0.43 | 0.987 | F 49% |
| 15 | 2.37 to 2.69 | 0.42 | 0.39 | 0.986 | F 47% |
| 16 | 2.44 to 2.76 | 0.45 | 0.38 | 0.985 | F 48% |
| 17 | 2.57 to 2.82 | 0.63 | 0.37 | 0.984 | F 52% |
| 18 | 2.66 to 2.92 | 0.70 | 0.30 | 0.983 | F 56% |
| 19 | 2.78 to 3.01 | 0.66 | 0.29 | 0.982 | F 58% |
| 20 | 2.89 to 3.12 | 0.74 | 0.30 | 0.981 | F 56% |
| 21 | 2.96 to 3.16 | 0.74 | 0.27 | 0.980 | F 56% |
| 22 | 3.02 to 3.22 | 0.78 | 0.31 | 0.979 | F 59% |
| 23 | 3.09 to 3.28 | 0.73 | 0.29 | 0.979 | F 60% |
| 24 | 3.17 to 3.33 | 0.71 | 0.27 | 0.978 | F 63% |
| 25 | 3.26 to 3.41 | 0.81 | 0.25 | 0.976 | F 62% |
| 26 | 3.36 to 3.49 | 0.72 | 0.25 | 0.975 | F 63% |
| 27 | 3.41 to 3.54 | 0.78 | 0.25 | 0.974 | F 63% |
| 28 | 3.51 to 3.64 | 0.80 | 0.24 | 0.974 | F 64% |
| 29 | 3.55 to 3.71 | 0.80 | 0.23 | 0.972 | F 63% |
| 30 | 3.64 to 3.79 | 0.79 | 0.25 | 0.971 | F 66% |
| 31 | 3.72 to 3.86 | 0.75 | 0.23 | 0.970 | F 68% |
| 32 | 3.81 to 3.94 | 0.75 | 0.27 | 0.969 | F 66% |
| 33 | 3.88 to 4.03 | 0.85 | 0.24 | 0.967 | F 63% |
| 34 | 3.94 to 4.13 | 0.90 | 0.17 | 0.966 | F 62% |
| 35 | 3.99 to 4.18 | 0.88 | 0.17 | 0.965 | F 65% |
| 36 | 4.06 to 4.25 | 0.94 | 0.19 | 0.964 | F 66% |
| 37 | 4.16 to 4.34 | 0.88 | 0.21 | 0.963 | F 65% |
| 38 | 4.25 to 4.38 | 0.86 | 0.19 | 0.961 | F 65% |
| 39 | 4.31 to 4.45 | 0.80 | 0.18 | 0.960 | F 65% |
| 40 | 4.38 to 4.51 | 0.86 | 0.17 | 0.959 | F 62% |
| 41 | 4.45 to 4.57 | 0.93 | 0.16 | 0.958 | F 59% |
| 42 | 4.52 to 4.64 | 1.00 | 0.20 | 0.956 | F 60% |
| 43 | 4.58 to 4.73 | 0.95 | 0.15 | 0.955 | F 61% |
| 44 | 4.66 to 4.79 | 0.91 | 0.17 | 0.954 | F 62% |
| 45 | 4.72 to 4.84 | 0.87 | 0.14 | 0.953 | F 64% |
| 46 | 4.81 to 4.93 | 0.83 | 0.16 | 0.951 | F 66% |
| 47 | 4.87 to 5.01 | 0.70 | 0.16 | 0.949 | F 67% |
| 48 | 4.95 to 5.09 | 0.78 | 0.14 | 0.948 | F 64% |
| 49 | 5.03 to 5.20 | 0.80 | 0.13 | 0.946 | F 62% |
| 50 | 5.13 to 5.29 | 0.80 | 0.15 | 0.944 | F 65% |
| 51 | 5.25 to 5.39 | 0.81 | 0.14 | 0.942 | F 69% |
| 52 | 5.35 to 5.47 | 0.81 | 0.11 | 0.940 | F 72% |
| 53 | 5.39 to 5.56 | 0.82 | 0.15 | 0.938 | F 74% |
| 54 | 5.52 to 5.70 | 0.76 | 0.12 | 0.936 | F 77% |
| 55 | 5.60 to 5.80 | 0.72 | 0.11 | 0.933 | F 80% |
| 56 | 5.69 to 5.86 | 0.72 | 0.13 | 0.932 | F 78% |
| 57 | 5.78 to 5.94 | 0.67 | 0.10 | 0.929 | F 78% |
| 58 | 5.90 to 6.05 | 0.69 | 0.09 | 0.927 | F 77% |
| 59 | 6.03 to 6.16 | 0.88 | 0.20 | 0.924 | F 74% |
| 60 | 6.10 to 6.27 | 0.80 | 0.23 | 0.922 | F 75% |
| 61 | 6.21 to 6.39 | 0.88 | 0.22 | 0.919 | F 76% |
| 62 | 6.35 to 6.53 | 0.79 | 0.21 | 0.916 | F 78% |
| 63 | 6.49 to 6.60 | 0.65 | 0.10 | 0.913 | F 85% |
| 64 | 6.60 to 6.72 | 0.68 | 0.12 | 0.911 | F 89% |
| 65 | 6.66 to 6.77 | 0.62 | 0.09 | 0.909 | F 91% |
| 66 | 6.73 to 6.84 | 0.63 | 0.11 | 0.907 | F 93% |
| 67 | 6.80 to 6.89 | 0.60 | 0.09 | 0.906 | F 92% |
| 68 | 6.85 to 6.95 | 0.61 | 0.11 | 0.904 | F 93% |
| 69 | 6.92 to 7.04 | 0.76 | 0.13 | 0.902 | F 90% |
| 70 | 6.95 to 7.11 | 0.74 | 0.10 | 0.901 | F 89% |
| 71 | 7.03 to 7.18 | 0.70 | 0.10 | 0.899 | F 89% |
| 72 | 7.23 to 7.32 | 0.73 | 0.08 | 0.894 | F 90% |
| 73 | 7.30 to 7.44 | 0.64 | 0.09 | 0.892 | F 91% |
| 74 | 7.42 to 7.57 | 0.67 | 0.06 | 0.889 | F 92% |
| 75 | 7.52 to 7.70 | 0.67 | 0.10 | 0.885 | F 91% |
| 76 | 7.62 to 7.79 | 0.59 | 0.10 | 0.883 | F 92% |
| 77 | 7.70 to 7.88 | 0.53 | 0.07 | 0.880 | F 92% |
| 78 | 7.82 to 7.99 | 0.58 | 0.07 | 0.877 | F 87% |
| 79 | 7.94 to 8.15 | 0.49 | 0.07 | 0.872 | F 89% |
| 80 | 8.16 to 8.38 | 0.48 | 0.15 | 0.866 | F 86% |
| 81 | 8.42 to 8.66 | 0.97 | 0.15 | 0.858 | F 82% |
| 82 | 8.62 to 8.80 | 1.11 | 0.08 | 0.853 | F 82% |
| 83 | 8.75 to 8.91 | 1.00 | 0.10 | 0.849 | F 85% |
| 84 | 8.91 to 9.16 | 0.68 | 0.07 | 0.842 | F 85% |
| 85 | 9.13 to 9.37 | 0.64 | 0.04 | 0.836 | F 87% |
| 86 | 9.41 to 9.50 | 0.45 | 0.12 | 0.829 | F 91% |
| 87 | 9.47 to 9.58 | 0.42 | 0.07 | 0.827 | F 93% |
| 88 | 9.51 to 9.66 | 0.39 | 0.04 | 0.825 | F 92% |
| 89 | 9.61 to 9.72 | 0.38 | 0.06 | 0.822 | F 93% |
| 90 | 9.68 to 9.79 | 0.38 | 0.06 | 0.820 | F 91% |
| 91 | 9.79 to 9.87 | 0.37 | 0.08 | 0.817 | F 92% |
| 92 | 9.85 to 9.93 | 0.37 | 0.08 | 0.815 | F 91% |
| 93 | 9.90 to 9.99 | 0.33 | 0.06 | 0.814 | F 90% |
| 94 | 9.95 to 10.09 | 0.38 | 0.05 | 0.811 | F 91% |
| 95 | 10.03 to 10.15 | 0.35 | 0.06 | 0.809 | F 88% |
| 96 | 10.08 to 10.22 | 0.33 | 0.05 | 0.806 | F 84% |
| 97 | 10.17 to 10.29 | 0.32 | 0.05 | 0.804 | F 82% |
| 98 | 10.25 to 10.39 | 0.33 | 0.05 | 0.801 | F 78% |
| 99 | 10.30 to 10.49 | 0.33 | 0.05 | 0.798 | F 77% |
| 100 | 10.38 to 10.59 | 0.35 | 0.04 | 0.796 | F 75% |
| 101 | 10.48 to 10.66 | 0.36 | 0.06 | 0.793 | F 75% |
| 102 | 10.54 to 10.72 | 0.34 | 0.06 | 0.790 | F 73% |
| 103 | 10.66 to 10.79 | 0.32 | 0.05 | 0.787 | F 71% |
| 104 | 10.74 to 10.88 | 0.35 | 0.06 | 0.784 | F 72% |
| 105 | 10.81 to 10.99 | 0.38 | 0.05 | 0.781 | F 72% |
| 106 | 10.90 to 11.04 | 0.42 | 0.05 | 0.779 | F 73% |
| 107 | 10.99 to 11.13 | 0.43 | 0.03 | 0.775 | F 73% |
| 108 | 11.15 to 11.29 | 0.45 | 0.05 | 0.770 | F 75% |
| 109 | 11.22 to 11.39 | 0.53 | 0.07 | 0.766 | F 78% |
| 110 | 11.34 to 11.51 | 0.50 | 0.06 | 0.763 | F 76% |
| 111 | 11.48 to 11.68 | 0.56 | 0.06 | 0.758 | F 78% |
| 112 | 11.57 to 11.76 | 0.57 | 0.06 | 0.754 | F 79% |
| 113 | 11.69 to 11.85 | 0.59 | 0.08 | 0.750 | F 82% |
| 114 | 11.80 to 11.94 | 0.67 | 0.10 | 0.746 | F 86% |
| 115 | 11.96 to 12.12 | 0.68 | 0.10 | 0.741 | F 91% |
| 116 | 12.10 to 12.19 | 0.58 | 0.05 | 0.737 | F 92% |
| 117 | 12.43 to 12.58 | 0.78 | 0.08 | 0.725 | F 94% |
| 118 | 12.62 to 12.85 | 0.60 | 0.08 | 0.716 | F 95% |
| 119 | 12.76 to 12.93 | 0.59 | 0.11 | 0.712 | F 95% |
| 120 | 12.87 to 13.01 | 0.51 | 0.13 | 0.708 | F 94% |
| 121 | 13.03 to 13.40 | 0.80 | 0.17 | 0.698 | F 94% |
| 122 | 13.62 to 14.08 | 0.75 | 0.09 | 0.674 | F 97% |
| 123 | 13.92 to 14.37 | 0.80 | 0.15 | 0.663 | F 97% |
| 124 | 14.10 to 14.44 | 0.89 | 0.18 | 0.658 | F 98% |
| 125 | 14.38 to 14.77 | 0.58 | 0.17 | 0.647 | F 96% |
| 126 | 14.59 to 14.91 | 0.53 | 0.12 | 0.642 | F 97% |
| 127 | 14.76 to 15.12 | 0.61 | 0.09 | 0.634 | F 98% |
| 128 | 15.02 to 15.26 | 0.42 | 0.14 | 0.627 | F 95% |
| 129 | 15.12 to 15.68 | 0.38 | 0.16 | 0.619 | F 93% |
| 130 | 15.21 to 16.25 | 0.51 | 0.09 | 0.610 | F 95% |
| 131 | 15.37 to 16.47 | 0.45 | 0.09 | 0.601 | F 95% |
| 132 | 16.18 to 16.72 | 0.42 | 0.07 | 0.583 | F 92% |
| 133 | 16.39 to 16.94 | 0.36 | 0.08 | 0.573 | F 92% |
| 134 | 16.73 to 17.17 | 0.81 | 0.06 | 0.561 | F 82% |
| 135 | 17.19 to 17.52 | 0.75 | 0.36 | 0.546 | F 81% |
| 136 | 17.39 to 17.75 | 0.28 | 0.27 | 0.537 | F 84% |
| 137 | 17.66 to 17.94 | 0.55 | 0.14 | 0.528 | F 82% |
| 138 | 17.88 to 18.58 | 0.59 | 0.08 | 0.512 | F 81% |
| 139 | 18.38 to 18.93 | 0.49 | 0.06 | 0.500 | F 79% |
| 140 | 18.70 to 19.13 | 0.47 | 0.08 | 0.490 | F 77% |
| 141 | 18.88 to 19.32 | 0.35 | 0.10 | 0.485 | F 76% |
| 142 | 19.00 to 19.55 | 0.41 | 0.11 | 0.476 | F 78% |
| 143 | 19.43 to 19.99 | 0.54 | 0.08 | 0.464 | F 79% |
| 144 | 19.54 to 20.07 | 0.58 | 0.08 | 0.457 | F 79% |
| 145 | 19.87 to 20.25 | 0.47 | 0.04 | 0.449 | F 90% |
| 146 | 20.16 to 20.38 | 0.44 | 0.05 | 0.445 | F 93% |
| 147 | 20.21 to 20.53 | 0.45 | 0.02 | 0.439 | F 96% |
| 148 | 20.41 to 20.69 | 0.46 | 0.02 | 0.434 | F 95% |
| 149 | 20.66 to 21.19 | 0.45 | 0.03 | 0.424 | F 88% |
| 150 | 20.80 to 21.47 | 0.45 | 0.02 | 0.417 | F 81% |

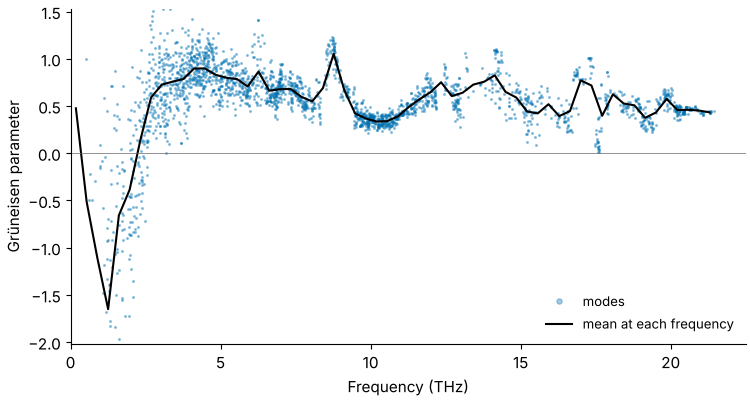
The volume Grüneisen parameters of 2,500 modes of F2 picked at random from the mesh, of which 22 lie outside the plot. A positive one softens as the crystal swells. Modes with a negative one hold 7.4% of the heat capacity at 300 K.

#### Expansion to first order

Warming at a fixed cell builds up a thermal pressure, positive in compression, whose slope with temperature is Σ c·γᵢ/V over the modes, where c is a mode's heat capacity. Letting the cell yield turns that into α = S·Σ c·γ/V. At 300 K, Cv = 2.4785 k per atom and V = 13.685 Å³ per atom, so Cv/V = 2.5005 MPa/K.

| Direction | γ, weighted by heat capacity | Thermal pressure's slope (MPa/K) | α (10⁻⁶/K) |
| --- | --- | --- | --- |
| xx | 0.510 | 1.274 | 7.39 |
| yy | 0.553 | 1.383 | 9.34 |
| zz | 0.473 | 1.184 | 9.62 |
| yz | −0.003 | −0.009 | −0.65 |
| xz | 0.037 | 0.092 | −3.27 |
| xy | 0.163 | 0.408 | 13.81 |

The first three add up to a volume coefficient of 26.3×10⁻⁶/K, and the shears are engineering strains. The tensor's principal values are 1.3, 9.5, 15.6×10⁻⁶/K. Zero-point motion alone swells the static cell by 0.72% in volume. The heat capacity at constant pressure adds T·V·α·C·α, which is 0.0116 k per atom at 300 K.

| T (K) | γ = αBV/Cv | α along a (10⁻⁶/K) | along b | along c | α volume | Volume over the static one (%) | Cp (J/(K mol of atoms)) |
| --- | --- | --- | --- | --- | --- | --- | --- |
| 30 | −0.264 | 0.00 | 0.54 | −0.38 | −1.26 | 0.717 | 1.862 |
| 40 | 0.006 | 0.31 | 1.28 | 0.12 | 0.05 | 0.716 | 3.120 |
| 50 | 0.169 | 0.75 | 2.14 | 0.76 | 1.90 | 0.717 | 4.412 |
| 75 | 0.359 | 2.01 | 4.24 | 2.35 | 6.86 | 0.728 | 7.481 |
| 100 | 0.431 | 3.14 | 5.98 | 3.67 | 11.19 | 0.751 | 10.179 |
| 125 | 0.463 | 4.08 | 7.36 | 4.74 | 14.73 | 0.783 | 12.480 |
| 150 | 0.479 | 4.85 | 8.45 | 5.62 | 17.59 | 0.824 | 14.408 |
| 200 | 0.493 | 6.02 | 10.01 | 6.92 | 21.75 | 0.923 | 17.330 |
| 250 | 0.499 | 6.83 | 11.01 | 7.79 | 24.50 | 1.039 | 19.325 |
| 300 | 0.501 | 7.39 | 11.68 | 8.38 | 26.35 | 1.166 | 20.704 |
| 350 | 0.502 | 7.79 | 12.14 | 8.80 | 27.63 | 1.302 | 21.679 |
| 400 | 0.503 | 8.08 | 12.47 | 9.10 | 28.55 | 1.442 | 22.387 |
| 450 | 0.503 | 8.29 | 12.70 | 9.32 | 29.22 | 1.587 | 22.915 |
| 500 | 0.504 | 8.45 | 12.88 | 9.49 | 29.72 | 1.734 | 23.319 |
| 600 | 0.504 | 8.67 | 13.12 | 9.71 | 30.41 | 2.035 | 23.888 |
| 700 | 0.504 | 8.81 | 13.27 | 9.86 | 30.84 | 2.341 | 24.266 |
| 800 | 0.504 | 8.90 | 13.38 | 9.95 | 31.13 | 2.651 | 24.534 |
| 900 | 0.504 | 8.97 | 13.45 | 10.02 | 31.33 | 2.964 | 24.736 |
| 1000 | 0.504 | 9.02 | 13.50 | 10.07 | 31.48 | 3.278 | 24.895 |

Under 30 K the mesh is too coarse for the few modes that count.

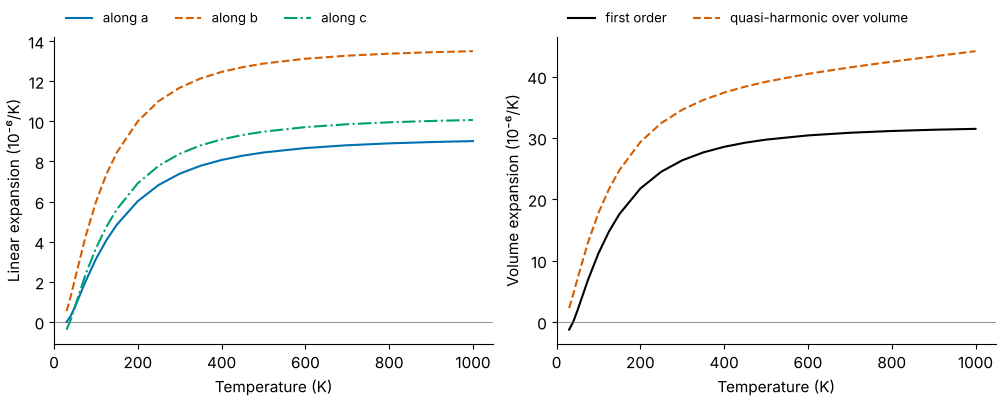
The coefficients of thermal expansion of F2, along the conventional cell's axes to first order (left) and of its volume (right). The quasi-harmonic curve ends where its least free energy leaves the volumes in the fit, or at 1,000 K.

#### The quasi-harmonic approximation over volume

At each of these volumes the cell's shape and the atoms were relaxed in the static potential, and the phonons were calculated again. Energies are in meV per atom, the static one being measured from the static minimum.

| Change (%) | Volume (Å³/atom) | Static energy | Static pressure (GPa) | Lowest mode (THz) | Mean (THz) | Phonons' free energy at 0 K | 300 K | 600 K | 900 K | In the fit |
| --- | --- | --- | --- | --- | --- | --- | --- | --- | --- | --- |
| −3.5 | 13.206 | 2.58 | 1.769 | 0.28 | 8.936 | 55.43 | 19.37 | −81.58 | −220.41 | yes |
| −2.0 | 13.412 | 0.83 | 0.975 | 0.28 | 8.858 | 54.95 | 18.49 | −83.13 | −222.68 | yes |
| −1.0 | 13.549 | 0.20 | 0.478 | 0.28 | 8.804 | 54.62 | 17.85 | −84.28 | −224.37 | yes |
| 0.0 | 13.685 | 0.00 | 0.000 | 0.27 | 8.758 | 54.33 | 17.40 | −85.08 | −225.53 | yes |
| 1.0 | 13.822 | 0.20 | −0.475 | 0.27 | 8.708 | 54.02 | 16.84 | −86.07 | −226.98 | yes |
| 2.0 | 13.959 | 0.81 | −0.938 | 0.27 | 8.657 | 53.70 | 16.25 | −87.12 | −228.52 | yes |
| 3.5 | 14.164 | 2.44 | −1.611 | 0.26 | 8.581 | 53.24 | 15.38 | −88.67 | −230.78 | yes |
| 5.0 | 14.370 | 4.92 | −2.255 | 0.26 | 8.507 | 52.77 | 14.51 | −90.22 | −233.06 | yes |
| 7.0 | 14.643 | 9.47 | −3.062 | 0.24 | 8.410 | 52.17 | 13.33 | −92.36 | −236.18 | yes |
| 9.5 | 14.986 | 16.83 | −3.632 | 0.24 | 8.328 | 51.66 | 12.09 | −94.64 | −239.56 | no |

Modes that are imaginary or under 0.1 THz are left out of the sums, and take their entropy with them. So the fit uses the longest run of volumes round the static one in which a real lowest mode keeps a third of its frequency, the share that is left out changes by under 0.05%, the cell relaxed, and the results lie on smooth curves.

The static energy is fitted by a third-order Birch–Murnaghan curve, which gives the calculated pressures within 0.02 GPa, and the phonons' free energy by a parabola, which misses it at 300 K by at most 0.085 meV per atom. Their sum F is least at the equilibrium volume. There B = V·∂²F/∂V², α = (∂s/∂V)/B with s the entropy, and Cp = Cv + T·V·B·α².

| T (K) | Volume (Å³/atom) | B (GPa) | α volume (10⁻⁶/K) | The same to first order | Cp (J/(K mol of atoms)) |
| --- | --- | --- | --- | --- | --- |
| 0 | 13.7899 | 47.6 | 0.0 | 0.0 | 0.000 |
| 50 | 13.7913 | 47.5 | 7.1 | 1.9 | 4.452 |
| 75 | 13.7945 | 47.5 | 13.0 | 6.9 | 7.534 |
| 100 | 13.7999 | 47.4 | 17.8 | 11.2 | 10.240 |
| 125 | 13.8068 | 47.3 | 21.6 | 14.7 | 12.548 |
| 150 | 13.8150 | 47.2 | 24.8 | 17.6 | 14.481 |
| 200 | 13.8337 | 47.0 | 29.3 | 21.8 | 17.411 |
| 250 | 13.8553 | 46.8 | 32.4 | 24.5 | 19.414 |
| 300 | 13.8783 | 46.5 | 34.6 | 26.3 | 20.801 |
| 350 | 13.9030 | 46.3 | 36.2 | 27.6 | 21.784 |
| 400 | 13.9285 | 46.1 | 37.4 | 28.5 | 22.500 |
| 450 | 13.9551 | 45.9 | 38.4 | 29.2 | 23.038 |
| 500 | 13.9821 | 45.6 | 39.2 | 29.7 | 23.453 |
| 600 | 14.0378 | 45.2 | 40.4 | 30.4 | 24.047 |
| 700 | 14.0956 | 44.7 | 41.5 | 30.8 | 24.454 |
| 800 | 14.1549 | 44.2 | 42.4 | 31.1 | 24.756 |
| 900 | 14.2156 | 43.7 | 43.3 | 31.3 | 24.995 |
| 1000 | 14.2781 | 43.2 | 44.1 | 31.5 | 25.197 |

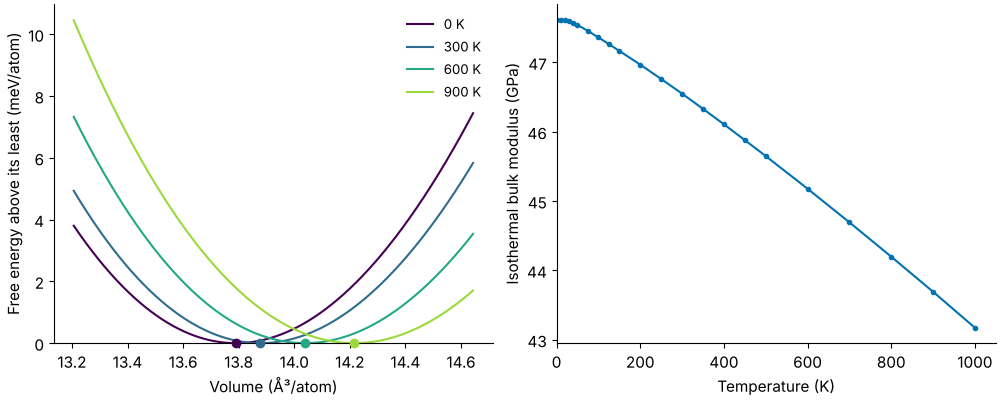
The fitted quasi-harmonic free energy of F2 against volume, each curve measured from its own lowest value, with a dot on each minimum that lies inside the range (left). The bulk modulus is the curvature at the minimum (right).

#### Error bars

The first-order calculation was repeated with a supercell of 1400 atoms, a mesh of 6×6×4 and strains of ±1.0%. Its lowest mode is 0.37 THz. At 300 K the two runs give the following.

| Run | α along a (10⁻⁶/K) | along b | along c | α volume | γ = αBV/Cv | Static B (GPa) | Cp (J/(K mol of atoms)) | Entropy (J/(K mol of atoms)) |
| --- | --- | --- | --- | --- | --- | --- | --- | --- |
| Main | 7.39 | 11.68 | 8.38 | 26.35 | 0.50 | 47.55 | 20.70 | 24.48 |
| Repeated | 8.00 | 13.54 | 10.61 | 32.30 | 0.61 | 47.56 | 20.74 | 24.49 |

The fit over volume was repeated without an outer volume.

| Fit | B (GPa) | α volume (10⁻⁶/K) |
| --- | --- | --- |
| All volumes | 46.55 | 34.59 |
| Without the smallest | 46.13 | 34.38 |
| Without the largest | 46.81 | 34.17 |

| Value | Source | Arithmetic | Change |
| --- | --- | --- | --- |
| Volume expansion, first order (10⁻⁶/K) | supercell, mesh and strain | 32.30 − 26.35 | 5.95 |
| Volume expansion, first order (10⁻⁶/K) | the two theories | 34.59 − 26.35 | 8.24 |
| Volume expansion, quasi-harmonic over volume (10⁻⁶/K) | the two theories | 26.35 − 34.59 | −8.24 |
| Volume expansion, quasi-harmonic over volume (10⁻⁶/K) | the fit's range | 34.17 − 34.59 | −0.42 |
| Grüneisen parameter, αBV/Cv | supercell, mesh and strain | 0.61 − 0.50 | 0.11 |
| Grüneisen parameter, αBV/Cv | the two theories | 8.24 × 0.0190, which is BV/Cv in 10⁶ K | 0.16 |
| Cp (J/(K mol of atoms)) | supercell, mesh and strain | 20.74 − 20.70 | 0.04 |
| Cp (J/(K mol of atoms)) | the expansion's bar | 2 × 10.16/26.35 × 0.10, which is Cp − Cv | 0.08 |
| Vibrational entropy (J/(K mol of atoms)) | supercell, mesh and strain | 24.49 − 24.48 | 0.01 |
| Static bulk modulus (GPa) | supercell, mesh and strain | 47.56 − 47.55 | 0.01 |
| Bulk modulus, quasi-harmonic over volume (GPa) | the fit's range | 46.13 − 46.55 | −0.42 |

A value's bar is the root of the sum of the squares of its changes, and at least one in the last place that is printed.

### The polymorph's values

| At 300 K | Value | Error bar | The bar covers |
| --- | --- | --- | --- |
| Volume expansion, first order (10⁻⁶/K) | 26.3 | ±10.2 | supercell, mesh and strain; the two theories |
| Volume expansion, quasi-harmonic over volume (10⁻⁶/K) | 34.6 | ±8.3 | the two theories; the fit's range |
| Grüneisen parameter, αBV/Cv | 0.50 | ±0.19 | supercell, mesh and strain; the two theories |
| Cp (J/(K mol of atoms)) | 20.70 | ±0.09 | supercell, mesh and strain; the expansion's bar |
| Vibrational entropy (J/(K mol of atoms)) | 24.48 | ±0.01 | supercell, mesh and strain |
| Static bulk modulus (GPa) | 47.5 | ±0.1 | supercell, mesh and strain |
| Bulk modulus, quasi-harmonic over volume (GPa) | 46.5 | ±0.4 | the fit's range |
| Cp (J/(g K)) | 0.487 | ±0.002 | supercell, mesh and strain; the expansion's bar |
| Debye temperature of the hot limit, from the mean square frequency (K) | 636 | not calculated | nothing |

The linear expansion of F2 at 300 K, to first order and in 10⁻⁶/K, is:

| Run | Along a | Along b | Along c | Least principal value | Middle | Greatest |
| --- | --- | --- | --- | --- | --- | --- |
| Main | 7.4 | 11.7 | 8.4 | 1.3 | 9.5 | 15.6 |
| Repeated with other settings | 8.0 | 13.5 | 10.6 | 4.7 | 9.6 | 18.0 |

No bar covers anharmonicity beyond the quasi-harmonic level or the functional's error. Even at 100 K the two routes give 11.2 and 17.8 × 10⁻⁶/K for F2, so their difference may be partly numerical. The potential has no spins, so magnetic order, its heat capacity and its coupling to the lattice are left out. No separate long-range electric term is added to the phonons, so the splitting of longitudinal from transverse optical modes is missing at Γ and rough near it. Values above room temperature assume that the phase survives.

## Optical properties of LaYb2Ge3F19 in polymorph F2

Values are for ordering F2-1 (P1) alone. It stands for 100% of this polymorph's weight at 300 K, which includes any orderings that have no DFT of their own.

#### Set-up

The cell has 50 atoms, and these vectors in Å, which fix the axes x, y and z and all fractional coordinates: a₁ = (7.8532, 0.0150, 0.0220); a₂ = (1.4165, 7.7732, 0.0036); a₃ = (3.5083, -0.3222, 11.0769). The ground state is that of r²SCAN+rVV10 in VASP, at 600 eV on a 3×2×2 mesh, with 468 valence electrons. A Hubbard U − J of 6.9 eV on the f shell of Yb is added, as calculated in VASP for this composition, chosen within the range tried to match HSE06's gap, and the structure is kept as it was relaxed, without a U and with the relaxation's own spins. The spins are in the lowest collinear order that was found for a cell of 50 atoms, with all parallel.

```
       N       E                     dE             d eps       ncg     rms          rms(c)
DAV:   1    -0.553191605210E+03   -0.55319E+03   -0.27351E-03 15605   0.295E-01    0.332E-01
DAV:   2    -0.553191648312E+03   -0.43102E-04   -0.44141E-04  9670   0.109E-01    0.310E-01
DAV:   3    -0.553191656919E+03   -0.86073E-05   -0.93996E-05  7350   0.781E-02    0.295E-01
DAV:   4    -0.553191656409E+03    0.51034E-06   -0.42046E-05  6720   0.165E-01    0.133E-01
DAV:   5    -0.553191658763E+03   -0.23536E-05   -0.29367E-05  6400   0.763E-02
   1 F= -.55319166E+03 E0= -.55319166E+03  d E =-.106180E-20  mag=     4.0000
```

Its density was then held while many empty bands were found on other meshes. ε₂ is the sum of the squared dipoles of all the vertical transitions at each energy, broadened by Gaussians of 0.1 eV, since tetrahedra need too much memory in so large a cell. This treats electrons and holes as independent, so it has no excitons, no local fields and no transitions that need a phonon. These are the optical run's main settings.

```
ENCUT = 600
NBANDS = 432
ISMEAR = 0
SIGMA = 0.1
ISPIN = 2
LDAU = True
LDAUL = -1 -1 -1 3
LDAUU = 0.0 0.0 0.0 6.9
METAGGA = R2SCAN
LUSE_VDW = True
BPARAM = 11.95
CPARAM = 0.0093
ICHARG = 11
LOPTICS = True
OMEGAMAX = 120
NEDOS = 12001
CSHIFT = 1e-06
```

#### Convergence

On the 2×1×1 mesh VASP's real part begins with the static tensor:

```
  frequency dependent      REAL DIELECTRIC FUNCTION (independent particle, no local field effects) density-density
     E(ev)        X           Y           Z
    0.000000    2.294866    2.379980    2.284336
```

On the 3×2×2 mesh VASP's real part begins with the static tensor:

```
  frequency dependent      REAL DIELECTRIC FUNCTION (independent particle, no local field effects) density-density
     E(ev)        X           Y           Z
    0.000000    2.312009    2.336416    2.308010
```

| Mesh | Distinct points | Bands | Complete to (eV) | Least direct gap (eV) | ε₁(0) along x | Along y | Along z | Mean |
| --- | --- | --- | --- | --- | --- | --- | --- | --- |
| 2×1×1 | 2 | 450 | 26.93 | 3.791 | 2.295 | 2.380 | 2.284 | 2.320 |
| 3×2×2 | 8 | 480 | 29.32 | 3.797 | 2.312 | 2.336 | 2.308 | 2.319 |

A run is complete up to its top band's lowest level, measured from the valence top. VASP rounds the number of bands up to suit its processors, so two meshes can have unlike numbers. The finer mesh is the one used from here on. As a check, the static limit was also summed directly from the dipoles at the mesh's points, as ε = 1 + (8π e²/V) Σ w r²/ΔE, where r² is the squared dipole as a mean over x, y and z, with e² = 14.400 eV Å, V = 675.34 Å³ and w each point's weight with its spins. That gives 2.319, against 2.319 from VASP. Up to 24 eV, where both runs are complete, this sum is 2.166 on the coarser mesh and 2.144 on the finer. The table shows how this sum and the oscillator strengths build up with the transitions' energy.

| Up to (eV) | ε₁(0) so far | Electrons' worth of strength |
| --- | --- | --- |
| 4 | 1.000 | 0.00 |
| 5 | 1.000 | 0.00 |
| 6 | 1.032 | 0.50 |
| 7 | 1.095 | 1.85 |
| 8 | 1.152 | 3.42 |
| 9 | 1.243 | 6.65 |
| 10 | 1.318 | 9.99 |
| 11 | 1.411 | 15.04 |
| 12 | 1.548 | 23.97 |
| 14 | 1.760 | 41.14 |
| 16 | 1.858 | 51.81 |
| 18 | 1.934 | 62.64 |
| 20 | 2.000 | 74.31 |
| 22 | 2.070 | 89.47 |
| 24 | 2.144 | 108.45 |
| 26 | 2.186 | 121.21 |
| 28 | 2.217 | 132.34 |
| 30 | 2.243 | 143.29 |
| all | 2.319 | 186.69 |

A complete set of bands would give about the cell's 468 electrons, so 281 are missing, all in transitions above 29.32 eV. One electron's strength at the energy ΔE adds (4π e² ħ²/mV)/ΔE² = 2.04 eV²/ΔE² to the static permittivity. So the permittivity here is too low, by at most 281 × 2.04/29.32² = 0.67, and by less as far as those transitions lie higher.

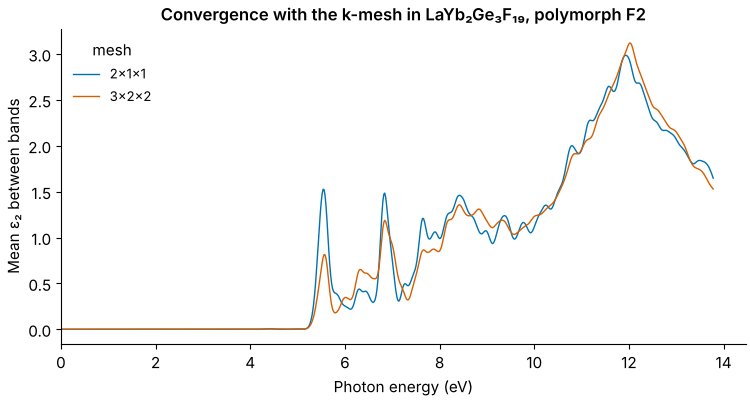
The mean ε₂ of transitions between bands on each k-mesh, as calculated, with no shift and no further smoothing.

#### The gap

The band edges were sought on the finer mesh and in a further run at the held density, at Γ and at the points where the band edges lay without a U. These are VASP's levels in eV round the gap, where the edges and the least direct gap lie.

```
 spin component 2
 k-point     2 :       0.5000    0.0000    0.0000
  band No.  band energies     occupation
    231      -0.1063      1.00000
    232       0.5153      1.00000
    233       4.3064      0.00000
    234       4.6605      0.00000
 spin component 2
 k-point     1 :       0.3333    0.0000    0.5000
  band No.  band energies     occupation
    231      -0.1240      1.00000
    232       0.5096      1.00000
    233       4.3062      0.00000
    234       4.6609      0.00000
```

So r²SCAN+rVV10+U has the valence top at (0.5, 0, 0), spin 2 and the conduction bottom at (0.333, 0, 0.5), spin 2, and its gap is 4.3062 − 0.5153 = 3.791 eV. The least direct gap is 3.791 eV, at (0.5, 0, 0), spin 2.

A semilocal functional tends to make gaps too narrow, so the levels were calculated again in the hybrid HSE06, with no U. A gap needs fewer k-points than a spectrum does. It was run at 500 eV on a 2×2×1 mesh, with the points where the band edges lay without a U added at no weight where the mesh lacks them. r²SCAN+U was run first with the same settings and no rVV10, to give the starting orbitals and a gap to compare with.

```
 spin component 1
 k-point     1 :       0.0000    0.0000    0.0000
  band No.  band energies     occupation
    235      -0.2013      1.00000
    236       0.5006      1.00000
    237       5.8471      0.00000
    238       5.8834      0.00000
 k-point     2 :       0.5000    0.0000    0.0000
  band No.  band energies     occupation
    235      -0.0930      1.00000
    236       0.5264      1.00000
    237       5.8441      0.00000
    238       5.9107      0.00000
 k-point     3 :       0.0000    0.5000    0.0000
  band No.  band energies     occupation
    235      -0.0494      1.00000
    236       0.3183      1.00000
    237       5.8824      0.00000
    238       5.8929      0.00000
 k-point     4 :       0.5000    0.5000    0.0000
  band No.  band energies     occupation
    235       0.0204      1.00000
    236       0.3538      1.00000
    237       5.8676      0.00000
    238       5.9068      0.00000
 spin component 2
 k-point     1 :       0.0000    0.0000    0.0000
  band No.  band energies     occupation
    231      -0.2013      1.00000
    232       0.5016      1.00000
    233       4.3039      0.00000
    234       4.6575      0.00000
 k-point     2 :       0.5000    0.0000    0.0000
  band No.  band energies     occupation
    231      -0.0919      1.00000
    232       0.5266      1.00000
    233       4.3038      0.00000
    234       4.6568      0.00000
 k-point     3 :       0.0000    0.5000    0.0000
  band No.  band energies     occupation
    231      -0.0496      1.00000
    232       0.3194      1.00000
    233       4.3040      0.00000
    234       4.6564      0.00000
 k-point     4 :       0.5000    0.5000    0.0000
  band No.  band energies     occupation
    231       0.0211      1.00000
    232       0.3541      1.00000
    233       4.3040      0.00000
    234       4.6539      0.00000
```

Its gap is 4.3038 − 0.5266 = 3.777 eV, and its least direct gap among these few points 3.777 eV. The hybrid then took these settings and cycles.

```
ENCUT = 500
NBANDS = 264
ISPIN = 2
GGA = PE
LHFCALC = True
HFSCREEN = 0.20787
PRECFOCK = Fast
```

```
       N       E                     dE             d eps       ncg     rms          rms(c)
DAV:   1    -0.349456920086E+03   -0.34946E+03   -0.32906E+00  6504   0.986E+01    0.190E+01
DAV:   2    -0.349876376832E+03   -0.41946E+00   -0.42559E+00  7880   0.163E+01    0.330E+01
DAV:   3    -0.349965011202E+03   -0.88634E-01   -0.83643E-01  7776   0.955E+00    0.268E+01
DAV:   4    -0.349994949530E+03   -0.29938E-01   -0.35483E-01  7864   0.459E+00    0.198E+01
DAV:   5    -0.349999831812E+03   -0.48823E-02   -0.78433E-02  6504   0.467E+00    0.164E+01
DAV:   6    -0.350000480611E+03   -0.64880E-03   -0.30561E-02  6112   0.139E+00    0.131E+01
DAV:   7    -0.350001371724E+03   -0.89111E-03   -0.23100E-02  5816   0.842E-01    0.900E+00
DAV:   8    -0.350000872958E+03    0.49877E-03   -0.17673E-03  3064   0.106E+00
   1 F= -.35000087E+03 E0= -.35000087E+03  d E =-.113853E-41  mag=     4.0000
```

These are its levels at every point that was run.

```
 spin component 1
 k-point     1 :       0.0000    0.0000    0.0000
  band No.  band energies     occupation
    235      -0.7163      1.00000
    236       0.0645      1.00000
    237       6.3911      0.00000
    238       6.5063      0.00000
 k-point     2 :       0.5000    0.0000    0.0000
  band No.  band energies     occupation
    235      -0.6170      1.00000
    236       0.0913      1.00000
    237       6.5077      0.00000
    238       6.6322      0.00000
 k-point     3 :       0.0000    0.5000    0.0000
  band No.  band energies     occupation
    235      -0.5442      1.00000
    236      -0.1427      1.00000
    237       6.7255      0.00000
    238       6.8928      0.00000
 k-point     4 :       0.5000    0.5000    0.0000
  band No.  band energies     occupation
    235      -0.4792      1.00000
    236      -0.1053      1.00000
    237       6.8402      0.00000
    238       6.8814      0.00000
 spin component 2
 k-point     1 :       0.0000    0.0000    0.0000
  band No.  band energies     occupation
    231      -0.7169      1.00000
    232       0.0655      1.00000
    233       3.8435      0.00000
    234       4.1813      0.00000
 k-point     2 :       0.5000    0.0000    0.0000
  band No.  band energies     occupation
    231      -0.6165      1.00000
    232       0.0914      1.00000
    233       3.8431      0.00000
    234       4.1807      0.00000
 k-point     3 :       0.0000    0.5000    0.0000
  band No.  band energies     occupation
    231      -0.5450      1.00000
    232      -0.1418      1.00000
    233       3.8434      0.00000
    234       4.1802      0.00000
 k-point     4 :       0.5000    0.5000    0.0000
  band No.  band energies     occupation
    231      -0.4791      1.00000
    232      -0.1052      1.00000
    233       3.8432      0.00000
    234       4.1777      0.00000
```

The valence top lies at (0.5, 0, 0) in spin 2 and the conduction bottom at (0.5, 0, 0) in spin 2, so the gap is 3.8431 − 0.0914 = 3.752 eV. Among these points the least direct gap is 3.752 eV, at (0.5, 0, 0). At the same settings the hybrid thus changes the gap by -0.026 eV. Those settings, with no rVV10, a lower cutoff and fewer points, take the gap from r²SCAN+rVV10+U's 3.791 to 3.777 eV, which no error bar here covers. Against the gap of the spectrum's own bands, HSE06's lies 3.7909 − 3.7517 = 0.0392 eV lower. Moving all their empty levels down by that puts their least direct gap at 3.791 − 0.039 = 3.75 eV.

U was chosen so that r²SCAN+U gives HSE06's gap in this composition, so the two gaps agree largely by construction.

These are the gaps within each spin, from the levels of those two runs.

| Spin | r²SCAN+U (eV) | HSE06 (eV) | Change |
| --- | --- | --- | --- |
| 1 | 5.318 | 6.300 | +0.982 |
| 2 | 3.777 | 3.752 | -0.025 |

So one shift doesn't suit every transition. The table of error bars also has the values with all of them moved by 0.982 eV, which shows what that could do to the permittivity and index, and doesn't apply to the edge.

For an error bar both were run again on a 2×1×1 mesh. First r²SCAN+U, then HSE06:

```
 spin component 2
 k-point     2 :       0.5000    0.0000    0.0000
  band No.  band energies     occupation
    231      -0.0833      1.00000
    232       0.5389      1.00000
    233       4.3061      0.00000
    234       4.6614      0.00000
 spin component 2
 k-point     3 :       0.5000    0.5000    0.0000
  band No.  band energies     occupation
    231       0.0297      1.00000
    232       0.3662      1.00000
    233       4.3055      0.00000
    234       4.6590      0.00000
```

```
 spin component 2
 k-point     2 :       0.5000    0.0000    0.0000
  band No.  band energies     occupation
    231      -0.6029      1.00000
    232       0.0808      1.00000
    233       3.8516      0.00000
    234       4.1865      0.00000
 spin component 2
 k-point     3 :       0.5000    0.5000    0.0000
  band No.  band energies     occupation
    231      -0.4482      1.00000
    232      -0.0696      1.00000
    233       3.8507      0.00000
    234       4.1836      0.00000
```

Here the gaps are 4.3055 − 0.5389 = 3.767 eV and 3.8507 − 0.0808 = 3.770 eV, so the hybrid's change is +0.003 eV. HSE06's gaps on the two meshes differ by |3.7517 − 3.7699| = 0.0182 eV.

Heavy atoms' orbitals make up part of the band edges, so r²SCAN+U was also run with spinors and spin–orbit coupling, self-consistently on a 2×2×1 mesh with the points where the band edges lay without a U added, and with the spins along z. These are the edges without the coupling, and then with it, where each level holds one electron.

```
 spin component 2
 k-point     2 :       0.5000    0.0000    0.0000
  band No.  band energies     occupation
    231      -0.0924      1.00000
    232       0.5265      1.00000
    233       4.3037      0.00000
    234       4.6570      0.00000
 spin component 2
 k-point     1 :       0.0000    0.0000    0.0000
  band No.  band energies     occupation
    231      -0.2014      1.00000
    232       0.5013      1.00000
    233       4.3035      0.00000
    234       4.6574      0.00000
```

```
 k-point     2 :       0.5000    0.0000    0.0000
  band No.  band energies     occupation
    465      -0.0947      1.00000
    466      -0.0936      1.00000
    467       0.5242      1.00000
    468       0.5246      1.00000
    469       4.3293      0.00000
    470       4.6811      0.00000
    471       4.8495      0.00000
    472       4.9587      0.00000
 k-point     4 :       0.5000    0.5000    0.0000
  band No.  band energies     occupation
    465       0.0185      1.00000
    466       0.0194      1.00000
    467       0.3516      1.00000
    468       0.3520      1.00000
    469       4.3284      0.00000
    470       4.6783      0.00000
    471       4.8493      0.00000
    472       4.9558      0.00000
```

The gap goes from 4.3035 − 0.5265 = 3.777 eV to 4.3284 − 0.5246 = 3.804 eV, a change of +0.027 eV. Added to HSE06's gap, that gives 3.78 eV. The spectrum below leaves the coupling out.

#### Which transitions are allowed

A transition's oscillator strength along an axis is f = ΔE |r|² / (ħ²/2m), with r the dipole between its two states, read from VASP's file WAVEDER. It is added up over degenerate levels, for one spin. ħ²/2m is 3.810 eV Å². Here and below, physical constants are CODATA's. V1 is the highest filled band and C1 the lowest empty one. Here a transition counts as allowed if f reaches 0.05 along some axis, as forbidden if it stays under 0.001, and as weak in between. These are the lowest at the points of the further run, among those from at most the 11 highest filled bands to at most the 7 lowest empty ones, with r²SCAN+rVV10+U's own energies.

At (0.333, 0, 0.5):

| ΔE (eV) | Spin | From | To | r² along x, y, z (Å²) | f along x | f along y | f along z | Kind |
| --- | --- | --- | --- | --- | --- | --- | --- | --- |
| 3.797 | 2 | V1 (F p 43%, Ge s 41% and Ge p 15%) | C1 (Yb f 99%) | 0.0001, 0.0000, 0.0004 | 0.0001 | 0.0000 | 0.0004 | forbidden |
| 4.151 | 2 | V1 (F p 43%, Ge s 41% and Ge p 15%) | C2 (Yb f 99%) | 0.0000, 0.0000, 0.0001 | 0.0000 | 0.0000 | 0.0001 | forbidden |
| 4.310 | 2 | V1 (F p 43%, Ge s 41% and Ge p 15%) | C3 (Yb f 98%) | 0.0015, 0.0003, 0.0001 | 0.0017 | 0.0004 | 0.0001 | weak |
| 4.422 | 2 | V1 (F p 43%, Ge s 41% and Ge p 15%) | C4 (Yb f 98%) | 0.0012, 0.0001, 0.0000 | 0.0014 | 0.0001 | 0.0000 | weak |
| 4.430 | 2 | V2 (F p 50%, Ge s 36% and Ge p 11%) | C1 (Yb f 99%) | 0.0001, 0.0001, 0.0014 | 0.0001 | 0.0001 | 0.0016 | weak |
| 4.785 | 2 | V2 (F p 50%, Ge s 36% and Ge p 11%) | C2 (Yb f 99%) | 0.0000, 0.0001, 0.0001 | 0.0000 | 0.0001 | 0.0001 | forbidden |
| 4.944 | 2 | V2 (F p 50%, Ge s 36% and Ge p 11%) | C3 (Yb f 98%) | 0.0017, 0.0001, 0.0000 | 0.0022 | 0.0001 | 0.0001 | weak |
| 5.056 | 2 | V2 (F p 50%, Ge s 36% and Ge p 11%) | C4 (Yb f 98%) | 0.0009, 0.0000, 0.0000 | 0.0011 | 0.0000 | 0.0000 | weak |
| 5.343 | 1 | V1 (F p 43%, Ge s 41% and Ge p 15%) | C1 (La f 88%) | 0.0000, 0.0087, 0.0035 | 0.0000 | 0.0123 | 0.0049 | weak |
| 5.345 | 2 | V1 (F p 43%, Ge s 41% and Ge p 15%) | C5 (La f 89%) | 0.0000, 0.0077, 0.0031 | 0.0000 | 0.0108 | 0.0044 | weak |
| 5.357 | 2 | V3 (F p 98%) | C1 (Yb f 99%) | 0.0000, 0.0000, 0.0000 | 0.0000 | 0.0000 | 0.0000 | forbidden |
| 5.406 | 1 | V1 (F p 43%, Ge s 41% and Ge p 15%) | C2 (La f 95%) | 0.0002, 0.0286, 0.0041 | 0.0003 | 0.0406 | 0.0058 | weak |

At (0.5, 0, 0):

| ΔE (eV) | Spin | From | To | r² along x, y, z (Å²) | f along x | f along y | f along z | Kind |
| --- | --- | --- | --- | --- | --- | --- | --- | --- |
| 3.791 | 2 | V1 (F p 43%, Ge s 41% and Ge p 15%) | C1 (Yb f 99%) | 0.0001, 0.0000, 0.0004 | 0.0001 | 0.0000 | 0.0004 | forbidden |
| 4.145 | 2 | V1 (F p 43%, Ge s 41% and Ge p 15%) | C2 (Yb f 99%) | 0.0000, 0.0000, 0.0000 | 0.0000 | 0.0000 | 0.0000 | forbidden |
| 4.305 | 2 | V1 (F p 43%, Ge s 41% and Ge p 15%) | C3 (Yb f 98%) | 0.0016, 0.0005, 0.0001 | 0.0018 | 0.0005 | 0.0001 | weak |
| 4.413 | 2 | V2 (F p 50%, Ge s 36% and Ge p 10%) | C1 (Yb f 99%) | 0.0001, 0.0000, 0.0015 | 0.0002 | 0.0001 | 0.0017 | weak |
| 4.416 | 2 | V1 (F p 43%, Ge s 41% and Ge p 15%) | C4 (Yb f 98%) | 0.0010, 0.0000, 0.0000 | 0.0011 | 0.0000 | 0.0000 | weak |
| 4.767 | 2 | V2 (F p 50%, Ge s 36% and Ge p 10%) | C2 (Yb f 99%) | 0.0000, 0.0000, 0.0000 | 0.0000 | 0.0000 | 0.0000 | forbidden |
| 4.926 | 2 | V2 (F p 50%, Ge s 36% and Ge p 10%) | C3 (Yb f 98%) | 0.0014, 0.0001, 0.0000 | 0.0018 | 0.0001 | 0.0000 | weak |
| 5.037 | 2 | V2 (F p 50%, Ge s 36% and Ge p 10%) | C4 (Yb f 98%) | 0.0005, 0.0000, 0.0000 | 0.0006 | 0.0000 | 0.0000 | forbidden |
| 5.333 | 1 | V1 (F p 43%, Ge s 41% and Ge p 15%) | C1 (La f 89%) | 0.0000, 0.0262, 0.0032 | 0.0000 | 0.0367 | 0.0044 | weak |
| 5.335 | 2 | V1 (F p 43%, Ge s 41% and Ge p 15%) | C5 (La f 89%) | 0.0000, 0.0247, 0.0030 | 0.0000 | 0.0346 | 0.0041 | weak |
| 5.358 | 2 | V3 (F p 98%) | C1 (Yb f 99%) | 0.0000, 0.0000, 0.0000 | 0.0000 | 0.0000 | 0.0000 | forbidden |
| 5.399 | 1 | V1 (F p 43%, Ge s 41% and Ge p 15%) | C2 (La f 95%) | 0.0001, 0.0292, 0.0041 | 0.0002 | 0.0414 | 0.0057 | weak |

At (0.5, 0.5, 0):

| ΔE (eV) | Spin | From | To | r² along x, y, z (Å²) | f along x | f along y | f along z | Kind |
| --- | --- | --- | --- | --- | --- | --- | --- | --- |
| 3.968 | 2 | V1 (F p 46%, Ge s 37% and Ge p 15%) | C1 (Yb f 99%) | 0.0002, 0.0001, 0.0005 | 0.0002 | 0.0001 | 0.0005 | forbidden |
| 4.298 | 2 | V2 (F p 47%, Ge s 40% and Ge p 11%) | C1 (Yb f 99%) | 0.0001, 0.0000, 0.0011 | 0.0001 | 0.0000 | 0.0013 | weak |
| 4.319 | 2 | V1 (F p 46%, Ge s 37% and Ge p 15%) | C2 (Yb f 99%) | 0.0000, 0.0000, 0.0000 | 0.0001 | 0.0000 | 0.0000 | forbidden |
| 4.480 | 2 | V1 (F p 46%, Ge s 37% and Ge p 15%) | C3 (Yb f 99%) | 0.0013, 0.0000, 0.0000 | 0.0015 | 0.0001 | 0.0001 | weak |
| 4.590 | 2 | V1 (F p 46%, Ge s 37% and Ge p 15%) | C4 (Yb f 99%) | 0.0010, 0.0001, 0.0000 | 0.0012 | 0.0001 | 0.0000 | weak |
| 4.649 | 2 | V2 (F p 47%, Ge s 40% and Ge p 11%) | C2 (Yb f 99%) | 0.0000, 0.0000, 0.0000 | 0.0000 | 0.0000 | 0.0001 | forbidden |
| 4.810 | 2 | V2 (F p 47%, Ge s 40% and Ge p 11%) | C3 (Yb f 99%) | 0.0018, 0.0000, 0.0001 | 0.0022 | 0.0001 | 0.0001 | weak |
| 4.920 | 2 | V2 (F p 47%, Ge s 40% and Ge p 11%) | C4 (Yb f 99%) | 0.0008, 0.0000, 0.0000 | 0.0010 | 0.0000 | 0.0000 | weak |
| 5.349 | 2 | V3 (F p 98%) | C1 (Yb f 99%) | 0.0000, 0.0000, 0.0000 | 0.0000 | 0.0000 | 0.0000 | forbidden |
| 5.461 | 2 | V4 (F p 96%) | C1 (Yb f 99%) | 0.0000, 0.0000, 0.0000 | 0.0000 | 0.0000 | 0.0000 | forbidden |
| 5.513 | 2 | V5 (F p 97%) | C1 (Yb f 99%) | 0.0000, 0.0001, 0.0000 | 0.0001 | 0.0001 | 0.0001 | forbidden |
| 5.536 | 1 | V1 (F p 46%, Ge s 37% and Ge p 15%) | C1 (La f 96%) | 0.0000, 0.0002, 0.0010 | 0.0001 | 0.0003 | 0.0015 | weak |

At Γ:

| ΔE (eV) | Spin | From | To | r² along x, y, z (Å²) | f along x | f along y | f along z | Kind |
| --- | --- | --- | --- | --- | --- | --- | --- | --- |
| 3.817 | 2 | V1 (F p 42%, Ge s 41% and Ge p 15%) | C1 (Yb f 99%) | 0.0001, 0.0000, 0.0005 | 0.0001 | 0.0000 | 0.0005 | forbidden |
| 4.171 | 2 | V1 (F p 42%, Ge s 41% and Ge p 15%) | C2 (Yb f 99%) | 0.0000, 0.0000, 0.0000 | 0.0000 | 0.0000 | 0.0000 | forbidden |
| 4.330 | 2 | V1 (F p 42%, Ge s 41% and Ge p 15%) | C3 (Yb f 98%) | 0.0012, 0.0000, 0.0000 | 0.0014 | 0.0000 | 0.0000 | weak |
| 4.439 | 2 | V1 (F p 42%, Ge s 41% and Ge p 15%) | C4 (Yb f 98%) | 0.0015, 0.0002, 0.0000 | 0.0018 | 0.0002 | 0.0000 | weak |
| 4.525 | 2 | V2 (F p 48%, Ge s 38% and Ge p 11%) | C1 (Yb f 99%) | 0.0002, 0.0001, 0.0007 | 0.0002 | 0.0001 | 0.0008 | forbidden |
| 4.880 | 2 | V2 (F p 48%, Ge s 38% and Ge p 11%) | C2 (Yb f 99%) | 0.0000, 0.0000, 0.0000 | 0.0000 | 0.0000 | 0.0000 | forbidden |
| 5.038 | 2 | V2 (F p 48%, Ge s 38% and Ge p 11%) | C3 (Yb f 98%) | 0.0023, 0.0000, 0.0001 | 0.0030 | 0.0000 | 0.0001 | weak |
| 5.148 | 2 | V2 (F p 48%, Ge s 38% and Ge p 11%) | C4 (Yb f 98%) | 0.0011, 0.0000, 0.0000 | 0.0015 | 0.0001 | 0.0000 | weak |
| 5.346 | 1 | V1 (F p 42%, Ge s 41% and Ge p 15%) | C1 (La f 54%, Ge s 21% and F p 12%) | 0.0002, 0.0106, 0.0027 | 0.0003 | 0.0149 | 0.0037 | weak |
| 5.349 | 2 | V3 (F p 98%) | C1 (Yb f 99%) | 0.0000, 0.0000, 0.0000 | 0.0000 | 0.0000 | 0.0000 | forbidden |
| 5.355 | 2 | V1 (F p 42%, Ge s 41% and Ge p 15%) | C5 (La f 62% and Ge s 17%) | 0.0002, 0.0132, 0.0027 | 0.0003 | 0.0185 | 0.0038 | weak |
| 5.395 | 1 | V1 (F p 42%, Ge s 41% and Ge p 15%) | C2 (La f 85%) | 0.0007, 0.0149, 0.0002 | 0.0010 | 0.0212 | 0.0003 | weak |

The lowest transition, at (0.5, 0, 0), goes from F p 43%, Ge s 41% and Ge p 15% to Yb f 99%. It is forbidden. The lowest allowed one at the points listed lies 1.655 eV higher, at (0.5, 0, 0).

#### The spectrum

These are rows of VASP's imaginary part, every 0.1 eV and then every 0.5, on the 3×2×2 mesh, from just under the gap, before any shift.

```
  frequency dependent IMAGINARY DIELECTRIC FUNCTION (independent particle, no local field effects) density-density
     E(ev)      X         Y         Z
    3.500000    0.000000    0.000000    0.000000
    3.600000    0.000003    0.000000    0.000017
    3.700000    0.000070    0.000004    0.000345
    3.800000    0.000209    0.000015    0.001042
    3.900000    0.000201    0.000059    0.001035
    4.000000    0.000226    0.000099    0.001297
    4.100000    0.000100    0.000037    0.000447
    4.200000    0.000963    0.000195    0.000644
    4.300000    0.004174    0.000715    0.002654
    4.400000    0.006152    0.000718    0.003698
    4.500000    0.006574    0.000481    0.002431
    4.600000    0.005659    0.000324    0.000556
    4.700000    0.002799    0.000198    0.000148
    4.800000    0.004551    0.000273    0.000220
    4.900000    0.007174    0.000290    0.000225
    5.000000    0.006222    0.000167    0.000191
    5.100000    0.003300    0.000710    0.000291
    5.200000    0.001032    0.021650    0.005988
    5.300000    0.001335    0.190018    0.030909
    5.400000    0.003280    0.825303    0.056078
    5.500000    0.004574    1.899056    0.097498
    5.600000    0.008231    2.196308    0.110576
    5.700000    0.012636    0.904869    0.063372
    5.800000    0.027391    0.421549    0.087663
    5.900000    0.095256    0.344298    0.326161
    6.000000    0.200449    0.270355    0.564993
    6.100000    0.259751    0.210832    0.499345
    6.200000    0.342017    0.336070    0.597037
    6.300000    0.340345    0.684427    0.898262
    6.400000    0.266982    0.664715    0.922377
    6.500000    0.332235    0.631457    0.826409
    6.600000    0.536588    0.629618    0.508076
    6.700000    0.818982    0.530060    0.510952
    6.800000    1.694955    0.418292    1.159310
    6.900000    1.718902    0.417660    1.089055
    7.000000    1.578189    0.538622    0.678068
    7.100000    0.840195    0.491636    0.577034
    7.200000    0.547034    0.444242    0.376433
    7.300000    0.420421    0.302117    0.277399
    7.400000    0.580134    0.283833    0.340337
    7.500000    0.784386    0.386569    0.571666
    7.600000    1.064231    0.498855    0.841241
    7.700000    1.059538    0.602752    0.889203
    7.800000    0.884549    0.734533    0.935854
    7.900000    0.866909    0.746986    0.997418
    8.000000    0.884361    0.750638    0.923218
    8.100000    1.055336    0.924842    1.140117
    8.200000    1.233542    1.052791    1.310101
    8.300000    1.331211    1.043456    1.354106
    8.400000    1.440430    1.108429    1.499959
    8.500000    1.358485    1.142005    1.378703
    8.600000    1.211192    1.258182    1.248273
    8.700000    1.191846    1.312083    1.247946
    8.800000    1.302809    1.293602    1.320223
    8.900000    1.267120    1.240029    1.301202
    9.000000    1.150215    1.157757    1.219957
    9.100000    1.047364    1.123052    1.160767
    9.200000    1.046313    1.155324    1.237943
    9.300000    1.094773    1.187783    1.270131
    9.400000    1.094830    1.129372    1.249419
    9.500000    1.013223    1.020969    1.157318
    9.600000    1.020668    1.026696    1.064478
    9.700000    1.105930    1.053726    1.081258
    9.800000    1.214628    0.987601    1.159583
    9.900000    1.300451    1.020541    1.167568
   10.000000    1.297027    1.176477    1.218131
   10.100000    1.235730    1.328732    1.175166
   10.200000    1.269718    1.463318    1.099560
   10.300000    1.323463    1.511971    1.164224
   10.400000    1.351921    1.519470    1.275863
   10.500000    1.414731    1.604035    1.384677
   10.600000    1.508491    1.781491    1.445144
   10.700000    1.612563    1.932748    1.641160
   10.800000    1.661367    2.061294    1.950590
   10.900000    1.706757    1.979444    2.035048
   11.000000    1.779215    1.934317    2.161346
   11.100000    1.949672    1.958989    2.264884
   11.200000    2.101107    2.041194    2.142523
   11.300000    2.251414    2.238249    2.204899
   11.400000    2.455081    2.325381    2.288347
   11.500000    2.628589    2.466747    2.272341
   11.600000    2.789794    2.543169    2.431392
   11.700000    2.908044    2.550349    2.662405
   11.800000    3.015191    2.713597    2.794447
   11.900000    3.084683    2.915468    2.927416
   12.000000    3.263106    3.132461    2.925074
   12.100000    3.238329    3.053022    2.788538
   12.200000    2.963314    2.815229    2.757767
   12.300000    2.654417    2.738837    2.704981
   12.400000    2.535067    2.586462    2.553337
   12.500000    2.436987    2.457303    2.397658
   12.600000    2.382189    2.466682    2.341800
   12.700000    2.308366    2.328631    2.334533
   12.800000    2.228320    2.178602    2.294660
   12.900000    2.206316    2.091632    2.253348
   13.000000    2.124164    2.102956    2.222667
   13.100000    2.007653    2.064208    2.129460
   13.200000    1.948922    1.935660    2.026705
   13.300000    1.847885    1.795453    1.850975
   13.400000    1.787306    1.799341    1.710388
   13.500000    1.735523    1.803502    1.674967
   13.600000    1.663998    1.708517    1.659875
   13.700000    1.582405    1.584842    1.572937
   14.000000    1.379838    1.387929    1.336338
   14.500000    1.203040    1.224350    1.083790
   15.000000    1.125336    1.186806    1.041498
   15.500000    1.073496    1.212006    1.038990
   16.000000    1.013409    1.080426    1.106523
   16.500000    1.014487    1.017548    0.999824
   17.000000    1.112140    1.048765    1.007749
   17.500000    1.010560    0.971888    1.020812
   18.000000    0.934738    0.998685    0.979539
   18.500000    0.906133    0.954261    0.917343
   19.000000    0.948078    0.931045    0.968682
   19.500000    0.993814    1.049469    1.176809
   20.000000    1.072217    1.064134    1.029982
   20.500000    0.986587    0.957325    1.006156
   21.000000    1.156736    1.287442    1.158976
   21.500000    1.022542    1.006602    1.091645
   22.000000    1.272353    1.363848    1.470800
   22.500000    1.552409    1.420606    1.508165
   23.000000    1.572668    1.441740    1.446307
   23.500000    1.161701    1.161797    1.098450
   24.000000    1.007839    0.980878    0.934314
   24.500000    0.898144    0.885776    0.839571
   25.000000    0.822333    0.799038    0.822899
```

Every transition under 30 eV was moved down by the 0.039 eV that brings the gap to HSE06's, with its dipole kept, and ε₁ was found again. That takes the mean static permittivity from 2.32 to 2.32, with principal values from 2.29 to 2.36.

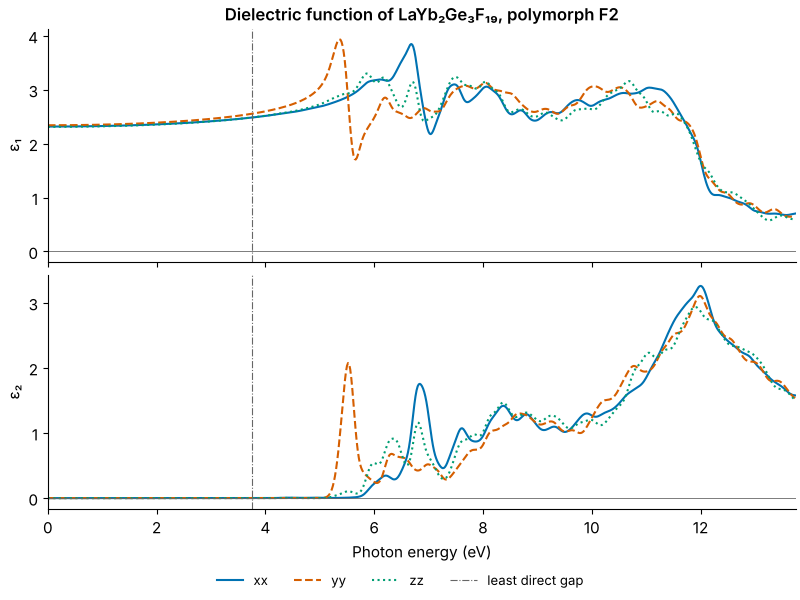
The real (top) and imaginary (bottom) diagonal parts of the dielectric tensor from independent transitions in r²SCAN+rVV10+U, moved down by 0.04 eV to HSE06's gap, smoothed by 0.05 eV.

The table gives the tensor that results, in the axes above, each value as a mean over 0.02 eV. The complex index is n + ik = √ε, the absorption coefficient is α = 4πk/λ, and the reflectance face on is |(√ε − 1)/(√ε + 1)|². In the table n, k and α are those of the mean of the tensor's diagonal, and R is the mean over its three principal polarisations.

| Energy (eV) | ε₁ xx | ε₁ yy | ε₁ zz | ε₁ xy | ε₁ xz | ε₁ yz | ε₂ xx | ε₂ yy | ε₂ zz | ε₂ xy | ε₂ xz | ε₂ yz | n | k | α (1/µm) | R (%) |
| --- | --- | --- | --- | --- | --- | --- | --- | --- | --- | --- | --- | --- | --- | --- | --- | --- |
| 0.0 | 2.32 | 2.34 | 2.31 | -0.02 | -0.01 | -0.01 | 0.00 | 0.00 | 0.00 | 0.00 | 0.00 | 0.00 | 1.524 | 0.000 | 0.00 | 4.3 |
| 0.5 | 2.32 | 2.34 | 2.31 | -0.03 | -0.01 | -0.01 | 0.00 | 0.00 | 0.00 | 0.00 | 0.00 | 0.00 | 1.525 | 0.000 | 0.00 | 4.3 |
| 1.0 | 2.33 | 2.35 | 2.32 | -0.03 | -0.01 | -0.01 | 0.00 | 0.00 | 0.00 | 0.00 | 0.00 | 0.00 | 1.528 | 0.000 | 0.00 | 4.4 |
| 1.5 | 2.34 | 2.37 | 2.33 | -0.03 | -0.01 | -0.02 | 0.00 | 0.00 | 0.00 | 0.00 | 0.00 | 0.00 | 1.532 | 0.000 | 0.00 | 4.4 |
| 2.0 | 2.36 | 2.39 | 2.35 | -0.03 | -0.01 | -0.02 | 0.00 | 0.00 | 0.00 | 0.00 | 0.00 | 0.00 | 1.538 | 0.000 | 0.00 | 4.5 |
| 2.5 | 2.38 | 2.42 | 2.38 | -0.03 | -0.01 | -0.02 | 0.00 | 0.00 | 0.00 | 0.00 | 0.00 | 0.00 | 1.547 | 0.000 | 0.00 | 4.6 |
| 2.8 | 2.40 | 2.44 | 2.40 | -0.03 | -0.01 | -0.02 | 0.00 | 0.00 | 0.00 | 0.00 | 0.00 | 0.00 | 1.554 | 0.000 | 0.00 | 4.7 |
| 2.9 | 2.41 | 2.45 | 2.40 | -0.03 | -0.01 | -0.02 | 0.00 | 0.00 | 0.00 | 0.00 | 0.00 | 0.00 | 1.556 | 0.000 | 0.00 | 4.7 |
| 3.0 | 2.41 | 2.46 | 2.41 | -0.03 | -0.01 | -0.02 | 0.00 | 0.00 | 0.00 | 0.00 | 0.00 | 0.00 | 1.559 | 0.000 | 0.00 | 4.8 |
| 3.1 | 2.42 | 2.47 | 2.42 | -0.03 | -0.01 | -0.02 | 0.00 | 0.00 | 0.00 | 0.00 | 0.00 | 0.00 | 1.561 | 0.000 | 0.00 | 4.8 |
| 3.2 | 2.43 | 2.48 | 2.43 | -0.03 | -0.01 | -0.02 | 0.00 | 0.00 | 0.00 | 0.00 | 0.00 | 0.00 | 1.564 | 0.000 | 0.00 | 4.8 |
| 3.3 | 2.44 | 2.49 | 2.44 | -0.03 | -0.01 | -0.03 | 0.00 | 0.00 | 0.00 | 0.00 | 0.00 | 0.00 | 1.567 | 0.000 | 0.00 | 4.9 |
| 3.4 | 2.45 | 2.50 | 2.45 | -0.03 | -0.01 | -0.03 | 0.00 | 0.00 | 0.00 | 0.00 | 0.00 | 0.00 | 1.571 | 0.000 | 0.00 | 4.9 |
| 3.5 | 2.46 | 2.52 | 2.46 | -0.03 | -0.02 | -0.03 | 0.00 | 0.00 | 0.00 | 0.00 | 0.00 | 0.00 | 1.574 | 0.000 | 0.00 | 5.0 |
| 3.6 | 2.47 | 2.53 | 2.47 | -0.03 | -0.02 | -0.03 | 0.00 | 0.00 | 0.00 | 0.00 | 0.00 | 0.00 | 1.578 | 0.000 | 0.00 | 5.0 |
| 3.7 | 2.48 | 2.55 | 2.48 | -0.04 | -0.02 | -0.03 | 0.00 | 0.00 | 0.00 | 0.00 | 0.00 | 0.00 | 1.582 | 0.000 | 0.00 | 5.1 |
| 3.8 | 2.49 | 2.56 | 2.49 | -0.04 | -0.02 | -0.03 | 0.00 | 0.00 | 0.00 | 0.00 | 0.00 | 0.00 | 1.586 | 0.000 | 0.01 | 5.1 |
| 3.9 | 2.50 | 2.58 | 2.50 | -0.04 | -0.02 | -0.03 | 0.00 | 0.00 | 0.00 | 0.00 | 0.00 | 0.00 | 1.590 | 0.000 | 0.01 | 5.2 |
| 4.0 | 2.51 | 2.60 | 2.52 | -0.04 | -0.02 | -0.04 | 0.00 | 0.00 | 0.00 | 0.00 | 0.00 | 0.00 | 1.595 | 0.000 | 0.01 | 5.3 |
| 4.1 | 2.53 | 2.62 | 2.53 | -0.04 | -0.02 | -0.04 | 0.00 | 0.00 | 0.00 | 0.00 | 0.00 | 0.00 | 1.600 | 0.000 | 0.00 | 5.3 |
| 4.2 | 2.54 | 2.64 | 2.55 | -0.04 | -0.02 | -0.04 | 0.00 | 0.00 | 0.00 | 0.00 | 0.00 | 0.00 | 1.606 | 0.000 | 0.01 | 5.4 |
| 4.3 | 2.56 | 2.67 | 2.56 | -0.04 | -0.02 | -0.05 | 0.01 | 0.00 | 0.00 | 0.00 | 0.00 | 0.00 | 1.611 | 0.001 | 0.04 | 5.5 |
| 4.4 | 2.57 | 2.70 | 2.58 | -0.04 | -0.03 | -0.05 | 0.01 | 0.00 | 0.00 | 0.00 | 0.00 | 0.00 | 1.617 | 0.001 | 0.05 | 5.6 |
| 4.5 | 2.59 | 2.73 | 2.60 | -0.04 | -0.03 | -0.06 | 0.01 | 0.00 | 0.00 | 0.00 | 0.00 | 0.00 | 1.624 | 0.001 | 0.04 | 5.7 |
| 4.6 | 2.60 | 2.77 | 2.62 | -0.04 | -0.03 | -0.06 | 0.00 | 0.00 | 0.00 | 0.00 | 0.00 | 0.00 | 1.632 | 0.001 | 0.02 | 5.8 |
| 4.7 | 2.62 | 2.82 | 2.64 | -0.05 | -0.03 | -0.07 | 0.00 | 0.00 | 0.00 | 0.00 | 0.00 | 0.00 | 1.641 | 0.000 | 0.02 | 5.9 |
| 4.8 | 2.64 | 2.87 | 2.67 | -0.05 | -0.03 | -0.08 | 0.01 | 0.00 | 0.00 | 0.00 | 0.00 | 0.00 | 1.651 | 0.001 | 0.03 | 6.0 |
| 4.9 | 2.66 | 2.94 | 2.69 | -0.05 | -0.04 | -0.09 | 0.01 | 0.00 | 0.00 | 0.00 | 0.00 | 0.00 | 1.663 | 0.001 | 0.04 | 6.2 |
| 5.0 | 2.69 | 3.04 | 2.73 | -0.06 | -0.04 | -0.11 | 0.01 | 0.00 | 0.00 | 0.00 | 0.00 | 0.00 | 1.678 | 0.001 | 0.03 | 6.4 |
| 5.1 | 2.71 | 3.19 | 2.77 | -0.06 | -0.05 | -0.14 | 0.00 | 0.00 | 0.00 | 0.00 | 0.00 | 0.00 | 1.700 | 0.001 | 0.03 | 6.7 |
| 5.2 | 2.74 | 3.45 | 2.82 | -0.06 | -0.05 | -0.19 | 0.00 | 0.06 | 0.01 | 0.00 | 0.00 | -0.03 | 1.734 | 0.007 | 0.38 | 7.2 |
| 5.3 | 2.78 | 3.85 | 2.86 | -0.07 | -0.06 | -0.24 | 0.00 | 0.38 | 0.04 | -0.01 | 0.00 | -0.10 | 1.780 | 0.040 | 2.13 | 7.9 |
| 5.4 | 2.82 | 4.00 | 2.91 | -0.06 | -0.06 | -0.25 | 0.00 | 1.22 | 0.07 | -0.02 | 0.00 | -0.24 | 1.805 | 0.119 | 6.53 | 8.5 |
| 5.5 | 2.86 | 3.20 | 2.93 | -0.04 | -0.08 | -0.08 | 0.01 | 2.23 | 0.11 | 0.00 | 0.00 | -0.41 | 1.746 | 0.224 | 12.47 | 8.9 |
| 5.6 | 2.91 | 1.67 | 2.94 | -0.06 | -0.08 | 0.18 | 0.01 | 1.74 | 0.09 | 0.04 | -0.01 | -0.26 | 1.596 | 0.193 | 10.94 | 7.7 |
| 5.7 | 2.98 | 1.77 | 3.06 | -0.10 | -0.10 | 0.09 | 0.02 | 0.59 | 0.06 | 0.05 | -0.01 | -0.05 | 1.615 | 0.068 | 3.95 | 5.9 |
| 5.8 | 3.07 | 2.16 | 3.27 | -0.16 | -0.12 | -0.02 | 0.04 | 0.39 | 0.15 | 0.03 | -0.02 | -0.08 | 1.684 | 0.057 | 3.37 | 6.6 |
| 5.9 | 3.16 | 2.32 | 3.32 | -0.17 | -0.14 | -0.01 | 0.14 | 0.31 | 0.46 | -0.05 | -0.04 | -0.11 | 1.715 | 0.088 | 5.26 | 7.0 |
| 6.0 | 3.17 | 2.47 | 3.12 | -0.12 | -0.13 | -0.04 | 0.23 | 0.24 | 0.56 | -0.05 | -0.08 | -0.07 | 1.712 | 0.100 | 6.10 | 7.0 |
| 6.1 | 3.19 | 2.70 | 3.16 | -0.14 | -0.13 | -0.15 | 0.29 | 0.22 | 0.48 | -0.04 | -0.06 | -0.10 | 1.740 | 0.095 | 5.89 | 7.4 |
| 6.2 | 3.17 | 2.91 | 3.27 | -0.15 | -0.17 | -0.22 | 0.36 | 0.48 | 0.74 | -0.05 | -0.10 | -0.32 | 1.773 | 0.149 | 9.34 | 8.1 |
| 6.3 | 3.16 | 2.70 | 3.02 | -0.18 | -0.13 | 0.01 | 0.31 | 0.72 | 0.92 | -0.05 | -0.11 | -0.49 | 1.731 | 0.188 | 11.99 | 7.9 |
| 6.4 | 3.32 | 2.59 | 2.81 | -0.22 | -0.19 | 0.19 | 0.27 | 0.63 | 0.93 | -0.07 | -0.07 | -0.48 | 1.715 | 0.178 | 11.57 | 7.7 |
| 6.5 | 3.53 | 2.56 | 2.61 | -0.30 | -0.32 | 0.44 | 0.41 | 0.63 | 0.69 | -0.13 | -0.13 | -0.37 | 1.712 | 0.167 | 11.02 | 7.5 |
| 6.6 | 3.68 | 2.49 | 2.85 | -0.30 | -0.45 | 0.49 | 0.59 | 0.61 | 0.45 | -0.29 | -0.23 | -0.14 | 1.741 | 0.158 | 10.58 | 7.7 |
| 6.7 | 3.98 | 2.47 | 3.26 | -0.25 | -0.68 | 0.46 | 1.12 | 0.47 | 0.71 | -0.40 | -0.70 | 0.08 | 1.811 | 0.212 | 14.38 | 8.8 |
| 6.8 | 3.30 | 2.58 | 2.83 | -0.10 | 0.06 | 0.24 | 1.84 | 0.41 | 1.31 | -0.54 | -1.32 | 0.22 | 1.738 | 0.341 | 23.51 | 9.6 |
| 6.9 | 2.68 | 2.68 | 2.35 | 0.10 | 0.67 | 0.07 | 1.71 | 0.47 | 0.87 | -0.64 | -0.81 | 0.17 | 1.633 | 0.311 | 21.76 | 8.6 |
| 7.0 | 2.12 | 2.61 | 2.48 | 0.47 | 0.66 | 0.00 | 1.30 | 0.54 | 0.64 | -0.45 | -0.49 | 0.01 | 1.572 | 0.263 | 18.63 | 7.5 |
| 7.1 | 2.27 | 2.59 | 2.50 | 0.43 | 0.69 | 0.08 | 0.66 | 0.46 | 0.50 | -0.09 | -0.33 | -0.05 | 1.575 | 0.171 | 12.33 | 5.9 |
| 7.2 | 2.54 | 2.58 | 2.65 | 0.24 | 0.72 | 0.12 | 0.50 | 0.41 | 0.32 | 0.01 | -0.16 | -0.05 | 1.615 | 0.127 | 9.28 | 5.9 |
| 7.3 | 2.88 | 2.72 | 2.91 | 0.13 | 0.70 | 0.15 | 0.43 | 0.26 | 0.27 | -0.04 | 0.02 | -0.03 | 1.686 | 0.095 | 7.05 | 6.6 |
| 7.4 | 3.08 | 2.91 | 3.17 | 0.15 | 0.62 | 0.18 | 0.68 | 0.32 | 0.41 | -0.13 | 0.16 | -0.03 | 1.753 | 0.135 | 10.11 | 7.6 |
| 7.5 | 3.12 | 3.01 | 3.27 | 0.26 | 0.56 | 0.23 | 0.88 | 0.43 | 0.69 | -0.10 | 0.29 | 0.03 | 1.780 | 0.187 | 14.21 | 8.2 |
| 7.6 | 2.93 | 3.06 | 3.14 | 0.24 | 0.36 | 0.16 | 1.13 | 0.54 | 0.90 | 0.02 | 0.45 | 0.12 | 1.761 | 0.243 | 18.76 | 8.4 |
| 7.7 | 2.73 | 3.08 | 3.07 | 0.17 | 0.16 | 0.12 | 0.96 | 0.66 | 0.89 | 0.05 | 0.33 | 0.08 | 1.738 | 0.241 | 18.80 | 8.0 |
| 7.8 | 2.82 | 3.03 | 3.07 | 0.12 | 0.14 | 0.12 | 0.87 | 0.75 | 0.98 | 0.03 | 0.26 | 0.10 | 1.742 | 0.249 | 19.69 | 8.1 |
| 7.9 | 2.91 | 3.02 | 2.99 | 0.15 | 0.11 | 0.09 | 0.86 | 0.74 | 0.96 | 0.00 | 0.19 | 0.07 | 1.741 | 0.245 | 19.63 | 8.1 |
| 8.0 | 3.04 | 3.13 | 3.15 | 0.18 | 0.19 | 0.15 | 0.93 | 0.79 | 0.97 | 0.02 | 0.16 | 0.08 | 1.780 | 0.253 | 20.50 | 8.6 |
| 8.1 | 3.06 | 3.11 | 3.13 | 0.19 | 0.20 | 0.11 | 1.14 | 1.01 | 1.25 | 0.10 | 0.27 | 0.19 | 1.790 | 0.317 | 26.01 | 9.2 |
| 8.2 | 2.97 | 2.99 | 2.98 | 0.13 | 0.12 | 0.03 | 1.26 | 1.04 | 1.29 | 0.13 | 0.30 | 0.15 | 1.760 | 0.340 | 28.25 | 9.0 |
| 8.3 | 2.89 | 2.99 | 2.95 | 0.11 | 0.07 | 0.03 | 1.39 | 1.07 | 1.42 | 0.17 | 0.36 | 0.18 | 1.754 | 0.368 | 30.98 | 9.2 |
| 8.4 | 2.67 | 2.95 | 2.69 | 0.00 | -0.15 | -0.11 | 1.43 | 1.13 | 1.49 | 0.17 | 0.32 | 0.17 | 1.710 | 0.395 | 33.63 | 9.0 |
| 8.5 | 2.53 | 2.95 | 2.56 | 0.00 | -0.16 | -0.14 | 1.30 | 1.17 | 1.31 | 0.09 | 0.10 | 0.02 | 1.679 | 0.376 | 32.40 | 8.3 |
| 8.6 | 2.57 | 2.86 | 2.62 | 0.02 | -0.02 | -0.06 | 1.18 | 1.30 | 1.23 | 0.13 | 0.04 | -0.06 | 1.679 | 0.368 | 32.11 | 8.2 |
| 8.7 | 2.64 | 2.74 | 2.65 | -0.03 | 0.06 | 0.03 | 1.23 | 1.30 | 1.27 | 0.13 | 0.11 | -0.06 | 1.679 | 0.377 | 33.25 | 8.3 |
| 8.8 | 2.54 | 2.65 | 2.58 | -0.07 | -0.02 | 0.06 | 1.31 | 1.28 | 1.33 | 0.10 | 0.21 | -0.02 | 1.656 | 0.395 | 35.23 | 8.2 |
| 8.9 | 2.43 | 2.59 | 2.49 | -0.06 | -0.09 | 0.06 | 1.22 | 1.21 | 1.27 | 0.06 | 0.12 | -0.01 | 1.627 | 0.379 | 34.18 | 7.6 |
| 9.0 | 2.42 | 2.59 | 2.50 | -0.07 | -0.06 | 0.09 | 1.11 | 1.13 | 1.19 | 0.07 | 0.07 | -0.01 | 1.621 | 0.353 | 32.19 | 7.3 |
| 9.1 | 2.51 | 2.65 | 2.58 | -0.09 | -0.02 | 0.13 | 1.03 | 1.13 | 1.18 | 0.04 | 0.07 | 0.05 | 1.641 | 0.339 | 31.26 | 7.4 |
| 9.2 | 2.58 | 2.64 | 2.57 | -0.09 | -0.03 | 0.09 | 1.06 | 1.17 | 1.27 | -0.01 | 0.09 | 0.13 | 1.650 | 0.354 | 32.97 | 7.7 |
| 9.3 | 2.58 | 2.58 | 2.49 | -0.04 | -0.04 | 0.02 | 1.11 | 1.18 | 1.27 | -0.05 | 0.08 | 0.12 | 1.638 | 0.362 | 34.16 | 7.6 |
| 9.4 | 2.55 | 2.54 | 2.43 | 0.03 | -0.04 | 0.00 | 1.06 | 1.08 | 1.22 | 0.00 | 0.07 | 0.08 | 1.621 | 0.346 | 32.93 | 7.2 |
| 9.5 | 2.64 | 2.64 | 2.44 | 0.00 | -0.04 | 0.02 | 1.00 | 1.01 | 1.11 | 0.08 | 0.07 | 0.06 | 1.635 | 0.318 | 30.64 | 7.2 |
| 9.6 | 2.75 | 2.71 | 2.55 | -0.09 | -0.06 | 0.04 | 1.05 | 1.05 | 1.06 | 0.10 | 0.06 | 0.10 | 1.664 | 0.316 | 30.73 | 7.5 |
| 9.7 | 2.81 | 2.72 | 2.64 | -0.14 | -0.06 | 0.00 | 1.14 | 1.03 | 1.11 | 0.03 | 0.01 | 0.11 | 1.682 | 0.326 | 32.07 | 7.8 |
| 9.8 | 2.80 | 2.84 | 2.63 | -0.13 | 0.02 | 0.00 | 1.26 | 0.98 | 1.17 | -0.02 | -0.02 | 0.12 | 1.694 | 0.335 | 33.27 | 8.1 |
| 9.9 | 2.73 | 3.00 | 2.66 | -0.11 | 0.06 | -0.04 | 1.31 | 1.07 | 1.18 | -0.06 | 0.09 | 0.15 | 1.709 | 0.348 | 34.96 | 8.4 |
| 10.0 | 2.68 | 3.06 | 2.63 | -0.09 | -0.02 | -0.14 | 1.27 | 1.24 | 1.22 | -0.07 | 0.12 | 0.14 | 1.710 | 0.362 | 36.73 | 8.5 |
| 10.1 | 2.76 | 3.06 | 2.64 | -0.08 | -0.05 | -0.19 | 1.24 | 1.38 | 1.14 | -0.08 | 0.11 | 0.05 | 1.719 | 0.365 | 37.35 | 8.6 |
| 10.2 | 2.81 | 2.99 | 2.79 | -0.05 | -0.10 | -0.16 | 1.30 | 1.50 | 1.11 | -0.11 | 0.09 | -0.03 | 1.733 | 0.376 | 38.88 | 8.9 |
| 10.3 | 2.82 | 2.95 | 2.91 | 0.01 | -0.11 | -0.13 | 1.33 | 1.50 | 1.21 | -0.07 | 0.03 | -0.09 | 1.744 | 0.387 | 40.38 | 9.2 |
| 10.4 | 2.88 | 3.00 | 2.97 | -0.03 | -0.11 | -0.07 | 1.37 | 1.54 | 1.32 | -0.01 | 0.00 | -0.13 | 1.764 | 0.400 | 42.15 | 9.5 |
| 10.5 | 2.93 | 3.06 | 3.00 | -0.07 | -0.08 | 0.00 | 1.45 | 1.67 | 1.41 | -0.04 | -0.06 | -0.14 | 1.782 | 0.424 | 45.12 | 10.0 |
| 10.6 | 2.95 | 3.02 | 3.11 | -0.09 | 0.00 | 0.06 | 1.55 | 1.84 | 1.49 | -0.05 | -0.06 | -0.12 | 1.797 | 0.454 | 48.73 | 10.5 |
| 10.7 | 2.92 | 2.92 | 3.19 | -0.13 | 0.01 | 0.10 | 1.63 | 1.99 | 1.77 | -0.11 | 0.00 | -0.07 | 1.805 | 0.498 | 53.96 | 11.1 |
| 10.8 | 2.93 | 2.72 | 3.03 | -0.08 | -0.01 | 0.11 | 1.68 | 2.05 | 2.01 | -0.21 | -0.01 | -0.01 | 1.783 | 0.536 | 58.64 | 11.2 |
| 10.9 | 2.96 | 2.66 | 2.92 | 0.04 | 0.02 | 0.07 | 1.73 | 1.95 | 2.06 | -0.20 | -0.01 | 0.06 | 1.771 | 0.541 | 59.72 | 11.2 |
| 11.0 | 3.04 | 2.69 | 2.81 | 0.06 | 0.03 | 0.00 | 1.84 | 1.94 | 2.23 | -0.14 | 0.01 | 0.03 | 1.778 | 0.564 | 62.83 | 11.5 |
| 11.1 | 3.04 | 2.74 | 2.58 | 0.05 | 0.01 | 0.00 | 2.01 | 1.98 | 2.22 | -0.15 | 0.03 | -0.01 | 1.769 | 0.585 | 65.84 | 11.7 |
| 11.2 | 3.02 | 2.81 | 2.60 | 0.12 | 0.00 | 0.01 | 2.15 | 2.11 | 2.13 | -0.16 | 0.02 | -0.06 | 1.779 | 0.598 | 67.91 | 12.0 |
| 11.3 | 3.00 | 2.73 | 2.60 | 0.17 | 0.01 | 0.11 | 2.33 | 2.29 | 2.26 | -0.08 | 0.02 | -0.07 | 1.786 | 0.642 | 73.49 | 12.6 |
| 11.4 | 2.91 | 2.67 | 2.50 | 0.12 | 0.02 | 0.15 | 2.53 | 2.37 | 2.29 | -0.01 | 0.05 | 0.04 | 1.774 | 0.675 | 77.97 | 12.9 |
| 11.5 | 2.78 | 2.56 | 2.55 | 0.08 | 0.00 | 0.07 | 2.71 | 2.52 | 2.31 | -0.02 | 0.08 | 0.12 | 1.770 | 0.710 | 82.77 | 13.4 |
| 11.6 | 2.60 | 2.42 | 2.56 | 0.08 | -0.07 | -0.02 | 2.84 | 2.53 | 2.53 | -0.02 | 0.10 | 0.08 | 1.757 | 0.750 | 88.13 | 13.9 |
| 11.7 | 2.43 | 2.43 | 2.40 | 0.07 | -0.14 | -0.01 | 2.95 | 2.60 | 2.71 | -0.01 | 0.01 | 0.01 | 1.744 | 0.789 | 93.57 | 14.4 |
| 11.8 | 2.23 | 2.35 | 2.23 | 0.06 | -0.08 | 0.02 | 3.04 | 2.79 | 2.87 | -0.04 | -0.07 | 0.02 | 1.725 | 0.841 | 100.57 | 15.2 |
| 11.9 | 2.06 | 2.17 | 1.93 | 0.11 | -0.01 | -0.01 | 3.13 | 3.01 | 2.95 | -0.02 | -0.09 | 0.02 | 1.691 | 0.897 | 108.15 | 15.9 |
| 12.0 | 1.70 | 1.76 | 1.64 | 0.09 | 0.01 | 0.02 | 3.31 | 3.15 | 2.88 | 0.03 | -0.08 | -0.08 | 1.620 | 0.961 | 116.90 | 16.8 |
| 12.1 | 1.26 | 1.41 | 1.53 | 0.04 | 0.08 | 0.14 | 3.14 | 2.94 | 2.73 | 0.06 | -0.09 | -0.04 | 1.525 | 0.963 | 118.05 | 16.5 |
| 12.2 | 1.05 | 1.32 | 1.41 | -0.04 | 0.12 | 0.14 | 2.83 | 2.77 | 2.76 | -0.02 | -0.02 | 0.05 | 1.469 | 0.948 | 117.21 | 16.1 |
| 12.3 | 1.05 | 1.18 | 1.21 | 0.04 | 0.14 | 0.12 | 2.59 | 2.69 | 2.64 | -0.10 | 0.04 | 0.10 | 1.419 | 0.931 | 116.07 | 15.6 |
| 12.4 | 1.03 | 1.09 | 1.11 | 0.14 | 0.10 | 0.10 | 2.51 | 2.52 | 2.50 | -0.05 | 0.13 | 0.14 | 1.380 | 0.909 | 114.28 | 15.0 |
| 12.5 | 1.01 | 1.09 | 1.10 | 0.13 | 0.02 | 0.05 | 2.41 | 2.46 | 2.36 | 0.07 | 0.14 | 0.19 | 1.361 | 0.886 | 112.27 | 14.4 |
| 12.6 | 0.96 | 0.95 | 1.10 | 0.02 | -0.03 | -0.05 | 2.35 | 2.42 | 2.34 | 0.09 | 0.12 | 0.19 | 1.338 | 0.886 | 113.11 | 14.4 |
| 12.7 | 0.92 | 0.87 | 1.03 | -0.01 | -0.07 | -0.10 | 2.28 | 2.27 | 2.32 | 0.02 | 0.07 | 0.12 | 1.307 | 0.876 | 112.77 | 14.2 |
| 12.8 | 0.89 | 0.87 | 0.95 | 0.02 | -0.05 | -0.09 | 2.22 | 2.14 | 2.28 | 0.00 | 0.01 | 0.05 | 1.284 | 0.861 | 111.73 | 13.8 |
| 12.9 | 0.82 | 0.91 | 0.89 | 0.02 | 0.01 | -0.04 | 2.19 | 2.09 | 2.25 | 0.02 | 0.01 | 0.02 | 1.268 | 0.858 | 112.21 | 13.7 |
| 13.0 | 0.74 | 0.85 | 0.77 | -0.01 | 0.04 | -0.02 | 2.07 | 2.10 | 2.19 | 0.01 | 0.04 | 0.05 | 1.235 | 0.858 | 113.07 | 13.8 |
| 13.1 | 0.74 | 0.75 | 0.68 | 0.01 | 0.02 | -0.05 | 1.99 | 2.02 | 2.10 | -0.03 | 0.09 | 0.08 | 1.200 | 0.848 | 112.57 | 13.6 |
| 13.2 | 0.70 | 0.71 | 0.58 | 0.03 | -0.02 | -0.08 | 1.91 | 1.87 | 1.96 | -0.02 | 0.09 | 0.04 | 1.159 | 0.825 | 110.31 | 13.2 |
| 13.3 | 0.70 | 0.78 | 0.57 | 0.03 | -0.02 | -0.05 | 1.82 | 1.78 | 1.78 | -0.02 | 0.09 | 0.02 | 1.142 | 0.786 | 105.94 | 12.3 |
| 13.4 | 0.70 | 0.79 | 0.65 | 0.05 | -0.06 | -0.05 | 1.77 | 1.81 | 1.68 | 0.00 | 0.11 | 0.03 | 1.141 | 0.768 | 104.26 | 11.8 |
| 13.5 | 0.68 | 0.69 | 0.68 | 0.02 | -0.11 | -0.06 | 1.71 | 1.78 | 1.67 | 0.00 | 0.06 | 0.01 | 1.126 | 0.764 | 104.55 | 11.8 |
| 13.6 | 0.67 | 0.64 | 0.62 | 0.04 | -0.08 | -0.03 | 1.63 | 1.66 | 1.63 | -0.03 | 0.00 | -0.02 | 1.097 | 0.748 | 103.10 | 11.5 |
| 13.7 | 0.70 | 0.65 | 0.59 | 0.07 | -0.05 | 0.00 | 1.58 | 1.55 | 1.53 | 0.00 | 0.00 | -0.02 | 1.080 | 0.720 | 99.91 | 10.9 |
| 14.0 | 0.66 | 0.73 | 0.65 | 0.04 | -0.06 | -0.03 | 1.34 | 1.38 | 1.31 | 0.00 | 0.03 | 0.07 | 1.045 | 0.641 | 90.94 | 9.0 |
| 14.5 | 0.82 | 0.89 | 0.86 | 0.06 | -0.10 | -0.06 | 1.19 | 1.23 | 1.09 | 0.01 | 0.03 | 0.00 | 1.074 | 0.544 | 79.96 | 6.6 |
| 15.0 | 0.92 | 1.04 | 0.99 | 0.03 | -0.03 | -0.01 | 1.13 | 1.21 | 1.05 | 0.09 | -0.02 | 0.01 | 1.113 | 0.506 | 76.99 | 5.7 |
| 15.5 | 0.94 | 0.94 | 1.02 | -0.02 | -0.04 | -0.02 | 1.08 | 1.22 | 1.03 | 0.02 | 0.00 | -0.01 | 1.104 | 0.503 | 79.05 | 5.7 |
| 16.0 | 1.02 | 0.93 | 1.05 | 0.01 | -0.03 | 0.03 | 1.02 | 1.07 | 1.10 | -0.01 | 0.01 | -0.01 | 1.109 | 0.478 | 77.58 | 5.2 |
| 16.5 | 1.06 | 1.04 | 1.04 | 0.04 | -0.04 | 0.01 | 1.01 | 1.01 | 1.00 | -0.01 | -0.02 | 0.01 | 1.118 | 0.450 | 75.28 | 4.6 |
| 17.0 | 1.04 | 1.05 | 1.12 | 0.01 | 0.02 | -0.04 | 1.12 | 1.06 | 1.02 | 0.03 | -0.03 | 0.03 | 1.136 | 0.468 | 80.59 | 5.0 |
| 17.5 | 0.99 | 1.01 | 1.04 | -0.04 | -0.02 | -0.05 | 1.01 | 0.97 | 1.01 | 0.04 | -0.01 | -0.02 | 1.102 | 0.451 | 80.03 | 4.6 |
| 18.0 | 1.00 | 1.05 | 1.05 | -0.02 | 0.02 | -0.02 | 0.93 | 1.01 | 0.98 | 0.01 | -0.03 | -0.02 | 1.109 | 0.438 | 79.97 | 4.4 |
| 18.5 | 1.09 | 1.04 | 1.13 | -0.04 | -0.02 | 0.00 | 0.91 | 0.95 | 0.92 | -0.01 | 0.01 | 0.01 | 1.122 | 0.413 | 77.50 | 4.0 |
| 19.0 | 1.12 | 1.14 | 1.20 | -0.02 | -0.03 | 0.02 | 0.95 | 0.94 | 0.97 | -0.01 | 0.02 | -0.02 | 1.150 | 0.415 | 79.94 | 4.1 |
| 19.5 | 1.18 | 1.15 | 1.13 | 0.06 | -0.05 | 0.02 | 1.01 | 1.07 | 1.16 | -0.03 | -0.04 | 0.02 | 1.169 | 0.462 | 91.22 | 4.9 |
| 20.0 | 1.13 | 1.07 | 1.07 | 0.00 | 0.01 | -0.02 | 1.09 | 1.06 | 1.02 | 0.01 | -0.04 | 0.03 | 1.142 | 0.463 | 93.92 | 4.9 |
| 20.5 | 1.12 | 1.10 | 1.11 | 0.08 | 0.00 | 0.00 | 0.99 | 0.95 | 1.00 | -0.03 | -0.02 | -0.02 | 1.138 | 0.430 | 89.34 | 4.3 |
| 21.0 | 1.05 | 0.90 | 1.48 | -0.14 | -0.11 | 0.06 | 1.14 | 1.22 | 1.31 | 0.17 | -0.16 | -0.01 | 1.187 | 0.515 | 109.72 | 6.3 |
| 21.5 | 1.18 | 1.30 | 1.07 | -0.07 | 0.16 | 0.04 | 1.02 | 1.04 | 1.08 | -0.02 | 0.00 | 0.04 | 1.176 | 0.445 | 97.00 | 4.8 |
| 22.0 | 1.06 | 0.71 | 0.86 | -0.07 | 0.02 | -0.28 | 1.30 | 1.28 | 1.44 | -0.08 | 0.13 | -0.11 | 1.113 | 0.601 | 134.12 | 8.2 |
| 22.5 | 0.93 | 1.01 | 0.69 | -0.02 | 0.04 | -0.11 | 1.59 | 1.47 | 1.53 | -0.12 | -0.06 | -0.04 | 1.149 | 0.665 | 151.54 | 9.3 |
| 23.0 | 0.32 | 0.40 | 0.41 | 0.07 | 0.01 | 0.06 | 1.53 | 1.43 | 1.44 | 0.15 | 0.14 | -0.02 | 0.974 | 0.755 | 175.96 | 12.8 |
| 23.5 | 0.26 | 0.27 | 0.29 | -0.05 | -0.11 | 0.02 | 1.14 | 1.15 | 1.08 | -0.03 | 0.01 | 0.06 | 0.844 | 0.665 | 158.33 | 12.2 |
| 24.0 | 0.31 | 0.32 | 0.39 | 0.01 | 0.00 | -0.04 | 0.99 | 0.97 | 0.94 | -0.01 | -0.02 | 0.01 | 0.825 | 0.585 | 142.21 | 10.2 |
| 24.5 | 0.36 | 0.36 | 0.37 | 0.00 | 0.00 | -0.03 | 0.90 | 0.89 | 0.83 | -0.02 | -0.02 | -0.04 | 0.810 | 0.538 | 133.66 | 9.2 |
| 25.0 | 0.36 | 0.35 | 0.38 | 0.03 | 0.00 | -0.01 | 0.82 | 0.79 | 0.82 | -0.04 | 0.02 | -0.03 | 0.791 | 0.511 | 129.36 | 8.8 |

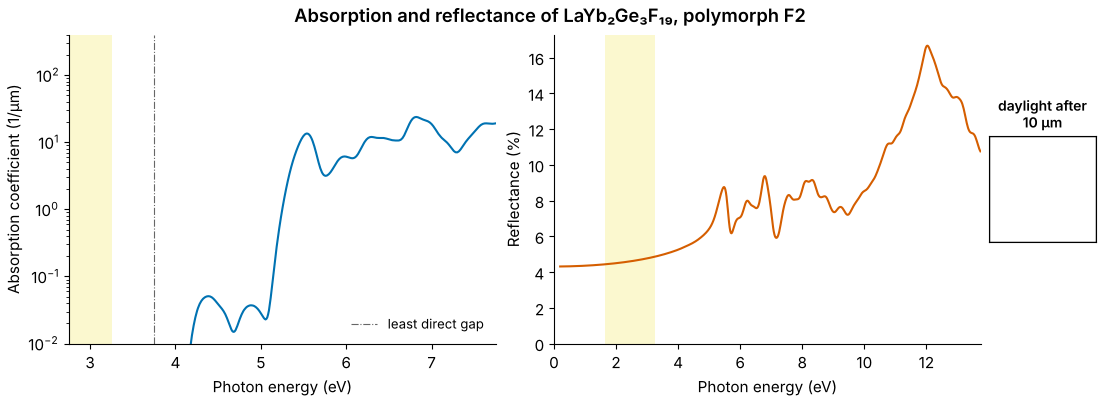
The absorption coefficient of the mean permittivity (left), and the reflectance face on as a mean over polarisations, smoothed by 0.05 eV (middle), moved down by 0.04 eV to HSE06's gap. Yellow marks the visible range. The square is the colour of daylight after 10 µm of the crystal, with no loss to reflection.

Daylight that has passed 10 µm of the crystal has the CIELAB coordinates L* 100, a* 0, b* 0, which is colourless. With no shift it has L* 100, a* 0, b* 0, which is colourless. Daylight and the eye are the CIE's standards, D65 and the observer of 1931. Excitons, which are left out, absorb below the gap, and so could colour it.

These are the most prominent peaks of the mean ε₂ between bands below 14 eV, after smoothing by 0.1 eV. The shares are those of the transitions within 0.25 eV of each, by the shells on which they start and end.

| Energy (eV) | ε₂ | Largest shares |
| --- | --- | --- |
| 5.52 | 0.59 | F p → La f 31%, Ge s → La f 30% and Ge p → La f 11% |
| 6.84 | 1.00 | F p → Ge p 13%, Ge s → Ge p 11% and F p → F p 9% |
| 8.40 | 1.30 | F p → La f 43%, F p → Ge s 12% and F p → F p 11% |
| 11.96 | 3.02 | F p → Yb d 24%, F p → La d 18% and F p → F p 13% |

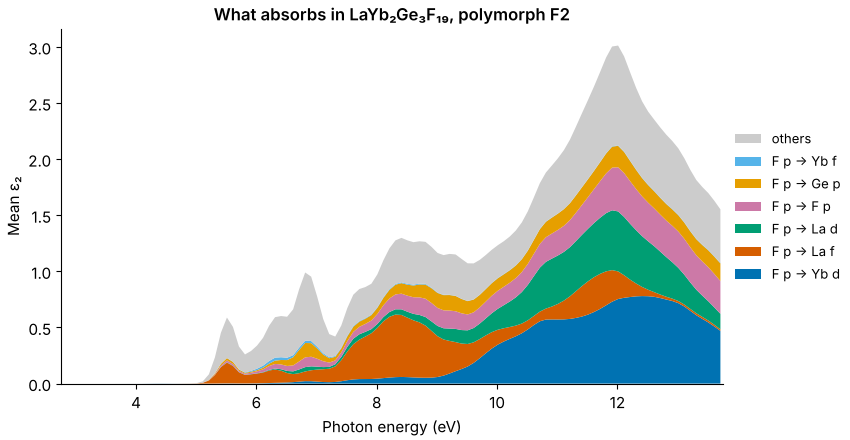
The mean ε₂, moved down by 0.04 eV to HSE06's gap, smoothed by 0.1 eV and split by the shells on which its transitions start and end. The shares are those at the coarser mesh's points, by the states' weights in the atoms' spheres.

#### Energy loss and films

A fast electron loses energy in proportion to −Im(1/ε), which peaks at a plasmon, where ε₁ passes through zero. A peak at which ε₁ stays far from zero comes from transitions between bands, and the main plasmon can lie above the range shown. Local fields, which are left out, move such peaks, and transitions above 30 eV count here only by their static part. The curve is highest near the end of its range, and isn't reliable there, since local fields can damp such a rise strongly and the calculated bands are running out.

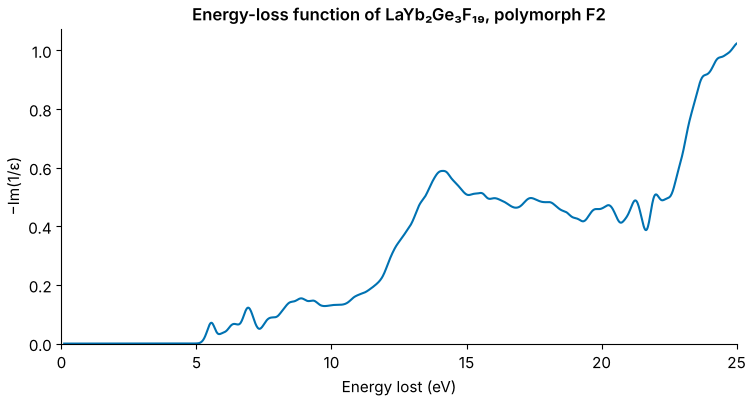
The loss function of the mean permittivity, as fast electrons would see it at small angles, moved down by 0.04 eV to HSE06's gap, smoothed by 0.1 eV.

| Peak (eV) | −Im(1/ε) | ε₁ there | ε₂ there |
| --- | --- | --- | --- |
| 14.12 | 0.59 | 0.74 | 1.29 |

A free-standing film of thickness d passes the share |(1 − r²) e^(iδ) / (1 − r² e^(2iδ))|² of the light, with r = (√ε − 1)/(√ε + 1) and δ = 2π √ε d/λ. The table gives it in %, for the mean permittivity.

| Wavelength (nm) | 50 nm | 200 nm | 1000 nm |
| --- | --- | --- | --- |
| 193 | 52.6 | 8.5 | 0.0 |
| 248 | 82.4 | 83.9 | 75.6 |
| 355 | 82.4 | 91.4 | 96.4 |
| 405 | 84.4 | 82.8 | 88.1 |
| 486 | 87.4 | 89.5 | 85.4 |
| 589 | 90.4 | 99.6 | 92.1 |
| 656 | 91.9 | 99.2 | 87.9 |
| 1064 | 96.5 | 84.7 | 97.2 |
| 1550 | 98.3 | 85.5 | 99.8 |
| 2500 | 99.3 | 91.7 | 92.9 |

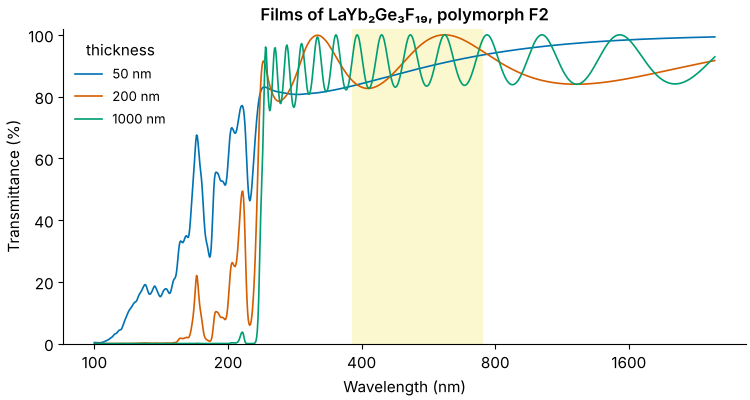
The transmittance of free-standing films of fine grains, with their interference fringes, moved down by 0.04 eV to HSE06's gap. Yellow marks the visible range.

#### Refractive index

Under the gap the principal indices are the roots of the tensor's eigenvalues, and the birefringence is the greatest less the least. The lattice's part, which lowers the index in the infrared, is left out.

| Wavelength (nm) | Least | Middle | Greatest | Mean | Birefringence |
| --- | --- | --- | --- | --- | --- |
| 355 | 1.556 | 1.572 | 1.593 | 1.574 | 0.037 |
| 405 | 1.545 | 1.559 | 1.576 | 1.560 | 0.032 |
| 486 | 1.535 | 1.547 | 1.562 | 1.548 | 0.028 |
| 589 | 1.528 | 1.539 | 1.553 | 1.540 | 0.025 |
| 656 | 1.525 | 1.536 | 1.549 | 1.537 | 0.025 |
| 1064 | 1.518 | 1.528 | 1.541 | 1.529 | 0.023 |
| 1550 | 1.516 | 1.525 | 1.538 | 1.526 | 0.022 |
| 2500 | 1.515 | 1.524 | 1.536 | 1.525 | 0.022 |
| 5000 | 1.514 | 1.523 | 1.536 | 1.524 | 0.022 |

The Abbe number is (n₅₈₉ − 1)/(n₄₈₆ − n₆₅₆) = 0.5399/0.01134 = 48. Infrared phonons and excitons, which are missing, would both lower it.

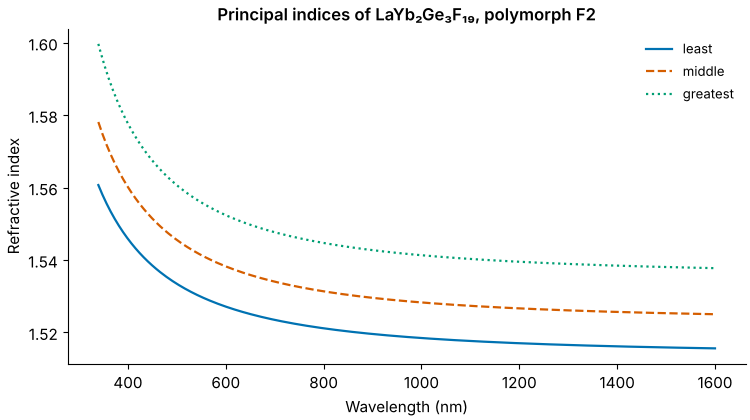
The three principal refractive indices where the crystal doesn't absorb by direct transitions, moved down by 0.04 eV to HSE06's gap. The lattice's part is left out.

Up to 2.81 eV the mean permittivity fits Sellmeier's form n² = 1.6497 + 0.6733 λ²/(λ² − 0.02324), with λ in µm, and misses by 1.4e-05 as a root mean square. From it come the group index, n − λ dn/dλ, and the dispersion of the group velocity, λ³/(2πc²) d²n/dλ². The lattice's part, which turns the dispersion negative in the infrared, is left out.

| Wavelength (nm) | Index | Group index | Dispersion (fs²/mm) |
| --- | --- | --- | --- |
| 486 | 1.548 | 1.601 | 154 |
| 589 | 1.540 | 1.574 | 115 |
| 656 | 1.537 | 1.563 | 99 |
| 1064 | 1.529 | 1.538 | 55 |
| 1550 | 1.526 | 1.531 | 36 |
| 2500 | 1.525 | 1.527 | 22 |

#### As a solar absorber

A film of thickness d with a mirror behind it absorbs the share 1 − exp(−2αd) of each energy in the standard spectrum AM1.5G (ASTM G173, 1000 W/m²), which gives its short-circuit current J. Its dark current is taken as the emission of a perfect absorber with its gap of 3.7517 eV, without spin–orbit coupling, at 300 K: J₀ = 2πq (kT)³ (x² + 2x + 2) exp(−x)/(h³c²) = 5.51e-57 mA/cm², with q the electron's charge and x the gap over kT. So a weak edge lowers the current, and isn't allowed to raise the open-circuit voltage, V = kT ln(J/J₀ + 1)/q. The efficiency is the greatest power on the diode's curve, J × V × the fill factor, over the sunlight's. All the sunlight above the gap would give 0.1 mA/cm² and 0.4%, which is Shockley and Queisser's limit. Defects, reflection and transport are left out.

| Thickness (nm) | J (mA/cm²) | Share of the light above the gap (%) | V (V) | Fill factor | Efficiency (%) |
| --- | --- | --- | --- | --- | --- |
| 50 | 0.00 | 0 | 3.101 | 0.952 | 0.0 |
| 100 | 0.00 | 0 | 3.119 | 0.952 | 0.0 |
| 200 | 0.00 | 0 | 3.137 | 0.953 | 0.0 |
| 500 | 0.00 | 1 | 3.160 | 0.953 | 0.0 |
| 1000 | 0.00 | 1 | 3.178 | 0.953 | 0.0 |
| 2000 | 0.00 | 2 | 3.196 | 0.953 | 0.0 |
| 5000 | 0.01 | 5 | 3.219 | 0.954 | 0.0 |

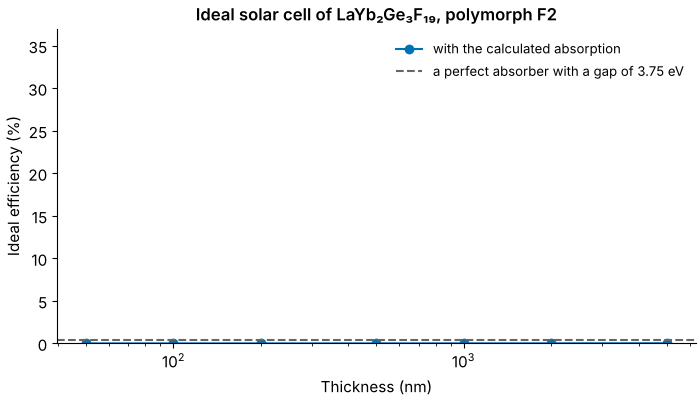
An ideal solar cell's efficiency against the film's thickness, with two passes of the light and a perfect absorber's dark current.

#### Error bars

Each value was found again from the coarser mesh's spectrum, and with the gap raised by its own error bar. Its error bar is the root of the sum of the two changes' squares. That covers the sampling of the Brillouin zone alone. The last column has each value with r²SCAN+rVV10+U's own gap. Neither covers excitons, local fields or the lattice's motion.

|  | Finer mesh | Coarser mesh | Gap raised by its error bar | ± | Shifted by 0.98 eV | With no shift |
| --- | --- | --- | --- | --- | --- | --- |
| Mean electronic permittivity after the shift | 2.323 | 2.345 | 2.321 | 0.022 | 2.226 | 2.319 |
| Least principal permittivity | 2.292 | 2.302 | 2.290 | 0.010 | 2.200 | 2.288 |
| Greatest principal permittivity | 2.358 | 2.409 | 2.356 | 0.051 | 2.256 | 2.353 |
| Mean index at 589 nm | 1.5399 | 1.5482 | 1.5391 | 0.0084 | 1.5035 | 1.5383 |
| Birefringence at 589 nm without local fields | 0.0254 | 0.0415 | 0.0253 | 0.0161 | 0.0207 | 0.0252 |
| Abbe number | 47.6 | 44.8 | 47.8 | 2.8 | 62.3 | 48.1 |
| Energy at which absorption first reaches 1 per µm (eV) | 5.251 | 5.227 | 5.269 | 0.030 | 6.262 | 5.290 |
| Absorption 0.5 eV above the least direct gap (1/µm) | 0.03 | 0.04 | 0.03 | 0.01 | 0.04 | 0.03 |
| Absorption 1 eV above the least direct gap (1/µm) | 0.02 | 0.00 | 0.02 | 0.02 | 0.03 | 0.02 |
| Ideal solar efficiency of a 500 nm film (%) | 0.00 | 0.00 | 0.00 | 0.00 | 0.00 | 0.00 |
| Ideal solar efficiency of a 2 µm film (%) | 0.01 | 0.01 | 0.01 | 0.00 | 0.00 | 0.01 |
| Solar limit of a perfect absorber with the same gap (%) | 0.40 | 0.40 | 0.34 | 0.05 | 0.00 | 0.29 |
| Reflectance at 589 nm (%) | 4.52 | 4.63 | 4.51 | 0.11 | 4.04 | 4.50 |

The error bar of HSE06's gaps is the 0.0182 eV between its two meshes, and covers the mesh alone.

#### Limits

The filling of the f shell comes from one start, and other fillings weren't searched here.

The shift rests on HSE06. Another hybrid can give another gap, which the error bars don't cover.

Local fields differ between the axes, so they can change the birefringence by far more than its error bar here. A self-consistent response to a field includes them, and this spectrum doesn't.

Gaussians at a few k-points give the absorption just above the edge as separate bumps, and what they spill under the least direct gap is cut from ε₂ but kept in ε₁. So the onset and any thin film's efficiency are rough.

Transitions within an open shell (d–d or f–f), which are weak but can set a crystal's colour, aren't described by independent electrons. Nor are the multiplets and the pull of a hole left in such a shell, so an edge that starts on one is rough.

HSE06's gap may not have fully settled, since a run with more cycles gives a slightly different one. The error bars don't cover that.



Further known sources of error: the limited number of empty bands; the electrons' incomplete convergence.

## The gap against temperature of LaYb2Ge3F19 in polymorph F2

Structure: F2-1 (P1), 50 atoms; these results are for that ordering alone
Spins: parallel (Yb↑, Yb↑, Yb↑, Yb↑), held fully ordered at every temperature; U − J: Yb 6.9 eV, from the calculation of the Hubbard U

Atoms move even at 0 K, and that moves the band edges. The shift is found here by freezing the motion. In a supercell every phonon is given its root mean square amplitude at a temperature, with a random sign, and DFT gives the levels of that one arrangement. Each pattern of signs is calculated forward and reversed, which cancels every term that is odd in the displacements, and several patterns show how much is left of the cross terms between modes. The same signs serve at every temperature. Freezing the atoms is sound between levels that lie far more than a phonon's energy apart, and is rough for closer ones.

The levels are from VASP with r²SCAN+rVV10+U at a cutoff of 500 eV. The density is summed at the one wave vector (¼, ¼, ¼) of the supercell, which can split degenerate levels a little, and the wave vectors of the band edges are added with no weight. The weighted point alone sets the Fermi level, so the occupations that VASP prints at the others mean nothing, and the edges are found by counting bands. Only differences from the same supercell at rest are used. A single edge's shift is measured from the cell's mean electrostatic potential, and only the gap's is free of that reference.

### The magnetic state

The crystal's own cell was first run in r²SCAN+rVV10+U with its moment free, at 600 eV and on a 3×3×2 mesh. VASP's last line, and its levels at the edges, were:

```
   1 F= -.55319210E+03 E0= -.55319210E+03  d E =-.337877E-42  mag=     4.0000
 spin component 2
 k-point     7 :       0.3333    0.0000    0.5000
  band No.  band energies     occupation
    231      -0.1235      1.00000
    232       0.5096      1.00000
    233       4.3057      0.00000
    234       4.6609      0.00000
 spin component 2
 k-point    10 :      -0.3333    0.3333    0.5000
  band No.  band energies     occupation
    231      -0.0387      1.00000
    232       0.3826      1.00000
    233       4.3054      0.00000
    234       4.6594      0.00000
```

The moments within the atoms' spheres, in μB, are +0.99 on Yb, +0.99 on Yb, +0.99 on Yb and +0.99 on Yb, and the gap is 3.796 eV. Every supercell is held at this cell's net moment, 4 μB for each cell in it, and takes these edges' wave vectors. The supercells' energies can't be compared with this one, as their cutoff and wave vectors differ.

### The supercells and their phonons

A displaced supercell samples only the phonons whose waves fit it, so it should be wide in every direction. Among the multiples of the cell of its size, the roundest was taken. There is no smaller one to check it against. One of 100 atoms was tried first, and its electrons didn't settle in the time given.

| Supercell | Atoms | Rows, in the cell's vectors | Lengths (Å) | Volume (Å³) |
| --- | --- | --- | --- | --- |
| Main | 50 | 1 0 0; 0 1 0; 0 0 1 | 7.85, 7.90, 11.62 | 675 |

The phonons come from PET-MAD, a potential learned from r²SCAN, which is the one meant here unless another is named, by displacements of 0.02 Å at DFT's lattice. Relaxed in it, the atoms moved by up to 1.48 Å, to another structure, so its curvatures were taken at DFT's own positions, where its forces reach 1.18 eV/Å. The main supercell has 147 modes besides the translations, of which 1 lie under 0.25 THz or are imaginary and are given no amplitude. Their frequencies in THz are:

```
0.22i 0.36 0.82 1.10 1.35 1.43 1.58 1.72 1.84 1.93 2.11 2.21 2.31 2.37 2.43 2.69
2.74 2.76 2.85 2.90 2.94 3.12 3.13 3.19 3.32 3.44 3.50 3.62 3.74 3.83 3.88 3.95
4.00 4.09 4.19 4.23 4.30 4.33 4.41 4.51 4.61 4.72 4.73 4.80 4.87 4.91 4.97 4.98
5.02 5.04 5.28 5.39 5.43 5.53 5.59 5.72 6.01 6.08 6.17 6.29 6.35 6.44 6.47 6.50
6.59 6.70 6.80 6.91 7.03 7.11 7.32 7.36 7.44 7.63 7.64 7.76 8.24 8.27 8.59 8.62
8.68 8.96 9.03 9.12 9.22 9.29 9.31 9.44 9.45 9.48 9.52 9.63 9.67 9.77 9.82 9.90
10.05 10.10 10.12 10.25 10.36 10.42 10.47 10.61 10.69 10.78 10.94 11.21 11.33 11.68 11.76 12.23
12.90 13.10 13.19 13.28 13.54 13.80 13.93 14.23 14.25 14.32 14.60 14.61 14.75 14.79 15.31 15.62
15.93 15.97 16.16 16.88 16.95 17.21 17.44 17.49 17.76 18.02 18.06 18.33 18.47 18.80 18.86 19.04
19.13 19.42 19.59
```

A mode of angular frequency ω has the mean square amplitude σ² = (ħ/2ω) coth(ħω/2kT), in coordinates weighted by the square root of the mass. Summed over the modes, that gives each element's root mean square displacement along one axis, in pm:

| T (K) | F | Ge | La | Yb |
| --- | --- | --- | --- | --- |
| 0 | 6.8 | 4.1 | 3.4 | 3.1 |
| 75 | 9.3 | 6.9 | 5.4 | 5.0 |
| 150 | 12.1 | 9.4 | 7.3 | 6.9 |
| 300 | 16.6 | 13.1 | 10.1 | 9.6 |
| 600 | 23.3 | 18.5 | 14.3 | 13.5 |

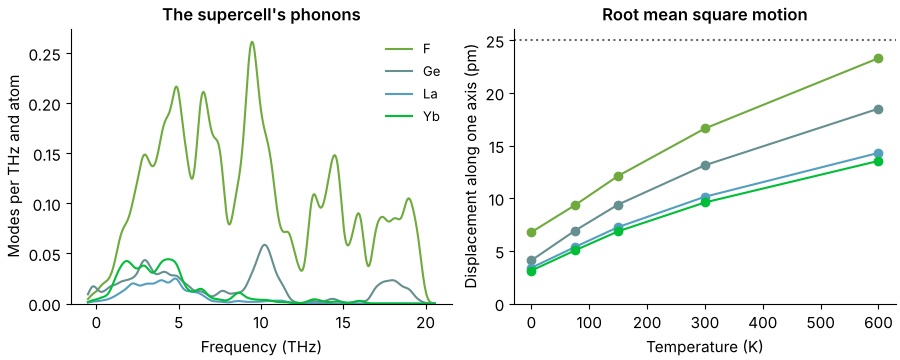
The phonons from which the supercell of 50 atoms is displaced, divided among the elements by their shares of each mode's kinetic energy (left), and each element's harmonic motion (right). Temperatures at which any element passes the dotted line aren't used.

Harmonic motion is taken as a guide only up to 25 pm, and the supercells are displaced as at 0, 300 and 600 K.

### The main supercell, of 50 atoms

At rest its 468 electrons fill 236 and 232 bands in the two spins. VASP's settings, its cycles and its levels round the gap were:

```
ENCUT = 500
EDIFF = 1.4999999999999999e-05
NBANDS = 293
ISMEAR = 0
SIGMA = 0.02
ISPIN = 2
NUPDOWN = 4
LDAU = True
LDAUL = -1 -1 -1 3
LDAUU = 0.0 0.0 0.0 6.9
METAGGA = R2SCAN
LUSE_VDW = True
BPARAM = 11.95
CPARAM = 0.0093
ISYM = -1
```

```
       N       E                     dE             d eps       ncg     rms          rms(c)
DAV:   1    -0.553264784358E+03   -0.55326E+03   -0.42075E-04  5480   0.100E-01    0.159E-01
DAV:   2    -0.553264790414E+03   -0.60561E-05   -0.37088E-05  3310   0.288E-02    0.154E-01
DAV:   3    -0.553264791035E+03   -0.62014E-06   -0.60570E-06  2710   0.246E-02    0.135E-01
DAV:   4    -0.553264791895E+03   -0.86047E-06   -0.29349E-06  2510   0.678E-02    0.493E-02
DAV:   5    -0.553264791967E+03   -0.71828E-07   -0.32764E-06  2330   0.195E-02    0.453E-02
DAV:   6    -0.553264792198E+03   -0.23111E-06   -0.20992E-06  2220   0.254E-02    0.262E-02
DAV:   7    -0.553264792688E+03   -0.48999E-06   -0.14628E-06  2210   0.169E-02    0.838E-03
DAV:   8    -0.553264792860E+03   -0.17225E-06   -0.18735E-06  2220   0.137E-02    0.124E-02
DAV:   9    -0.553264792753E+03    0.10738E-06   -0.14702E-06  2220   0.126E-02    0.132E-02
DAV:  10    -0.553264792785E+03   -0.31709E-07   -0.11334E-06  2160   0.119E-02    0.145E-02
DAV:  11    -0.553264792842E+03   -0.57436E-07   -0.98983E-07  2160   0.103E-02    0.160E-02
DAV:  12    -0.553264792912E+03   -0.69820E-07   -0.87816E-07  2160   0.107E-02
   1 F= -.55326479E+03 E0= -.55326479E+03  d E =-.517798E-17  mag=     4.0000
```

```
 spin component 2
 k-point     2 :       0.3333    0.0000   -0.5000
  band No.  band energies     occupation
    227      -1.3168      1.00000
    228      -1.2261      1.00000
    229      -1.1535      1.00000
    230      -1.0518      1.00000
    231      -0.1216      1.00000
    232       0.5116      0.99230
    233       4.3138      0.00000
    234       4.6694      0.00000
    235       4.8295      0.00000
    236       4.9416      0.00000
    237       5.8558      0.00000
    238       5.9170      0.00000
```

In the supercell's zone the valence edge lies at (0.333, 0, −0.5) in spin 2 (the other spin's is within 10 meV), and the conduction edge at (0.333, 0, −0.5) in spin 2. The gap at rest is 4.3138 − 0.5116 = 3.8022 eV, the energy is −553.2648 eV, and the root mean square force 0.037 eV/Å.

Vibrations mix levels that are closer than a phonon's energy, which here reaches 81 meV. So each edge is followed as the mean of a group of levels, cut off at the widest spacing that starts within 81 meV of the edge and ends beyond 35 meV. That is one level for the valence edge, at 0.5116 eV, and one level for the conduction edge, at 4.3138 eV. Their separation at rest is 3.8022 eV, and its change is taken as the gap's shift.

#### Main supercell at 0 K

Pattern 1, forward: 12 cycles, energy −551.9688 eV, root mean square force 0.532 eV/Å.

```
 spin component 2
 k-point     2 :       0.3333    0.0000   -0.5000
  band No.  band energies     occupation
    227      -1.2572      1.00000
    228      -1.1434      1.00000
    229      -1.1400      1.00000
    230      -0.9164      1.00000
    231      -0.2548      1.00000
    232       0.4073      1.00000
    233       4.4787      0.00000
    234       4.7369      0.00000
    235       4.7610      0.00000
    236       4.8170      0.00000
    237       5.5124      0.00000
    238       5.7999      0.00000
```

Pattern 1, reversed: 12 cycles, energy −551.8821 eV, root mean square force 0.648 eV/Å.

```
 spin component 2
 k-point     2 :       0.3333    0.0000   -0.5000
  band No.  band energies     occupation
    227      -1.1997      1.00000
    228      -1.1541      1.00000
    229      -1.1005      1.00000
    230      -0.9537      1.00000
    231       0.0611      1.00000
    232       0.6629      0.99996
    233       4.1688      0.00000
    234       4.5571      0.00000
    235       4.9425      0.00000
    236       5.0933      0.00000
    237       5.7407      0.00000
    238       5.7956      0.00000
```

Pattern 2, forward: 12 cycles, energy −551.8624 eV, root mean square force 0.594 eV/Å.

```
 spin component 2
 k-point     2 :       0.3333    0.0000   -0.5000
  band No.  band energies     occupation
    227      -1.2435      1.00000
    228      -1.1537      1.00000
    229      -1.0160      1.00000
    230      -0.9456      1.00000
    231      -0.1726      1.00000
    232       0.6547      0.99999
    233       4.1408      0.00000
    234       4.5819      0.00000
    235       4.6804      0.00000
    236       4.9403      0.00000
    237       5.7184      0.00000
    238       5.8530      0.00000
```

Pattern 2, reversed: 12 cycles, energy −551.8863 eV, root mean square force 0.617 eV/Å.

```
 spin component 2
 k-point     2 :       0.3333    0.0000   -0.5000
  band No.  band energies     occupation
    227      -1.2205      1.00000
    228      -1.1422      1.00000
    229      -1.1197      1.00000
    230      -1.0411      1.00000
    231      -0.3910      1.00000
    232       0.8044      1.00000
    233       4.4879      0.00000
    234       4.8032      0.00000
    235       4.9304      0.00000
    236       4.9506      0.00000
    237       5.7221      0.00000
    238       5.8568      0.00000
```

Pattern 3, forward: 12 cycles, energy −551.8719 eV, root mean square force 0.602 eV/Å.

```
 spin component 2
 k-point     2 :       0.3333    0.0000   -0.5000
  band No.  band energies     occupation
    227      -1.3452      1.00000
    228      -1.2620      1.00000
    229      -1.0709      1.00000
    230      -0.9620      1.00000
    231      -0.0308      1.00000
    232       0.6794      1.00000
    233       4.4431      0.00000
    234       4.5536      0.00000
    235       4.8732      0.00000
    236       4.9189      0.00000
    237       5.7751      0.00000
    238       5.8850      0.00000
```

Pattern 3, reversed: 12 cycles, energy −551.8515 eV, root mean square force 0.568 eV/Å.

```
 spin component 2
 k-point     2 :       0.3333    0.0000   -0.5000
  band No.  band energies     occupation
    227      -1.1412      1.00000
    228      -1.0999      1.00000
    229      -1.0077      1.00000
    230      -0.9154      1.00000
    231      -0.2911      1.00000
    232       0.6405      1.00000
    233       4.0590      0.00000
    234       4.4332      0.00000
    235       4.7836      0.00000
    236       5.4522      0.00000
    237       5.6051      0.00000
    238       5.7471      0.00000
```

| Pattern | Separation, forward (eV) | Reversed (eV) | Their mean (eV) | Less that at rest (meV) | Valence edge's shift (meV) | Conduction edge's shift (meV) |
| --- | --- | --- | --- | --- | --- | --- |
| 1 | 4.0714 | 3.5059 | 3.7886 | −13.5 | +23.5 | +10.0 |
| 2 | 3.4861 | 3.6835 | 3.5848 | −217.4 | +217.9 | +0.5 |
| 3 | 3.7637 | 3.4185 | 3.5911 | −211.1 | +148.3 | −62.7 |

The mean shift of the gap is −147.3 meV, with a standard error of 66.9 meV over the 3 patterns.

#### Main supercell at 300 K

Pattern 1, forward: 185 cycles, energy −550.4092 eV, root mean square force 0.644 eV/Å.

```
 spin component 2
 k-point     2 :       0.3333    0.0000   -0.5000
  band No.  band energies     occupation
    227      -1.1439      1.00000
    228      -1.0526      1.00000
    229      -0.9225      1.00000
    230      -0.6917      1.00000
    231      -0.6665      1.00000
    232       0.6066      1.00000
    233       4.3289      0.00000
    234       4.6104      0.00000
    235       4.6454      0.00000
    236       4.6684      0.00000
    237       5.1834      0.00000
    238       5.5137      0.00000
```

Pattern 1, reversed: 12 cycles, energy −550.3844 eV, root mean square force 0.805 eV/Å.

```
 spin component 2
 k-point     2 :       0.3333    0.0000   -0.5000
  band No.  band energies     occupation
    227      -1.1049      1.00000
    228      -0.9554      1.00000
    229      -0.9221      1.00000
    230      -0.9052      1.00000
    231       0.4391      1.00000
    232       1.0810      1.00000
    233       4.1974      0.00000
    234       4.2061      0.00000
    235       4.9570      0.00000
    236       5.1061      0.00000
    237       5.6200      0.00000
    238       5.6468      0.00000
```

Pattern 2, forward: 12 cycles, energy −550.4577 eV, root mean square force 0.685 eV/Å.

```
 spin component 2
 k-point     2 :       0.3333    0.0000   -0.5000
  band No.  band energies     occupation
    227      -1.1542      1.00000
    228      -1.0224      1.00000
    229      -0.9338      1.00000
    230      -0.7878      1.00000
    231      -0.0992      1.00000
    232       0.7022      1.00000
    233       4.0823      0.00000
    234       4.4305      0.00000
    235       4.5513      0.00000
    236       4.8666      0.00000
    237       5.4255      0.00000
    238       5.8232      0.00000
```

Pattern 2, reversed: 12 cycles, energy −550.6123 eV, root mean square force 0.690 eV/Å.

```
 spin component 2
 k-point     2 :       0.3333    0.0000   -0.5000
  band No.  band energies     occupation
    227      -1.0780      1.00000
    228      -1.0661      1.00000
    229      -0.9433      1.00000
    230      -0.9303      1.00000
    231      -0.3324      1.00000
    232       0.7777      1.00000
    233       4.4506      0.00000
    234       4.7838      0.00000
    235       4.8510      0.00000
    236       4.9178      0.00000
    237       5.5537      0.00000
    238       5.7321      0.00000
```

Pattern 3, forward: 12 cycles, energy −550.4755 eV, root mean square force 0.675 eV/Å.

```
 spin component 2
 k-point     2 :       0.3333    0.0000   -0.5000
  band No.  band energies     occupation
    227      -1.2186      1.00000
    228      -1.0961      1.00000
    229      -1.0082      1.00000
    230      -0.8026      1.00000
    231       0.0310      1.00000
    232       0.7864      0.53371
    233       4.3878      0.00000
    234       4.4797      0.00000
    235       4.7055      0.00000
    236       4.7746      0.00000
    237       5.5890      0.00000
    238       5.7116      0.00000
```

Pattern 3, reversed: 12 cycles, energy −550.2818 eV, root mean square force 0.672 eV/Å.

```
 spin component 2
 k-point     2 :       0.3333    0.0000   -0.5000
  band No.  band energies     occupation
    227      -1.0213      1.00000
    228      -1.0003      1.00000
    229      -0.8558      1.00000
    230      -0.7352      1.00000
    231       0.0530      1.00000
    232       0.7168      1.00000
    233       4.0552      0.00000
    234       4.2938      0.00000
    235       4.6310      0.00000
    236       5.4530      0.00000
    237       5.5528      0.00000
    238       5.7140      0.00000
```

| Pattern | Separation, forward (eV) | Reversed (eV) | Their mean (eV) | Less that at rest (meV) | Valence edge's shift (meV) | Conduction edge's shift (meV) |
| --- | --- | --- | --- | --- | --- | --- |
| 1 | 3.7223 | 3.1164 | 3.4193 | −382.8 | +332.2 | −50.7 |
| 2 | 3.3801 | 3.6729 | 3.5265 | −275.7 | +228.3 | −47.3 |
| 3 | 3.6014 | 3.3384 | 3.4699 | −332.3 | +240.0 | −92.3 |

The mean shift of the gap is −330.3 meV, with a standard error of 30.9 meV over the 3 patterns.

#### Main supercell at 600 K

Pattern 2, forward: 12 cycles, energy −547.8437 eV, root mean square force 0.913 eV/Å.

```
 spin component 2
 k-point     2 :       0.3333    0.0000   -0.5000
  band No.  band energies     occupation
    227      -0.8933      1.00000
    228      -0.8341      1.00000
    229      -0.6225      1.00000
    230      -0.4163      1.00000
    231      -0.0316      1.00000
    232       0.9019      0.99992
    233       4.0158      0.00000
    234       4.2894      0.00000
    235       4.3972      0.00000
    236       4.8445      0.00000
    237       5.0338      0.00000
    238       5.7110      0.00000
```

Pattern 2, reversed: 12 cycles, energy −548.2987 eV, root mean square force 0.882 eV/Å.

```
 spin component 2
 k-point     2 :       0.3333    0.0000   -0.5000
  band No.  band energies     occupation
    227      -0.8751      1.00000
    228      -0.8285      1.00000
    229      -0.8127      1.00000
    230      -0.6182      1.00000
    231      -0.3157      1.00000
    232       0.9330      1.00000
    233       4.4268      0.00000
    234       4.6271      0.00000
    235       4.8413      0.00000
    236       4.9046      0.00000
    237       5.2966      0.00000
    238       5.4623      0.00000
```

Pattern 3, forward: 12 cycles, energy −547.9159 eV, root mean square force 0.889 eV/Å.

```
 spin component 2
 k-point     2 :       0.3333    0.0000   -0.5000
  band No.  band energies     occupation
    227      -0.9667      1.00000
    228      -0.9404      1.00000
    229      -0.8601      1.00000
    230      -0.5587      1.00000
    231       0.1528      1.00000
    232       0.9593      0.07766
    233       4.2798      0.00000
    234       4.4655      0.00000
    235       4.5594      0.00000
    236       4.6690      0.00000
    237       5.3209      0.00000
    238       5.4762      0.00000
```

Pattern 3, reversed: 184 cycles, energy −547.5263 eV, root mean square force 0.918 eV/Å.

```
 spin component 2
 k-point     2 :       0.3333    0.0000   -0.5000
  band No.  band energies     occupation
    227      -0.8062      1.00000
    228      -0.7815      1.00000
    229      -0.6672      1.00000
    230      -0.5033      1.00000
    231       0.3269      1.00000
    232       0.8937      1.00000
    233       3.9569      0.00000
    234       4.1202      0.00000
    235       4.4915      0.00000
    236       5.3166      0.00000
    237       5.5013      0.00000
    238       5.6312      0.00000
```

| Pattern | Separation, forward (eV) | Reversed (eV) | Their mean (eV) | Less that at rest (meV) | Valence edge's shift (meV) | Conduction edge's shift (meV) |
| --- | --- | --- | --- | --- | --- | --- |
| 2 | 3.1139 | 3.4938 | 3.3038 | −498.3 | +405.9 | −92.5 |
| 3 | 3.3205 | 3.0632 | 3.1919 | −610.3 | +414.9 | −195.5 |

The mean shift of the gap is −554.3 meV, with a standard error of 56.0 meV over the 2 patterns.

Pattern 1 at 600 K isn't used, since a run didn't finish.

### Wider groups of levels

Displacements also make the edge's levels repel those a little further out. That narrows the gap in the real crystal too, but a supercell holds only a few of those levels, and one that happens to lie close can push far too hard. In a flat band the outermost level is also just that of the site which the displacements favour most. The mean of a wider group, cut off at the widest spacing between 0.15 and 0.35 eV from the edge, has none of these effects among its own levels, real or not, though it keeps those with deeper ones, and may take in other bands that move differently. Its difference from the edge's own shift is counted as an error. In the main supercell the wide groups have 1 and 1 of the valence and conduction levels, whose means lie 3.8022 eV apart at rest.

| Supercell | T (K) | Pattern | Separation, forward (eV) | Reversed (eV) | Their mean less that at rest (meV) |
| --- | --- | --- | --- | --- | --- |
| Main | 0 | 1 | 4.0714 | 3.5059 | −13.5 |
| Main | 0 | 2 | 3.4861 | 3.6835 | −217.4 |
| Main | 0 | 3 | 3.7637 | 3.4185 | −211.1 |
| Main | 300 | 1 | 3.7223 | 3.1164 | −382.8 |
| Main | 300 | 2 | 3.3801 | 3.6729 | −275.7 |
| Main | 300 | 3 | 3.6014 | 3.3384 | −332.3 |
| Main | 600 | 2 | 3.1139 | 3.4938 | −498.3 |
| Main | 600 | 3 | 3.3205 | 3.0632 | −610.3 |

### The amplitudes against DFT's forces

The displaced supercells also test the amplitudes. DFT's forces F do the work W = −F·u against the displacements u, which for harmonic motion is twice the energy E above rest. So 2E − W/2 is the quadratic part of DFT's energy, which should equal the potential's harmonic energy, and W/2 − E is the quartic part.

| T (K) | Pattern | Potential's harmonic energy (eV) | E, mean of the pair (eV) | W, mean of the pair (eV) | Quadratic part (eV) | Quartic part (eV) |
| --- | --- | --- | --- | --- | --- | --- |
| 0 | 1 | 1.297 | 1.339 | 2.685 | 1.336 | 0.003 |
| 0 | 2 | 1.297 | 1.390 | 2.788 | 1.387 | 0.003 |
| 0 | 3 | 1.297 | 1.403 | 2.825 | 1.394 | 0.009 |
| 300 | 1 | 2.259 | 2.868 | 5.918 | 2.777 | 0.091 |
| 300 | 2 | 2.259 | 2.730 | 5.735 | 2.592 | 0.138 |
| 300 | 3 | 2.259 | 2.886 | 6.040 | 2.752 | 0.134 |
| 600 | 2 | 3.971 | 5.194 | 11.546 | 4.614 | 0.579 |
| 600 | 3 | 3.971 | 5.544 | 12.296 | 4.939 | 0.604 |

The mean work over twice the potential's mean harmonic energy is r = 1.066 at 0 K, r = 1.305 at 300 K and r = 1.501 at 600 K. A ratio above 1, from either part, means that DFT's own amplitudes would be smaller. Their squares, and with them the shift, go as 1/√r at 0 K and nearer to 1/r when warm.

### Polar waves longer than the supercell

A periodic supercell holds no wave longer than itself, and so misses the long-range field of those longitudinal optical phonons, which binds a free electron and a free hole. That part is added by Fröhlich's model, to lowest order, over a sphere of wave vectors with the volume of the supercell's zone. Its radius is q = (6π²/675)^(1/3) = 0.4443 Å⁻¹. A phonon of energy ħω and strength s moves an edge of mass m into the gap by s (e²k/π) [(n + 1) arctan(q/k) + (n/2) ln|(q − k)/(q + k)|], where k = √(2mω/ħ), n is its Bose occupation and e² = 14.400 eV Å. The second term, for absorption, works against the first, so this part need not grow on warming. Its singularity at q = k is rounded off over a tenth of k.

The phonons and strengths are the poles of the inverse of the direction-averaged permittivity, from this structure's Born charges, modes at Γ and electronic permittivity, ε∞ = 2.279. Those three are taken from the calculation of the permittivity and Born charges, by perturbation theory and finite displacements. The strengths add up to 0.3072, which is 1/ε∞ less the inverse of the static permittivity. The bands' curvatures are second differences of VASP's r²SCAN levels in the relaxed structure, at each edge and 0.05 Å⁻¹ to either side of it:

| Inverse mass (1/mₑ) | Along x | Along y | Along z |
| --- | --- | --- | --- |
| Holes | 0.136 | 0.514 | 0.000 |
| Electrons | 0.000 | 0.000 | 0.000 |

The masses are the inverses of these, and are capped at 50 electron masses. An inverse mass under 0.1 means that the level moves by under 1 meV over that step, or the wrong way, so it shows little more than that the band is flat there. The formula is averaged over 400 directions d, along each of which the inverse mass is the sum of d²/m over x, y and z. Those masses are from a run without a U that started from parallel spins, and the permittivity has its own calculation's spin order and U, so they need not be of the supercell's electronic state.

| Phonon (meV) | Strength s | Hole at 0 K (meV) | Electron at 0 K (meV) | Hole at 300 K (meV) | Electron at 300 K (meV) | Hole at 600 K (meV) | Electron at 600 K (meV) |
| --- | --- | --- | --- | --- | --- | --- | --- |
| 4.57 | 0.0013 | 0.7 | 1.5 | 3.6 | 4.9 | 6.8 | 8.5 |
| 5.33 | 0.0010 | 0.6 | 1.2 | 2.6 | 3.1 | 4.8 | 5.1 |
| 5.55 | 0.0007 | 0.4 | 0.8 | 1.7 | 1.9 | 3.1 | 3.2 |
| 6.46 | 0.0004 | 0.3 | 0.5 | 1.0 | 1.0 | 1.8 | 1.4 |
| 7.18 | 0.0001 | 0.1 | 0.1 | 0.2 | 0.2 | 0.4 | 0.3 |
| 7.34 | 0.0006 | 0.4 | 0.8 | 1.3 | 1.1 | 2.4 | 1.4 |
| 7.77 | 0.0007 | 0.5 | 1.0 | 1.5 | 1.2 | 2.8 | 1.4 |
| 8.17 | 0.0002 | 0.1 | 0.2 | 0.3 | 0.2 | 0.6 | 0.2 |
| 8.93 | 0.0003 | 0.2 | 0.4 | 0.6 | 0.3 | 1.0 | 0.2 |
| 8.99 | 0.0006 | 0.4 | 0.9 | 1.2 | 0.7 | 2.2 | 0.4 |
| 9.45 | 0.0006 | 0.4 | 0.8 | 1.1 | 0.5 | 1.9 | 0.2 |
| 9.98 | 0.0003 | 0.2 | 0.4 | 0.5 | 0.2 | 0.8 | 0.0 |
| 10.51 | 0.0006 | 0.5 | 1.0 | 1.1 | 0.4 | 2.0 | −0.4 |
| 11.26 | 0.0006 | 0.5 | 1.0 | 1.1 | 0.2 | 1.8 | −0.7 |
| 11.80 | 0.0003 | 0.2 | 0.4 | 0.4 | 0.0 | 0.7 | −0.4 |
| 12.15 | 0.0003 | 0.2 | 0.5 | 0.5 | 0.0 | 0.8 | −0.5 |
| 12.54 | 0.0009 | 0.7 | 1.3 | 1.4 | 0.0 | 2.4 | −1.8 |
| 12.75 | 0.0003 | 0.2 | 0.4 | 0.4 | 0.0 | 0.7 | −0.6 |
| 13.12 | 0.0014 | 1.2 | 2.3 | 2.3 | −0.2 | 3.8 | −3.4 |
| 13.44 | 0.0009 | 0.8 | 1.5 | 1.5 | −0.2 | 2.4 | −2.4 |
| 13.86 | 0.0010 | 0.8 | 1.6 | 1.6 | −0.2 | 2.5 | −2.6 |
| 14.08 | 0.0007 | 0.6 | 1.2 | 1.2 | −0.2 | 1.9 | −2.0 |
| 14.53 | 0.0002 | 0.1 | 0.2 | 0.2 | 0.0 | 0.4 | −0.4 |
| 14.63 | 0.0001 | 0.1 | 0.2 | 0.2 | 0.0 | 0.3 | −0.3 |
| 14.73 | 0.0010 | 0.8 | 1.6 | 1.5 | −0.3 | 2.4 | −2.7 |
| 15.31 | 0.0023 | 2.0 | 3.8 | 3.5 | −0.5 | 5.5 | −6.2 |
| 15.49 | 0.0012 | 1.1 | 2.0 | 1.9 | −0.2 | 2.9 | −3.2 |
| 16.13 | 0.0004 | 0.3 | 0.6 | 0.5 | 0.0 | 0.8 | −0.9 |
| 16.50 | 0.0003 | 0.3 | 0.5 | 0.4 | 0.0 | 0.6 | −0.6 |
| 17.02 | 0.0002 | 0.2 | 0.3 | 0.3 | 0.0 | 0.4 | −0.4 |
| 17.15 | 0.0002 | 0.2 | 0.4 | 0.3 | 0.0 | 0.5 | −0.4 |
| 17.48 | 0.0005 | 0.4 | 0.8 | 0.7 | 0.1 | 1.1 | −0.9 |
| 18.29 | 0.0016 | 1.5 | 2.6 | 2.2 | 0.6 | 3.3 | −2.3 |
| 18.62 | 0.0002 | 0.2 | 0.3 | 0.3 | 0.1 | 0.4 | −0.3 |
| 18.90 | 0.0026 | 2.4 | 4.3 | 3.6 | 1.3 | 5.3 | −3.0 |
| 19.18 | 0.0003 | 0.3 | 0.5 | 0.4 | 0.2 | 0.6 | −0.3 |
| 19.83 | 0.0010 | 0.9 | 1.6 | 1.3 | 0.6 | 1.9 | −0.8 |
| 20.16 | 0.0002 | 0.2 | 0.3 | 0.2 | 0.1 | 0.3 | −0.1 |
| 20.42 | 0.0002 | 0.2 | 0.3 | 0.2 | 0.1 | 0.3 | −0.1 |
| 20.56 | 0.0005 | 0.5 | 0.9 | 0.7 | 0.4 | 1.0 | −0.3 |
| 20.80 | 0.0010 | 1.0 | 1.7 | 1.4 | 0.8 | 1.9 | −0.5 |
| 21.18 | 0.0006 | 0.6 | 1.1 | 0.8 | 0.5 | 1.2 | −0.3 |
| 21.58 | 0.0026 | 2.5 | 4.4 | 3.5 | 2.3 | 4.9 | −0.9 |
| 21.95 | 0.0014 | 1.4 | 2.3 | 1.8 | 1.3 | 2.6 | −0.3 |
| 22.28 | 0.0053 | 5.2 | 9.0 | 7.0 | 5.1 | 9.8 | −0.9 |
| 22.94 | 0.0013 | 1.3 | 2.2 | 1.7 | 1.3 | 2.3 | 0.0 |
| 23.09 | 0.0005 | 0.5 | 0.8 | 0.6 | 0.5 | 0.8 | 0.0 |
| 23.61 | 0.0007 | 0.7 | 1.3 | 1.0 | 0.8 | 1.3 | 0.1 |
| 23.86 | 0.0016 | 1.6 | 2.8 | 2.1 | 1.8 | 2.9 | 0.3 |
| 24.32 | 0.0029 | 3.0 | 5.1 | 3.8 | 3.4 | 5.1 | 0.7 |
| 25.20 | 0.0030 | 3.1 | 5.2 | 3.9 | 3.7 | 5.2 | 1.1 |
| 25.43 | 0.0038 | 3.9 | 6.6 | 4.9 | 4.7 | 6.5 | 1.5 |
| 25.99 | 0.0028 | 2.9 | 4.8 | 3.6 | 3.5 | 4.7 | 1.3 |
| 26.53 | 0.0012 | 1.2 | 2.0 | 1.5 | 1.5 | 2.0 | 0.6 |
| 26.74 | 0.0030 | 3.2 | 5.3 | 3.9 | 3.9 | 5.0 | 1.7 |
| 27.07 | 0.0003 | 0.3 | 0.5 | 0.4 | 0.4 | 0.5 | 0.2 |
| 27.20 | 0.0002 | 0.2 | 0.4 | 0.3 | 0.3 | 0.4 | 0.1 |
| 27.70 | 0.0004 | 0.4 | 0.7 | 0.5 | 0.5 | 0.6 | 0.3 |
| 28.03 | 0.0026 | 2.7 | 4.5 | 3.3 | 3.5 | 4.2 | 1.8 |
| 28.28 | 0.0002 | 0.2 | 0.4 | 0.3 | 0.3 | 0.4 | 0.2 |
| 28.50 | 0.0002 | 0.2 | 0.3 | 0.2 | 0.3 | 0.3 | 0.1 |
| 28.77 | 0.0001 | 0.1 | 0.2 | 0.2 | 0.2 | 0.2 | 0.1 |
| 29.16 | 0.0066 | 7.2 | 11.7 | 8.4 | 9.5 | 10.6 | 5.5 |
| 29.61 | 0.0024 | 2.6 | 4.3 | 3.1 | 3.5 | 3.9 | 2.1 |
| 30.29 | 0.0015 | 1.6 | 2.7 | 1.9 | 2.2 | 2.4 | 1.4 |
| 30.65 | 0.0006 | 0.6 | 1.0 | 0.7 | 0.9 | 0.9 | 0.5 |
| 30.89 | 0.0048 | 5.3 | 8.6 | 6.1 | 7.2 | 7.5 | 4.6 |
| 31.55 | 0.0007 | 0.8 | 1.3 | 0.9 | 1.1 | 1.1 | 0.7 |
| 31.93 | 0.0019 | 2.1 | 3.4 | 2.4 | 2.9 | 2.9 | 2.0 |
| 32.38 | 0.0029 | 3.2 | 5.1 | 3.6 | 4.4 | 4.4 | 3.0 |
| 32.58 | 0.0044 | 4.9 | 7.9 | 5.6 | 6.8 | 6.8 | 4.8 |
| 34.05 | 0.0020 | 2.2 | 3.6 | 2.5 | 3.1 | 3.0 | 2.3 |
| 35.81 | 0.0017 | 2.0 | 3.1 | 2.2 | 2.8 | 2.5 | 2.1 |
| 36.35 | 0.0002 | 0.2 | 0.3 | 0.2 | 0.3 | 0.3 | 0.2 |
| 36.47 | 0.0003 | 0.4 | 0.6 | 0.4 | 0.5 | 0.4 | 0.4 |
| 36.96 | 0.0012 | 1.3 | 2.1 | 1.5 | 1.9 | 1.7 | 1.5 |
| 37.48 | 0.0032 | 3.7 | 5.8 | 4.0 | 5.3 | 4.7 | 4.2 |
| 38.08 | 0.0004 | 0.4 | 0.7 | 0.5 | 0.6 | 0.5 | 0.5 |
| 38.49 | 0.0002 | 0.3 | 0.4 | 0.3 | 0.4 | 0.3 | 0.3 |
| 38.64 | 0.0011 | 1.2 | 1.9 | 1.3 | 1.8 | 1.5 | 1.4 |
| 39.33 | 0.0009 | 1.0 | 1.6 | 1.1 | 1.4 | 1.2 | 1.2 |
| 39.53 | 0.0001 | 0.2 | 0.3 | 0.2 | 0.2 | 0.2 | 0.2 |
| 39.79 | 0.0013 | 1.5 | 2.3 | 1.6 | 2.1 | 1.8 | 1.8 |
| 40.38 | 0.0003 | 0.3 | 0.5 | 0.3 | 0.4 | 0.4 | 0.4 |
| 40.72 | 0.0001 | 0.1 | 0.2 | 0.1 | 0.2 | 0.2 | 0.2 |
| 40.89 | 0.0007 | 0.9 | 1.3 | 0.9 | 1.3 | 1.0 | 1.1 |
| 41.54 | 0.0008 | 0.9 | 1.4 | 1.0 | 1.3 | 1.1 | 1.1 |
| 41.97 | 0.0012 | 1.4 | 2.1 | 1.5 | 2.0 | 1.6 | 1.7 |
| 42.52 | 0.0007 | 0.9 | 1.3 | 0.9 | 1.3 | 1.0 | 1.1 |
| 42.99 | 0.0005 | 0.6 | 1.0 | 0.7 | 0.9 | 0.7 | 0.8 |
| 43.13 | 0.0020 | 2.4 | 3.6 | 2.5 | 3.4 | 2.8 | 3.0 |
| 43.33 | 0.0009 | 1.1 | 1.7 | 1.2 | 1.6 | 1.3 | 1.4 |
| 43.60 | 0.0015 | 1.8 | 2.7 | 1.9 | 2.5 | 2.0 | 2.2 |
| 43.91 | 0.0038 | 4.6 | 6.9 | 4.8 | 6.6 | 5.3 | 5.7 |
| 44.39 | 0.0038 | 4.6 | 7.0 | 4.8 | 6.6 | 5.2 | 5.8 |
| 44.69 | 0.0004 | 0.5 | 0.7 | 0.5 | 0.7 | 0.5 | 0.6 |
| 45.19 | 0.0014 | 1.8 | 2.7 | 1.8 | 2.5 | 2.0 | 2.2 |
| 45.48 | 0.0015 | 1.9 | 2.8 | 2.0 | 2.7 | 2.1 | 2.4 |
| 46.26 | 0.0029 | 3.6 | 5.3 | 3.7 | 5.1 | 4.0 | 4.5 |
| 46.67 | 0.0087 | 10.7 | 16.0 | 11.1 | 15.3 | 11.9 | 13.6 |
| 47.53 | 0.0018 | 2.2 | 3.3 | 2.3 | 3.2 | 2.5 | 2.9 |
| 48.05 | 0.0006 | 0.8 | 1.2 | 0.8 | 1.1 | 0.9 | 1.0 |
| 48.68 | 0.0013 | 1.7 | 2.5 | 1.7 | 2.4 | 1.8 | 2.1 |
| 49.28 | 0.0024 | 3.0 | 4.4 | 3.0 | 4.3 | 3.2 | 3.8 |
| 49.76 | 0.0035 | 4.5 | 6.6 | 4.6 | 6.3 | 4.8 | 5.7 |
| 51.17 | 0.0005 | 0.7 | 1.0 | 0.7 | 1.0 | 0.7 | 0.9 |
| 51.78 | 0.0004 | 0.6 | 0.8 | 0.6 | 0.8 | 0.6 | 0.7 |
| 52.09 | 0.0010 | 1.3 | 1.9 | 1.3 | 1.8 | 1.4 | 1.7 |
| 52.87 | 0.0009 | 1.1 | 1.7 | 1.2 | 1.6 | 1.2 | 1.5 |
| 54.23 | 0.0256 | 32.9 | 47.9 | 33.3 | 46.7 | 34.5 | 43.1 |
| 56.13 | 0.0030 | 3.8 | 5.5 | 3.9 | 5.4 | 4.0 | 5.0 |
| 57.08 | 0.0029 | 3.8 | 5.5 | 3.8 | 5.4 | 3.9 | 5.0 |
| 57.69 | 0.0004 | 0.5 | 0.7 | 0.5 | 0.6 | 0.5 | 0.6 |
| 59.36 | 0.0052 | 6.8 | 9.7 | 6.8 | 9.6 | 6.9 | 9.0 |
| 59.91 | 0.0011 | 1.4 | 2.0 | 1.4 | 2.0 | 1.4 | 1.9 |
| 60.59 | 0.0008 | 1.0 | 1.4 | 1.0 | 1.4 | 1.0 | 1.3 |
| 61.91 | 0.0051 | 6.8 | 9.7 | 6.8 | 9.5 | 6.9 | 9.0 |
| 63.93 | 0.0017 | 2.3 | 3.2 | 2.3 | 3.2 | 2.3 | 3.0 |
| 65.33 | 0.0004 | 0.5 | 0.7 | 0.5 | 0.7 | 0.5 | 0.7 |
| 65.70 | 0.0017 | 2.3 | 3.3 | 2.3 | 3.2 | 2.3 | 3.1 |
| 68.29 | 0.0004 | 0.6 | 0.8 | 0.6 | 0.8 | 0.6 | 0.8 |
| 68.58 | 0.0008 | 1.1 | 1.5 | 1.1 | 1.5 | 1.1 | 1.5 |
| 70.13 | 0.0020 | 2.7 | 3.8 | 2.7 | 3.7 | 2.7 | 3.6 |
| 70.59 | 0.0020 | 2.7 | 3.8 | 2.7 | 3.7 | 2.7 | 3.6 |
| 71.67 | 0.0040 | 5.5 | 7.6 | 5.4 | 7.5 | 5.3 | 7.2 |
| 72.88 | 0.0030 | 4.1 | 5.7 | 4.1 | 5.6 | 4.0 | 5.5 |
| 74.32 | 0.0058 | 8.0 | 11.1 | 8.0 | 11.0 | 7.8 | 10.6 |
| 75.25 | 0.0002 | 0.3 | 0.5 | 0.3 | 0.5 | 0.3 | 0.4 |
| 76.09 | 0.0001 | 0.1 | 0.2 | 0.1 | 0.2 | 0.1 | 0.2 |
| 77.27 | 0.0058 | 8.1 | 11.1 | 8.1 | 11.0 | 7.9 | 10.7 |
| 78.63 | 0.0011 | 1.5 | 2.0 | 1.5 | 2.0 | 1.4 | 2.0 |
| 79.34 | 0.0065 | 9.2 | 12.6 | 9.2 | 12.5 | 8.9 | 12.1 |
| 80.21 | 0.0016 | 2.3 | 3.1 | 2.3 | 3.1 | 2.2 | 3.0 |
| 81.59 | 0.0010 | 1.4 | 1.8 | 1.4 | 1.8 | 1.3 | 1.8 |
| 82.55 | 0.0032 | 4.5 | 6.1 | 4.5 | 6.1 | 4.4 | 5.9 |
| 83.14 | 0.0083 | 11.8 | 15.9 | 11.7 | 15.8 | 11.4 | 15.5 |
| 84.62 | 0.0695 | 99.5 | 133.8 | 98.9 | 133.3 | 95.8 | 130.3 |
| Sum | 0.3072 | 380.6 | 563.0 | 421.8 | 502.1 | 479.6 | 397.1 |

Both edges move into the gap, so its shift is minus their sum. A band isn't parabolic over the whole sphere, so the sum is repeated with every mass halved and doubled, and the larger change is its error bar.

| T (K) | Shift of the gap (meV) | With the masses halved | Doubled | Error bar |
| --- | --- | --- | --- | --- |
| 0 | −943.6 | −832.7 | −1037.5 | 111.0 |
| 300 | −924.0 | −841.8 | −1002.0 | 82.2 |
| 600 | −876.7 | −826.9 | −928.4 | 51.8 |

Fröhlich's coupling constant, the sum of s e²k/2ħω averaged over directions, is 13.97 for holes and 38.91 for electrons with these masses. Thermally averaged masses and one effective phonon would give other constants.

### Thermal expansion

The gap's change with volume hasn't been calculated, so the shifts are at a fixed lattice.

### Error bars and the sum

The sampling error is the standard error over the patterns. The error from the choice of levels is the difference from the wide groups' mean shifts, of −147.3 meV at 0 K, −330.3 meV at 300 K and −554.3 meV at 600 K. The error from the amplitudes is the shift times |1/√r − 1| at 0 K, and times |1/r − 1| above.

| T (K) | Sampling (meV) | Choice of levels (meV) | Supercell's size, by the wider groups (meV) | Amplitudes (meV) | In quadrature (meV) | DFT's restoring work over the harmonic one |
| --- | --- | --- | --- | --- | --- | --- |
| 0 | 66.9 | 0.0 | not tested | 4.7 | 67.1 | 1.07 |
| 300 | 30.9 | 0.0 | not tested | 77.3 | 83.3 | 1.31 |
| 600 | 56.0 | 0.0 | not tested | 185.0 | 193.3 | 1.50 |

The parts add up as follows, and their bars in quadrature.

| T (K) | In the supercell (meV) | By longer polar waves (meV) | In all (meV) |
| --- | --- | --- | --- |
| 0 | −147 ± 67 | −944 ± 111 | −1091 ± 130 |
| 300 | −330 ± 83 | −924 ± 82 | −1254 ± 117 |
| 600, with strained bonds | −554 ± 193 | −877 ± 52 | −1431 ± 200 |

Between 0 and 300 K the slope is (−1254 − (−1091))/300 = −0.543 meV/K. The patterns' own slopes in the supercell are −1.231, −0.194 and −0.404 meV/K, with a standard error of 0.316. The errors from the levels, the size and the amplitudes change between those temperatures by 0.000, 0.000 and 0.242 meV/K, and all four in quadrature give ±0.398 meV/K.

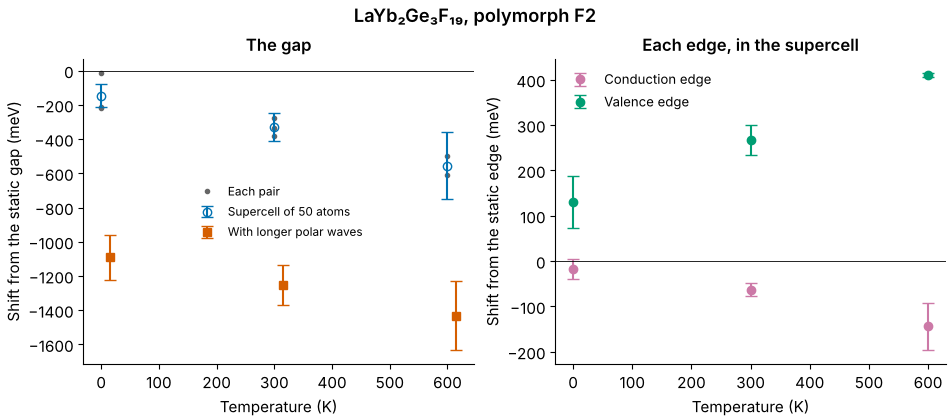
The gap's shift from its value with the atoms at rest, with its error bars (left), and each edge's shift in the main supercell, with its standard error (right). Points of one temperature are set a little apart. The harmonic points at 600 K have strained bonds.

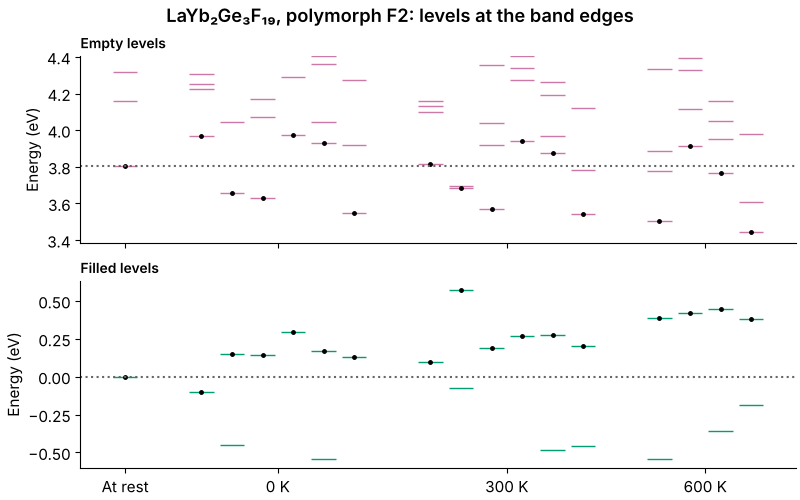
The levels at each band edge's wave vector in the main supercell, at rest and in each displaced arrangement that is used, measured from the highest filled level at rest. Black dots are the means that stand for the edges, and the dotted lines are those at rest.

### Limits

No bar covers the functional's error in the coupling. Self-trapping, spin disorder and spin–orbit coupling are left out. Each edge is followed at one wave vector and in one spin, and another may pass it.

1 of the supercell's 147 modes are imaginary or under 0.25 THz in the potential. They are given no amplitude, so their part of the harmonic shift is missing and no bar covers it.

The potential has no minimum at this structure, as relaxing moved its atoms by up to 1.48 Å. Its curvatures were taken at DFT's positions, where its forces reach 1.18 eV/Å, and no dynamics was run in it. It has no spins.

At 300 and 600 K DFT's restoring work is over 1.25 times the harmonic one. The amplitudes' error is then one-sided, towards a smaller shift. Rows where it is over 1.5 times are marked as strained. At 600 K the most shortened contact, F–F, closes from 3.72 to 2.65 Å.

Fröhlich's coupling constant is 14.0 for holes and 38.9 for electrons, from the masses at the very edges and summed over all polar phonons (thermally averaged masses and one effective phonon, as used for mobility, give other values). The longer polar waves are taken only to lowest order, which no bar covers.

The longer polar waves' part is for a free electron and a free hole, and would be smaller for a bound pair. Its bar is from halving and doubling the masses. They come from a run without a U that started from parallel spins, so this state's own may lie outside that range.

Thermal expansion is left out.

### Wall time and hardware

Phonons by finite displacements in PET-MAD, supercells of 50 atoms: 122 s of wall time on 16 virtual x86-64 CPUs (AMD EPYC), loading included

## Molecular dynamics of LaYb2Ge3F19, polymorph F2

Classical molecular dynamics in a learned interatomic potential, by velocity Verlet with stochastic rescaling of the velocities and of the cell, which sample the constant-temperature, constant-pressure ensemble. It asks whether the structure survives heat, where it melts, and how its atoms move. The nuclei are classical, which overstates the heat capacity and the expansion of light or stiffly bound atoms near room temperature, and understates their motion. The potential has no explicit electrons or spins. The runs last tens of picoseconds in small boxes, so surviving them shows that nothing happens quickly, and says nothing of slow decomposition.

Polymorph F2 has several orderings. Only F2-1 was run, and it stands for orderings that have 100% of the weight at 300 K. No run is long enough for the orderings to come to equilibrium, so each keeps the one that it began with unless atoms are seen to move.

### The box

Relaxed again in the learned potential, the cell has 50 atoms, with a = 7.870, b = 7.941 and c = 11.663 Å, α = 88.5°, β = 72.6° and γ = 79.8°. Its volume is 13.685 Å³ per atom, 1.3% more than in r²SCAN+rVV10. This is the smallest cell with its shortest edges, and all directions below refer to it.

| Atom | Element | x | y | z |
| --- | --- | --- | --- | --- |
| 1 | F | 0.6406 | 0.5633 | 0.0513 |
| 2 | F | 0.1559 | 0.6963 | 0.4042 |
| 3 | F | 0.5389 | 0.7511 | 0.2382 |
| 4 | F | 0.8311 | 0.5368 | 0.4325 |
| 5 | F | 0.1578 | 0.8824 | 0.1864 |
| 6 | F | 0.3417 | 0.0477 | 0.6728 |
| 7 | F | 0.7987 | 0.4949 | 0.2039 |
| 8 | F | 0.0584 | 0.5995 | 0.6192 |
| 9 | F | 0.6636 | 0.0274 | 0.7132 |
| 10 | F | 0.8566 | 0.8385 | 0.5437 |
| 11 | F | 0.9188 | 0.9974 | 0.8092 |
| 12 | F | 0.5109 | 0.4921 | 0.3694 |
| 13 | F | 0.1957 | 0.8035 | 0.9067 |
| 14 | F | 0.7172 | 0.4940 | 0.6861 |
| 15 | F | 0.8725 | 0.8216 | 0.1286 |
| 16 | F | 0.8815 | 0.1257 | 0.2399 |
| 17 | F | 0.0249 | 0.5886 | 0.8604 |
| 18 | F | 0.7151 | 0.7819 | 0.8505 |
| 19 | F | 0.4433 | 0.0167 | 0.9124 |
| 20 | F | 0.1512 | 0.1533 | 0.0727 |
| 21 | F | 0.7597 | 0.8693 | 0.3539 |
| 22 | F | 0.0990 | 0.3239 | 0.2619 |
| 23 | F | 0.9024 | 0.3028 | 0.9534 |
| 24 | F | 0.5975 | 0.2964 | 0.1824 |
| 25 | F | 0.4623 | 0.5676 | 0.9012 |
| 26 | F | 0.3615 | 0.0777 | 0.2025 |
| 27 | F | 0.6959 | 0.2291 | 0.5214 |
| 28 | F | 0.0212 | 0.3154 | 0.7243 |
| 29 | F | 0.4997 | 0.7598 | 0.5334 |
| 30 | F | 0.1538 | 0.5414 | 0.0351 |
| 31 | F | 0.0774 | 0.0524 | 0.3798 |
| 32 | F | 0.6523 | 0.2428 | 0.8654 |
| 33 | F | 0.3415 | 0.3662 | 0.5790 |
| 34 | F | 0.4829 | 0.0938 | 0.3981 |
| 35 | F | 0.3458 | 0.5419 | 0.2051 |
| 36 | F | 0.6842 | 0.0119 | 0.0134 |
| 37 | F | 0.2938 | 0.3522 | 0.8475 |
| 38 | F | 0.3463 | 0.6086 | 0.7246 |
| 39 | Ge | 0.5689 | 0.5233 | 0.2098 |
| 40 | Ge | 0.0938 | 0.8270 | 0.5414 |
| 41 | Ge | 0.6782 | 0.0128 | 0.8621 |
| 42 | Ge | 0.1201 | 0.1039 | 0.2275 |
| 43 | Ge | 0.2447 | 0.5775 | 0.8805 |
| 44 | Ge | 0.1151 | 0.3684 | 0.5577 |
| 45 | La | 0.1555 | 0.1040 | 0.8689 |
| 46 | La | 0.0139 | 0.6372 | 0.2499 |
| 47 | Yb | 0.6004 | 0.9925 | 0.5346 |
| 48 | Yb | 0.7669 | 0.4899 | 0.8598 |
| 49 | Yb | 0.5816 | 0.4940 | 0.5497 |
| 50 | Yb | 0.6445 | 0.0095 | 0.2161 |

It was repeated 2×2×2 times, which gives 400 atoms and a box 14.8 Å wide at its narrowest. The time step was 2 fs, set by the lightest atom.

### Heating until it flows

Three independent runs began at 100 K and were heated at 20 K/ps at zero pressure, with the cell free to change size and shape. The first run's table has every element. Each row is a mean over 2 ps. An element's order is the projection of its 20 strongest Bragg amplitudes on those of the crystal at rest, Re Σ F(hkl) F₀(hkl)* / Σ |F₀(hkl)|². Vibration lowers it gently, and melting takes it to 0. Its move is the mean squared shift, in Å², of its atoms' mean positions since two rows before. The order counts as lost from where its mean over the atoms stays under 0.25, which sliding layers or turning groups can bring about too. The box flows from where every element's move stays over 1.5 Å².

| T (K) | Enthalpy (meV/atom) | V (Å³/atom) | F order | Ge order | La order | Yb order | Mean order | F move | Ge move | La move | Yb move |
| --- | --- | --- | --- | --- | --- | --- | --- | --- | --- | --- | --- |
| 120 | 0.0 | 13.730 | 0.98 | 0.99 | 1.00 | 0.99 | 0.98 | 0.00 | 0.00 | 0.00 | 0.00 |
| 160 | 11.9 | 13.792 | 0.97 | 0.99 | 0.99 | 0.99 | 0.97 | 0.00 | 0.00 | 0.00 | 0.00 |
| 200 | 21.8 | 13.838 | 0.96 | 0.98 | 0.99 | 0.99 | 0.97 | 0.00 | 0.00 | 0.00 | 0.00 |
| 240 | 33.1 | 13.824 | 0.96 | 0.98 | 0.99 | 0.99 | 0.96 | 0.00 | 0.00 | 0.00 | 0.00 |
| 280 | 43.2 | 13.777 | 0.95 | 0.98 | 0.99 | 0.99 | 0.95 | 0.00 | 0.00 | 0.00 | 0.00 |
| 320 | 54.7 | 13.860 | 0.94 | 0.98 | 0.99 | 0.99 | 0.95 | 0.00 | 0.00 | 0.00 | 0.00 |
| 360 | 62.7 | 13.826 | 0.92 | 0.97 | 0.99 | 0.98 | 0.94 | 0.00 | 0.00 | 0.00 | 0.00 |
| 400 | 72.0 | 13.930 | 0.92 | 0.96 | 0.99 | 0.98 | 0.93 | 0.00 | 0.00 | 0.00 | 0.00 |
| 440 | 83.7 | 13.926 | 0.90 | 0.95 | 0.98 | 0.98 | 0.92 | 0.00 | 0.00 | 0.00 | 0.00 |
| 480 | 98.0 | 13.955 | 0.90 | 0.96 | 0.98 | 0.97 | 0.91 | 0.00 | 0.00 | 0.00 | 0.00 |
| 520 | 108.7 | 14.010 | 0.89 | 0.96 | 0.98 | 0.97 | 0.91 | 0.00 | 0.00 | 0.00 | 0.00 |
| 560 | 115.3 | 14.005 | 0.88 | 0.94 | 0.98 | 0.97 | 0.90 | 0.00 | 0.00 | 0.00 | 0.00 |
| 600 | 128.8 | 14.035 | 0.87 | 0.95 | 0.98 | 0.97 | 0.89 | 0.00 | 0.00 | 0.00 | 0.00 |
| 640 | 143.9 | 14.063 | 0.86 | 0.94 | 0.97 | 0.96 | 0.88 | 0.00 | 0.00 | 0.00 | 0.00 |
| 680 | 149.2 | 14.066 | 0.86 | 0.93 | 0.97 | 0.96 | 0.88 | 0.00 | 0.00 | 0.00 | 0.00 |
| 720 | 169.9 | 14.105 | 0.85 | 0.93 | 0.98 | 0.96 | 0.87 | 0.01 | 0.00 | 0.00 | 0.00 |
| 760 | 172.5 | 14.051 | 0.84 | 0.93 | 0.97 | 0.96 | 0.86 | 0.01 | 0.01 | 0.00 | 0.00 |
| 800 | 183.4 | 14.199 | 0.83 | 0.93 | 0.97 | 0.96 | 0.86 | 0.02 | 0.02 | 0.01 | 0.00 |
| 840 | 195.5 | 14.176 | 0.81 | 0.92 | 0.96 | 0.95 | 0.84 | 0.05 | 0.02 | 0.01 | 0.01 |
| 880 | 208.8 | 14.268 | 0.80 | 0.90 | 0.96 | 0.94 | 0.83 | 0.02 | 0.01 | 0.00 | 0.01 |
| 920 | 225.4 | 14.303 | 0.79 | 0.90 | 0.96 | 0.94 | 0.82 | 0.04 | 0.02 | 0.00 | 0.01 |
| 960 | 223.8 | 14.292 | 0.79 | 0.90 | 0.96 | 0.94 | 0.82 | 0.08 | 0.05 | 0.03 | 0.02 |
| 1000 | 240.6 | 14.303 | 0.78 | 0.90 | 0.96 | 0.94 | 0.81 | 0.04 | 0.03 | 0.02 | 0.03 |
| 1040 | 248.4 | 14.242 | 0.74 | 0.88 | 0.95 | 0.91 | 0.78 | 0.07 | 0.03 | 0.01 | 0.01 |
| 1080 | 264.6 | 14.476 | 0.69 | 0.83 | 0.94 | 0.89 | 0.73 | 0.28 | 0.13 | 0.05 | 0.04 |
| 1120 | 287.6 | 14.498 | 0.63 | 0.80 | 0.89 | 0.85 | 0.68 | 0.38 | 0.11 | 0.10 | 0.06 |
| 1160 | 296.9 | 14.431 | 0.61 | 0.80 | 0.91 | 0.86 | 0.66 | 0.46 | 0.10 | 0.02 | 0.04 |
| 1200 | 308.0 | 14.607 | 0.58 | 0.75 | 0.92 | 0.83 | 0.63 | 0.51 | 0.16 | 0.08 | 0.08 |
| 1240 | 333.4 | 14.792 | 0.52 | 0.75 | 0.90 | 0.83 | 0.58 | 0.69 | 0.19 | 0.06 | 0.08 |
| 1280 | 339.5 | 14.825 | 0.47 | 0.69 | 0.85 | 0.77 | 0.54 | 0.77 | 0.37 | 0.15 | 0.20 |
| 1320 | 339.6 | 14.681 | 0.53 | 0.70 | 0.87 | 0.78 | 0.58 | 0.57 | 0.22 | 0.07 | 0.23 |
| 1360 | 362.9 | 14.835 | 0.49 | 0.64 | 0.88 | 0.71 | 0.54 | 0.68 | 0.44 | 0.11 | 0.38 |
| 1400 | 393.6 | 15.162 | 0.46 | 0.67 | 0.85 | 0.71 | 0.52 | 0.92 | 0.23 | 0.12 | 0.15 |
| 1440 | 396.1 | 15.409 | 0.36 | 0.58 | 0.82 | 0.62 | 0.42 | 1.71 | 0.46 | 0.19 | 0.42 |
| 1480 | 416.6 | 15.309 | 0.27 | 0.52 | 0.73 | 0.55 | 0.34 | 1.98 | 0.64 | 0.28 | 0.58 |
| 1520 | 430.7 | 15.755 | 0.18 | 0.39 | 0.61 | 0.37 | 0.24 | 2.62 | 0.89 | 0.60 | 0.93 |
| 1560 | 451.1 | 15.885 | 0.11 | 0.35 | 0.56 | 0.39 | 0.18 | 3.37 | 1.34 | 0.66 | 0.74 |
| 1600 | 464.9 | 16.082 | 0.09 | 0.29 | 0.54 | 0.37 | 0.15 | 4.03 | 2.41 | 1.42 | 1.22 |
| 1640 | 509.2 | 16.607 | 0.06 | 0.18 | 0.35 | 0.29 | 0.10 | 5.22 | 3.38 | 2.51 | 1.58 |
| 1680 | 532.6 | 17.413 | 0.02 | 0.08 | 0.08 | 0.06 | 0.03 | 8.68 | 7.38 | 4.91 | 3.69 |
| 1720 | 563.9 | 18.817 | 0.00 | 0.03 | 0.04 | 0.04 | 0.01 | 9.94 | 7.01 | 3.87 | 4.10 |
| 1760 | 594.9 | 19.219 | 0.00 | 0.02 | 0.08 | 0.06 | 0.01 | 12.22 | 8.07 | 5.30 | 5.90 |
| 1800 | 590.8 | 19.537 | 0.00 | 0.00 | 0.06 | 0.01 | 0.00 | 16.67 | 13.67 | 6.43 | 8.47 |
| 1840 | 604.3 | 19.633 | -0.01 | -0.02 | -0.03 | -0.01 | -0.01 | 18.60 | 14.44 | 7.59 | 7.63 |

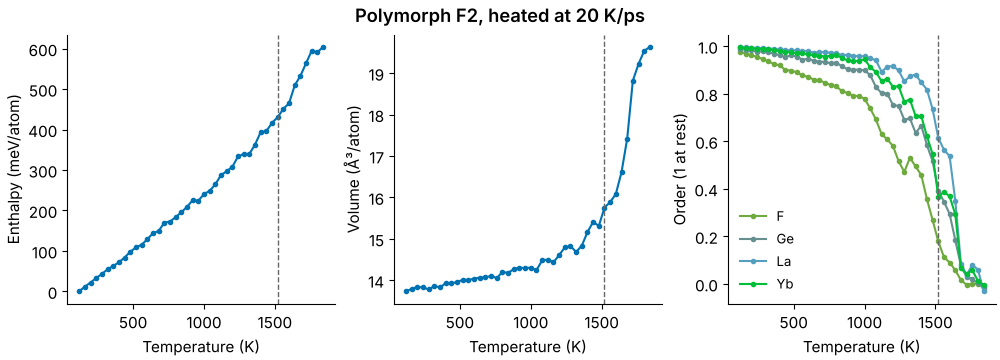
The enthalpy (from the first point), volume and each element's order as polymorph F2 is heated at 20 K/ps in the learned potential. The dashed line, at 1520 K, is where the order's mean over the atoms falls under 0.25 for good.

Heated at 20 K/ps, the crystal lost its order at about 1520 K, and all its atoms flowed from about 1640 K. A perfect crystal with no surface superheats at this rate, so it would melt below where it flowed.

Another run, with the order's mean over the atoms, and the least move among the elements:

| T (K) | Enthalpy (meV/atom) | V (Å³/atom) | Mean order | Move |
| --- | --- | --- | --- | --- |
| 120 | 0.0 | 13.722 | 0.98 | 0.00 |
| 160 | 10.0 | 13.758 | 0.97 | 0.00 |
| 200 | 20.5 | 13.784 | 0.96 | 0.00 |
| 240 | 30.0 | 13.802 | 0.96 | 0.00 |
| 280 | 40.4 | 13.837 | 0.96 | 0.00 |
| 320 | 53.7 | 13.872 | 0.95 | 0.00 |
| 360 | 61.3 | 13.889 | 0.94 | 0.00 |
| 400 | 73.5 | 13.965 | 0.93 | 0.00 |
| 440 | 83.9 | 13.900 | 0.93 | 0.00 |
| 480 | 94.6 | 14.002 | 0.93 | 0.00 |
| 520 | 107.3 | 13.927 | 0.91 | 0.00 |
| 560 | 116.5 | 13.988 | 0.89 | 0.00 |
| 600 | 126.3 | 13.960 | 0.90 | 0.00 |
| 640 | 136.2 | 14.020 | 0.88 | 0.00 |
| 680 | 149.0 | 14.052 | 0.88 | 0.00 |
| 720 | 161.4 | 14.101 | 0.87 | 0.00 |
| 760 | 173.4 | 14.128 | 0.87 | 0.00 |
| 800 | 176.8 | 14.148 | 0.86 | 0.00 |
| 840 | 198.2 | 14.188 | 0.84 | 0.00 |
| 880 | 206.7 | 14.220 | 0.83 | 0.00 |
| 920 | 214.9 | 14.247 | 0.84 | 0.01 |
| 960 | 228.3 | 14.300 | 0.82 | 0.00 |
| 1000 | 233.4 | 14.284 | 0.81 | 0.01 |
| 1040 | 253.9 | 14.320 | 0.79 | 0.01 |
| 1080 | 272.3 | 14.342 | 0.78 | 0.01 |
| 1120 | 279.7 | 14.430 | 0.74 | 0.01 |
| 1160 | 290.5 | 14.351 | 0.77 | 0.01 |
| 1200 | 294.8 | 14.465 | 0.77 | 0.03 |
| 1240 | 311.9 | 14.435 | 0.68 | 0.09 |
| 1280 | 342.5 | 14.627 | 0.65 | 0.08 |
| 1320 | 352.5 | 14.865 | 0.56 | 0.15 |
| 1360 | 365.9 | 14.960 | 0.53 | 0.12 |
| 1400 | 377.5 | 14.944 | 0.57 | 0.09 |
| 1440 | 391.4 | 14.981 | 0.53 | 0.15 |
| 1480 | 403.0 | 15.227 | 0.44 | 0.43 |
| 1520 | 418.2 | 15.437 | 0.35 | 0.33 |
| 1560 | 473.3 | 15.998 | 0.16 | 0.68 |
| 1600 | 490.0 | 16.420 | 0.11 | 1.60 |
| 1640 | 520.1 | 16.727 | 0.05 | 2.94 |
| 1680 | 543.7 | 17.225 | 0.03 | 4.45 |
| 1720 | 545.9 | 17.583 | 0.00 | 8.36 |
| 1760 | 585.5 | 18.861 | 0.00 | 5.69 |
| 1800 | 587.3 | 19.466 | -0.02 | 8.18 |

Another run, with the order's mean over the atoms, and the least move among the elements:

| T (K) | Enthalpy (meV/atom) | V (Å³/atom) | Mean order | Move |
| --- | --- | --- | --- | --- |
| 120 | 0.0 | 13.754 | 0.98 | 0.00 |
| 160 | 10.1 | 13.766 | 0.98 | 0.00 |
| 200 | 20.4 | 13.754 | 0.96 | 0.00 |
| 240 | 31.4 | 13.742 | 0.96 | 0.00 |
| 280 | 43.0 | 13.832 | 0.95 | 0.00 |
| 320 | 55.7 | 13.884 | 0.95 | 0.00 |
| 360 | 65.4 | 13.889 | 0.94 | 0.00 |
| 400 | 74.4 | 13.886 | 0.93 | 0.00 |
| 440 | 85.7 | 13.843 | 0.92 | 0.00 |
| 480 | 96.0 | 13.978 | 0.92 | 0.00 |
| 520 | 107.0 | 13.997 | 0.91 | 0.00 |
| 560 | 117.5 | 13.970 | 0.90 | 0.00 |
| 600 | 130.4 | 13.925 | 0.90 | 0.00 |
| 640 | 135.5 | 14.027 | 0.89 | 0.00 |
| 680 | 144.5 | 14.050 | 0.89 | 0.00 |
| 720 | 158.8 | 14.048 | 0.87 | 0.00 |
| 760 | 168.7 | 14.106 | 0.86 | 0.00 |
| 800 | 185.5 | 14.121 | 0.85 | 0.00 |
| 840 | 198.2 | 14.125 | 0.85 | 0.00 |
| 880 | 213.3 | 14.156 | 0.83 | 0.01 |
| 920 | 226.1 | 14.162 | 0.79 | 0.01 |
| 960 | 231.6 | 14.301 | 0.76 | 0.05 |
| 1000 | 245.6 | 14.271 | 0.76 | 0.03 |
| 1040 | 249.6 | 14.309 | 0.75 | 0.03 |
| 1080 | 268.9 | 14.350 | 0.72 | 0.05 |
| 1120 | 282.1 | 14.505 | 0.68 | 0.07 |
| 1160 | 290.3 | 14.535 | 0.65 | 0.07 |
| 1200 | 305.2 | 14.797 | 0.64 | 0.05 |
| 1240 | 325.3 | 14.711 | 0.60 | 0.05 |
| 1280 | 330.1 | 14.873 | 0.57 | 0.07 |
| 1320 | 349.9 | 14.762 | 0.55 | 0.10 |
| 1360 | 362.5 | 14.845 | 0.55 | 0.08 |
| 1400 | 372.3 | 14.906 | 0.50 | 0.12 |
| 1440 | 403.8 | 15.232 | 0.36 | 0.28 |
| 1480 | 407.3 | 15.150 | 0.33 | 0.24 |
| 1520 | 432.6 | 15.534 | 0.22 | 0.34 |
| 1560 | 460.1 | 15.743 | 0.20 | 0.61 |
| 1600 | 476.8 | 16.059 | 0.19 | 0.91 |
| 1640 | 508.5 | 16.618 | 0.10 | 2.11 |
| 1680 | 543.0 | 17.803 | 0.02 | 3.64 |
| 1720 | 554.7 | 18.045 | 0.02 | 6.56 |
| 1760 | 573.7 | 18.327 | 0.02 | 7.28 |
| 1800 | 603.5 | 19.304 | 0.00 | 9.02 |
| 1840 | 604.9 | 19.609 | -0.01 | 11.76 |

Read in the same way, the runs give:

| Run | Order lost (K) | Flows (K) |
| --- | --- | --- |
| 1 | 1520 | 1640 |
| 2 | 1560 | 1600 |
| 3 | 1520 | 1640 |

Over 3 independent heating runs the order was lost at 1533 ± 20 K. That error is the runs' scatter, and leaves out the potential's own. It is the standard error of the mean, or half the step between rows if that is larger.

### The crystal beside its own melt

A second copy of the box was melted, and cooled to 1160 K. That melt and the crystal were each followed there for 8 ps at zero pressure. The enthalpy is from the crystal at rest. Errors are from five blocks, and are doubled, since blocks so short are correlated.

|  | Enthalpy (meV/atom) | V (Å³/atom) |
| --- | --- | --- |
| Crystal | 325.0 ± 7.3 | 14.516 ± 0.093 |
| Melt | 412.3 ± 2.7 | 18.269 ± 0.103 |

So the heat of melting at that temperature is 412.3 − 325.0 = 87 ± 8 meV per atom, and the volume changes by 18.269/14.516 − 1 = 26%. A melt that is thick at that temperature may not have had time to settle, which those errors leave out.

A surface takes away the barrier to melting, so such a melt was stacked on a slab of the crystal 29.9 Å thick, cut across the a axis where that leaves the least dipole. That gave 1200 atoms, 49.6 Å long, with two interfaces of 386 Å². Copies settled for 4 ps at each temperature and then ran for 40 ps at zero pressure. Melting takes up heat and freezing gives it out, so the enthalpy shows which side grows. The table has it in meV per atom, from the mean of each run's first three values.

| Time (ps) | 940 K | 1060 K | 1180 K | 1290 K | 1410 K | 1530 K |
| --- | --- | --- | --- | --- | --- | --- |
| 1 | 4.3 | 3.4 | 0.3 | -4.5 | 1.0 | -12.8 |
| 3 | -3.2 | -4.9 | 1.8 | 3.6 | -0.9 | 4.8 |
| 5 | -1.1 | 1.5 | -2.1 | 0.9 | -0.2 | 8.0 |
| 7 | 0.6 | 0.0 | 7.0 | -2.0 | 7.6 | 12.5 |
| 9 | -8.5 | -2.0 | 3.0 | 0.9 | 11.5 | 18.0 |
| 11 | -1.5 | 4.4 | 3.3 | -4.0 | 10.4 | 11.4 |
| 13 | -5.5 | -1.9 | 0.9 | -3.6 | 10.2 | 22.1 |
| 15 | -8.7 | -4.0 | 2.8 | -1.2 | 16.2 | 24.2 |
| 17 | -6.2 | 0.6 | 9.1 | -0.5 | 18.6 | 23.8 |
| 19 | -10.6 | -4.1 | 16.6 | 7.7 | 17.7 | 28.0 |
| 21 | -19.1 | -10.1 | 9.4 | 7.3 | 28.8 | 32.3 |
| 23 | -9.1 | -12.4 | 10.5 | 1.4 | 33.7 | 35.8 |
| 25 | -13.0 | -10.2 | 8.4 | 14.6 | 37.3 | 27.6 |
| 27 | -8.1 | -14.4 | 12.0 | 20.9 | 41.2 | 24.2 |
| 29 | -8.7 | -3.6 | 6.7 | 13.0 | 37.0 | 25.6 |
| 31 | -14.1 | -6.5 | 11.6 | 18.3 | 28.7 | 30.5 |
| 33 | -15.3 | -2.2 | 11.6 | 17.3 | 32.9 | 34.1 |
| 35 | -18.8 | -7.2 | 11.0 | 18.1 | 35.6 | 44.2 |
| 37 | -14.2 | -4.0 | 11.3 | 32.5 | 37.1 | 40.4 |
| 39 | -12.3 | -8.4 | 15.1 | 27.2 | 35.9 | 37.8 |

The mean of the last three values, over the heat of melting of 87 meV per atom, is the run's rise, which is about the share of the box that melted between those times. It misses what melted sooner, so it can be small in a hot run whose slab has gone. Its error is from the scatter between successive values, taken 1.6 times since they are correlated. The table also gives the share of each element's atoms in the slab that ended within 1.5 Å of where they began, and the share of the melt's atoms within 0.7 Å of the crystal's lattice, carried on beyond its faces, at the start and at the end. A run melts if its rise is over 6% and over twice its error. If instead no element kept 30% of its places, its slab counts as gone, by melting while it settled, provided that a colder run melted. Otherwise it has only left its places, as sliding would do too. It grows if half the melt ends on the lattice, or if the enthalpy fell by 6% and the share on the lattice rose by 10 points, since a cold melt also gives out heat by relaxing.

| T (K) | Rise (%) | F kept (%) | Ge kept (%) | La kept (%) | Yb kept (%) | Melt on the lattice (%) | Verdict |
| --- | --- | --- | --- | --- | --- | --- | --- |
| 940 | -17 ± 6 | 69 | 92 | 97 | 95 | 9 to 7 | steady |
| 1060 | -7 ± 5 | 62 | 85 | 100 | 94 | 6 to 6 | steady |
| 1180 | 14 ± 5 | 35 | 65 | 78 | 69 | 8 to 5 | melts |
| 1290 | 30 ± 6 | 8 | 22 | 16 | 20 | 6 to 8 | melts |
| 1410 | 41 ± 5 | 1 | 1 | 6 | 3 | 8 to 6 | melts |
| 1530 | 47 ± 6 | 0 | 0 | 0 | 0 | 6 to 6 | melts |

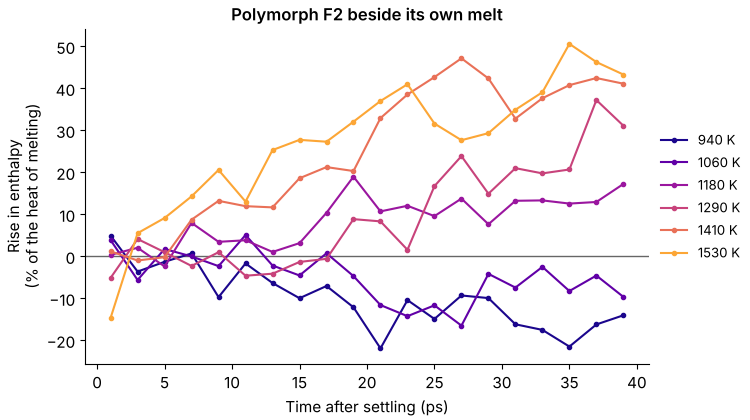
The enthalpy of a box of polymorph F2 and its melt against time, at 6 temperatures, from each run's start and as a share of the heat of melting. A rising line is melting, and a falling one is growth or a relaxing melt. A level line is a slab that neither melts nor grows, or one that has already gone.

Beside its own melt it melted from 1180 K, and at 1060 K did not clearly melt in 40 ps. It was never seen to grow, so the melting point may be well below 1180 K, and below runs in which the slab stood. A complex crystal grows far more slowly than it melts, and a slab this thin can melt a little below the bulk. This is melting to a liquid of the same composition, and a real sample may first split into other compounds, which takes longer than any of these runs.

### Runs at fixed temperatures

Independent runs began from the crystal at rest. Each settled for 10 ps and was measured for 20 ps at zero pressure, and then ran for 20 ps in its mean cell with a weak thermostat, so that the vibrations are undisturbed. The temperatures were chosen from the runs above. The enthalpy is measured from the crystal at rest, and errors are from five blocks.

| T set (K) | T found (K) | Enthalpy (meV/atom) | V (Å³/atom) | a (Å) | b (Å) | c (Å) | α (°) | β (°) | γ (°) |
| --- | --- | --- | --- | --- | --- | --- | --- | --- | --- |
| 300 | 304 | 79.6 ± 0.4 | 13.852 ± 0.005 | 7.890 ± 0.003 | 7.981 ± 0.003 | 11.703 ± 0.010 | 88.62 ± 0.12 | 72.81 ± 0.09 | 79.84 ± 0.08 |
| 500 | 495 | 130.5 ± 1.0 | 13.946 ± 0.023 | 7.914 ± 0.007 | 7.993 ± 0.007 | 11.743 ± 0.009 | 88.57 ± 0.08 | 72.69 ± 0.22 | 79.65 ± 0.13 |
| 700 | 711 | 189.6 ± 1.8 | 14.099 ± 0.016 | 7.934 ± 0.006 | 8.028 ± 0.004 | 11.763 ± 0.011 | 89.70 ± 0.20 | 73.21 ± 0.13 | 79.79 ± 0.16 |
| 875 | 864 | 233.4 ± 0.8 | 14.244 ± 0.035 | 7.969 ± 0.018 | 8.090 ± 0.018 | 11.855 ± 0.015 | 87.03 ± 0.30 | 70.90 ± 0.34 | 80.54 ± 0.27 |
| 1075 | 1093 | 306.6 ± 3.2 | 14.476 ± 0.052 | 8.081 ± 0.037 | 8.033 ± 0.010 | 11.919 ± 0.016 | 88.32 ± 0.48 | 72.07 ± 0.58 | 79.77 ± 0.15 |

A run that is still changing shows a drift. These are successive tenths of each measured stretch, as the enthalpy in meV per atom and V in Å³ per atom.

| Tenth | 300 K | 500 K | 700 K | 875 K | 1075 K |
| --- | --- | --- | --- | --- | --- |
| 1 | 80.6, 13.863 | 131.1, 13.816 | 195.8, 14.117 | 234.2, 14.262 | 304.5, 14.419 |
| 2 | 80.6, 13.839 | 131.1, 13.911 | 192.8, 14.015 | 231.7, 14.194 | 314.0, 14.382 |
| 3 | 80.9, 13.883 | 129.2, 13.935 | 196.8, 14.167 | 231.1, 14.241 | 300.7, 14.459 |
| 4 | 78.9, 13.854 | 130.4, 13.994 | 189.9, 14.020 | 230.4, 14.279 | 288.8, 14.446 |
| 5 | 77.3, 13.834 | 127.7, 13.950 | 189.2, 14.129 | 237.5, 14.386 | 304.7, 14.322 |
| 6 | 81.4, 13.869 | 130.5, 14.016 | 184.6, 14.132 | 233.1, 14.356 | 310.1, 14.354 |
| 7 | 80.2, 13.885 | 133.8, 13.952 | 185.1, 14.044 | 236.4, 14.185 | 304.1, 14.574 |
| 8 | 76.2, 13.815 | 134.7, 13.905 | 188.4, 14.083 | 232.9, 14.141 | 310.6, 14.602 |
| 9 | 79.3, 13.842 | 127.9, 14.000 | 187.9, 14.152 | 230.8, 14.112 | 311.9, 14.685 |
| 10 | 80.0, 13.834 | 129.0, 13.977 | 184.9, 14.128 | 235.8, 14.288 | 316.8, 14.519 |

Straight lines were put through the runs at 300, 500 and 700 K. They take the two coldest runs, and further ones for as long as the framework stands, no element diffuses and the relaxed frame stays within 3 meV per atom of the coldest's (below). A line's slope is Σ (T − T̄) y / Σ (T − T̄)², where T is the temperature found and Σ (T − T̄)² = 82929 K². With y = ln V, the volume's expansion is 3.612/82929 = 44 ± 4 × 10⁻⁶/K. The same for a, b and c gives 14 ± 2, 14 ± 3 and 13 ± 3 × 10⁻⁶/K. With y the enthalpy in meV, the heat capacity is 22417/82929 = 0.2703 meV/K per atom, or 3.14 ± 0.05 k. The errors are from the blocks' errors, or from the points' scatter about the line where that is larger. These are means over that range with classical nuclei, and a classical harmonic crystal has exactly 3 k.

### Whether it survives

The last frame of each run was relaxed at 0 K, cell and all. A crystal that only vibrated returns to its starting energy, one that gathered defects ends above it, and an end below it is a lower structure or distortion that this box can hold. The framework counts as standing if the order's mean over the atoms is over 0.2 and some element's is over 0.3.

| T (K) | F order | Ge order | La order | Yb order | Mean order | Relaxed energy (meV/atom) | Relaxed V (Å³/atom) | Atoms off their sites |
| --- | --- | --- | --- | --- | --- | --- | --- | --- |
| 300 | 0.94 | 0.97 | 0.99 | 0.98 | 0.95 | 0.0 | 13.687 | 0 |
| 500 | 0.90 | 0.96 | 0.98 | 0.97 | 0.91 | 0.0 | 13.686 | 0 |
| 700 | 0.86 | 0.94 | 0.98 | 0.96 | 0.88 | 0.0 | 13.685 | 0 |
| 875 | 0.71 | 0.85 | 0.93 | 0.90 | 0.75 | 3.8 | 13.818 | 22 F, 3 Ge |
| 1075 | 0.62 | 0.78 | 0.92 | 0.83 | 0.67 | 13.6 | 13.855 | 67 F, 6 Ge, 1 Yb |

The framework stood for 50 ps at 300, 500, 700, 875 and 1075 K. Relaxed at 0 K, the last frame from 300, 500 and 700 K returned to the starting structure. That from 1075 K ended 13.6 meV per atom above the starting structure, with 74 atoms more than 0.7 Å from any starting site of their element, and 875 K gave a higher state too. F diffused through the standing framework at 1075 K, with D = 1.5 × 10⁻⁶ cm²/s at 1075 K. F changed place at 875 K without travelling far, whether by hops, by groups that turn or by a part that slid.

### Thermal motion

The atoms' paths were followed over the last 40 ps of each run.

The mean squared displacement of F, in Å²:

| Time (ps) | 300 K | 500 K | 700 K | 875 K | 1075 K |
| --- | --- | --- | --- | --- | --- |
| 0.05 | 0.050 | 0.081 | 0.116 | 0.146 | 0.184 |
| 0.10 | 0.088 | 0.141 | 0.205 | 0.262 | 0.337 |
| 0.15 | 0.108 | 0.174 | 0.255 | 0.329 | 0.437 |
| 0.25 | 0.114 | 0.184 | 0.276 | 0.368 | 0.518 |
| 0.45 | 0.105 | 0.170 | 0.258 | 0.367 | 0.570 |
| 0.75 | 0.096 | 0.156 | 0.243 | 0.361 | 0.613 |
| 1.35 | 0.098 | 0.162 | 0.242 | 0.375 | 0.706 |
| 2.30 | 0.097 | 0.155 | 0.246 | 0.400 | 0.831 |
| 4.00 | 0.094 | 0.159 | 0.237 | 0.434 | 1.035 |
| 6.00 | 0.098 | 0.159 | 0.244 | 0.458 | 1.251 |
| 8.00 | 0.097 | 0.159 | 0.240 | 0.477 | 1.393 |
| 10.00 | 0.103 | 0.152 | 0.237 | 0.504 | 1.596 |
| 12.00 | 0.100 | 0.153 | 0.243 | 0.514 | 1.743 |
| 14.00 | 0.099 | 0.158 | 0.230 | 0.528 | 1.955 |
| 16.00 | 0.097 | 0.156 | 0.235 | 0.522 | 2.110 |

The mean squared displacement of Ge, in Å²:

| Time (ps) | 300 K | 500 K | 700 K | 875 K | 1075 K |
| --- | --- | --- | --- | --- | --- |
| 0.05 | 0.015 | 0.025 | 0.035 | 0.044 | 0.056 |
| 0.10 | 0.036 | 0.057 | 0.083 | 0.105 | 0.136 |
| 0.15 | 0.055 | 0.087 | 0.127 | 0.162 | 0.215 |
| 0.25 | 0.069 | 0.111 | 0.166 | 0.210 | 0.293 |
| 0.45 | 0.070 | 0.116 | 0.180 | 0.228 | 0.350 |
| 0.75 | 0.051 | 0.082 | 0.142 | 0.211 | 0.358 |
| 1.35 | 0.058 | 0.095 | 0.149 | 0.226 | 0.387 |
| 2.30 | 0.055 | 0.089 | 0.148 | 0.252 | 0.414 |
| 4.00 | 0.053 | 0.095 | 0.141 | 0.280 | 0.446 |
| 6.00 | 0.058 | 0.094 | 0.147 | 0.273 | 0.470 |
| 8.00 | 0.056 | 0.090 | 0.144 | 0.284 | 0.480 |
| 10.00 | 0.056 | 0.090 | 0.143 | 0.276 | 0.526 |
| 12.00 | 0.057 | 0.085 | 0.149 | 0.276 | 0.494 |
| 14.00 | 0.056 | 0.098 | 0.147 | 0.300 | 0.542 |
| 16.00 | 0.057 | 0.089 | 0.137 | 0.306 | 0.557 |

The mean squared displacement of La, in Å²:

| Time (ps) | 300 K | 500 K | 700 K | 875 K | 1075 K |
| --- | --- | --- | --- | --- | --- |
| 0.05 | 0.012 | 0.018 | 0.027 | 0.034 | 0.042 |
| 0.10 | 0.030 | 0.047 | 0.071 | 0.090 | 0.114 |
| 0.15 | 0.040 | 0.063 | 0.095 | 0.124 | 0.164 |
| 0.25 | 0.047 | 0.072 | 0.107 | 0.149 | 0.209 |
| 0.45 | 0.042 | 0.067 | 0.105 | 0.160 | 0.236 |
| 0.75 | 0.041 | 0.060 | 0.098 | 0.152 | 0.234 |
| 1.35 | 0.039 | 0.062 | 0.091 | 0.150 | 0.236 |
| 2.30 | 0.037 | 0.059 | 0.097 | 0.165 | 0.250 |
| 4.00 | 0.038 | 0.062 | 0.092 | 0.172 | 0.268 |
| 6.00 | 0.040 | 0.065 | 0.100 | 0.180 | 0.280 |
| 8.00 | 0.038 | 0.058 | 0.099 | 0.191 | 0.285 |
| 10.00 | 0.041 | 0.062 | 0.095 | 0.190 | 0.298 |
| 12.00 | 0.043 | 0.058 | 0.097 | 0.177 | 0.301 |
| 14.00 | 0.041 | 0.068 | 0.094 | 0.200 | 0.324 |
| 16.00 | 0.040 | 0.053 | 0.092 | 0.179 | 0.292 |

The mean squared displacement of Yb, in Å²:

| Time (ps) | 300 K | 500 K | 700 K | 875 K | 1075 K |
| --- | --- | --- | --- | --- | --- |
| 0.05 | 0.010 | 0.015 | 0.022 | 0.028 | 0.034 |
| 0.10 | 0.027 | 0.043 | 0.062 | 0.080 | 0.099 |
| 0.15 | 0.040 | 0.065 | 0.094 | 0.123 | 0.156 |
| 0.25 | 0.049 | 0.080 | 0.118 | 0.166 | 0.226 |
| 0.45 | 0.045 | 0.075 | 0.113 | 0.175 | 0.269 |
| 0.75 | 0.040 | 0.061 | 0.096 | 0.157 | 0.259 |
| 1.35 | 0.042 | 0.069 | 0.099 | 0.158 | 0.262 |
| 2.30 | 0.039 | 0.063 | 0.103 | 0.171 | 0.282 |
| 4.00 | 0.037 | 0.065 | 0.097 | 0.178 | 0.301 |
| 6.00 | 0.040 | 0.067 | 0.101 | 0.180 | 0.307 |
| 8.00 | 0.039 | 0.064 | 0.095 | 0.185 | 0.322 |
| 10.00 | 0.041 | 0.059 | 0.095 | 0.199 | 0.344 |
| 12.00 | 0.041 | 0.063 | 0.096 | 0.190 | 0.341 |
| 14.00 | 0.041 | 0.064 | 0.106 | 0.193 | 0.341 |
| 16.00 | 0.039 | 0.058 | 0.094 | 0.199 | 0.318 |

U is the variance of an atom's position along one direction, for the atoms that kept to one site, with their mean position over each picosecond within 1 Å of it, and B = 8π²U is the thermal factor that diffraction would measure. Their errors are from the scatter among copies of one site, and from how far the run was off its temperature, and are doubled, since the copies don't move independently. The counts and the furthest move compare an atom's mean position in the last picosecond with that in the first, so they leave out vibration and fast turning. D is a sixth of the slope of the mean squared displacement, between a tenth and four tenths of the run. It is resolved if it's over three times its error, from resampling the atoms, and ten atoms went beyond 2 Å, or if it's over twice its error and five went beyond 6 Å. The element then diffuses if two went beyond 6 Å, and otherwise D is an upper limit. Short of that, it changes place if any atom went beyond 2 Å, and strays if over a quarter of its atoms didn't keep to one site. Otherwise it vibrates, off its site if half its atoms ended over 0.5 Å from any.

| T (K) | Element | Atoms | Kept one site | Median from a site (Å) | U (Å²) | B (Å²) | Over 2 Å | Over 6 Å | Furthest (Å) | D (cm²/s) | Verdict |
| --- | --- | --- | --- | --- | --- | --- | --- | --- | --- | --- | --- |
| 300 | F | 304 | 304 | 0.04 | 0.0163 ± 0.0004 | 1.28 ± 0.03 | 0 | 0 | 0.2 | not resolved | vibrates |
| 300 | Ge | 48 | 48 | 0.02 | 0.0094 ± 0.0003 | 0.74 ± 0.03 | 0 | 0 | 0.1 | not resolved | vibrates |
| 300 | La | 16 | 16 | 0.02 | 0.0065 ± 0.0002 | 0.51 ± 0.02 | 0 | 0 | 0.1 | not resolved | vibrates |
| 300 | Yb | 32 | 32 | 0.02 | 0.0066 ± 0.0002 | 0.52 ± 0.02 | 0 | 0 | 0.1 | not resolved | vibrates |
| 500 | F | 304 | 304 | 0.08 | 0.0264 ± 0.0005 | 2.09 ± 0.04 | 0 | 0 | 0.3 | not resolved | vibrates |
| 500 | Ge | 48 | 48 | 0.05 | 0.0153 ± 0.0005 | 1.21 ± 0.04 | 0 | 0 | 0.2 | not resolved | vibrates |
| 500 | La | 16 | 16 | 0.06 | 0.0101 ± 0.0003 | 0.80 ± 0.03 | 0 | 0 | 0.1 | not resolved | vibrates |
| 500 | Yb | 32 | 32 | 0.05 | 0.0106 ± 0.0003 | 0.84 ± 0.02 | 0 | 0 | 0.1 | not resolved | vibrates |
| 700 | F | 304 | 304 | 0.09 | 0.0404 ± 0.0013 | 3.19 ± 0.10 | 0 | 0 | 0.4 | not resolved | vibrates |
| 700 | Ge | 48 | 48 | 0.05 | 0.0247 ± 0.0010 | 1.95 ± 0.08 | 0 | 0 | 0.4 | not resolved | vibrates |
| 700 | La | 16 | 16 | 0.05 | 0.0157 ± 0.0006 | 1.24 ± 0.05 | 0 | 0 | 0.2 | not resolved | vibrates |
| 700 | Yb | 32 | 32 | 0.05 | 0.0162 ± 0.0006 | 1.28 ± 0.05 | 0 | 0 | 0.2 | not resolved | vibrates |
| 875 | F | 304 | 255 | 0.29 | 0.0591 ± 0.0017 | 4.67 ± 0.13 | 10 | 0 | 3.2 | at most 1.31e-7 ± 3.58e-8 | changes place |
| 875 | Ge | 48 | 42 | 0.20 | 0.0356 ± 0.0014 | 2.81 ± 0.11 | 0 | 0 | 1.1 | not resolved | vibrates |
| 875 | La | 16 | 16 | 0.29 | 0.0296 ± 0.0017 | 2.33 ± 0.14 | 0 | 0 | 0.6 | not resolved | vibrates |
| 875 | Yb | 32 | 32 | 0.22 | 0.0310 ± 0.0015 | 2.44 ± 0.12 | 0 | 0 | 0.4 | not resolved | vibrates |
| 1075 | F | 304 | 155 | 0.35 | 0.0848 ± 0.0032 | 6.70 ± 0.25 | 92 | 5 | 7.6 | 1.48e-6 ± 1.95e-7 | diffuses |
| 1075 | Ge | 48 | 35 | 0.26 | 0.0462 ± 0.0018 | 3.65 ± 0.14 | 0 | 0 | 1.5 | not resolved | strays |
| 1075 | La | 16 | 16 | 0.33 | 0.0496 ± 0.0031 | 3.91 ± 0.25 | 0 | 0 | 0.7 | not resolved | vibrates |
| 1075 | Yb | 32 | 28 | 0.32 | 0.0496 ± 0.0031 | 3.92 ± 0.25 | 0 | 0 | 1.2 | not resolved | vibrates |

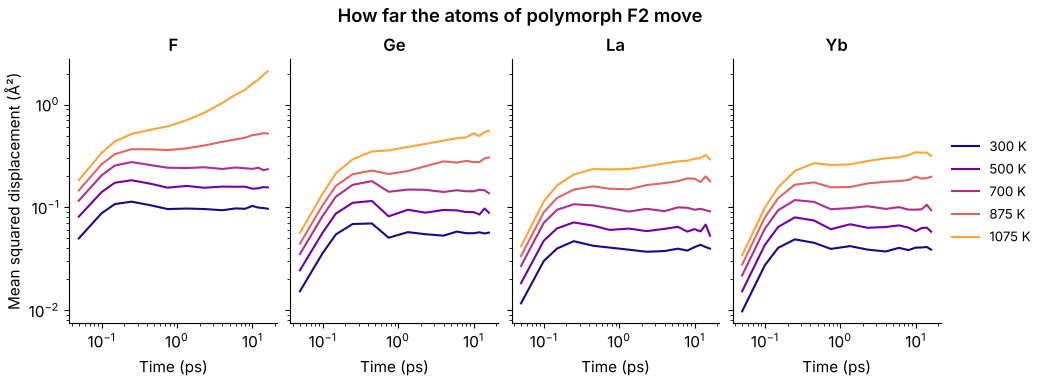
Each element's mean squared displacement against time in polymorph F2, with no defects put in. A level line is bounded motion, such as vibration or a group's turning, and one that keeps rising is hopping, diffusion or the sliding of layers or chains.

### Radial distributions

g(r) is the density of one element's atoms at a distance r from another's, over their mean density. It was gathered in the mean cell in steps of 0.05 Å, and is printed in steps of 0.1 Å from the first that isn't empty.

At 300 K:

| r (Å) | F–F | F–Ge | F–La | F–Yb | Ge–Ge | Ge–La | Ge–Yb | La–La | La–Yb | Yb–Yb |
| --- | --- | --- | --- | --- | --- | --- | --- | --- | --- | --- |
| 1.65 | 0 | 0.22 | 0 | 0 | 0 | 0 | 0 | 0 | 0 | 0 |
| 1.75 | 0 | 10.89 | 0 | 0 | 0 | 0 | 0 | 0 | 0 | 0 |
| 1.85 | 0 | 9.06 | 0 | 0 | 0 | 0 | 0 | 0 | 0 | 0 |
| 1.95 | 0 | 1.36 | 0 | 0.03 | 0 | 0 | 0 | 0 | 0 | 0 |
| 2.05 | 0 | 0.38 | 0 | 2.29 | 0 | 0 | 0 | 0 | 0 | 0 |
| 2.15 | 0 | 0.12 | 0.10 | 7.35 | 0 | 0 | 0 | 0 | 0 | 0 |
| 2.25 | 0.02 | 0.03 | 1.80 | 6.29 | 0 | 0 | 0 | 0 | 0 | 0 |
| 2.35 | 0.51 | 0.04 | 6.33 | 3.99 | 0 | 0 | 0 | 0 | 0 | 0 |
| 2.45 | 2.35 | 0.05 | 7.11 | 1.42 | 0 | 0 | 0 | 0 | 0 | 0 |
| 2.55 | 3.55 | 0.07 | 3.70 | 0.31 | 0 | 0 | 0 | 0 | 0 | 0 |
| 2.65 | 2.63 | 0.08 | 1.13 | 0.07 | 0 | 0 | 0 | 0 | 0 | 0 |
| 2.75 | 1.91 | 0.09 | 0.40 | 0.03 | 0 | 0 | 0 | 0 | 0 | 0 |
| 2.85 | 1.65 | 0.15 | 0.09 | 0.02 | 0 | 0 | 0 | 0 | 0 | 0 |
| 2.95 | 1.37 | 0.22 | 0.04 | 0.05 | 0 | 0 | 0 | 0 | 0 | 0 |
| 3.05 | 1.09 | 0.29 | 0.01 | 0.07 | 0 | 0 | 0 | 0 | 0 | 0 |
| 3.15 | 0.90 | 0.34 | 0.01 | 0.12 | 0 | 0 | 0 | 0 | 0 | 0 |
| 3.25 | 0.76 | 0.41 | 0.03 | 0.15 | 0.01 | 0 | 0 | 0 | 0 | 0 |
| 3.35 | 0.66 | 0.52 | 0.07 | 0.11 | 0.08 | 0 | 0 | 0 | 0 | 0 |
| 3.45 | 0.65 | 0.62 | 0.17 | 0.14 | 0.28 | 0 | 0 | 0 | 0 | 0.03 |
| 3.55 | 0.89 | 0.89 | 0.29 | 0.16 | 0.74 | 0 | 0.06 | 0 | 0 | 1.26 |
| 3.65 | 0.72 | 1.21 | 0.55 | 0.26 | 0.68 | 0 | 0.31 | 0 | 0.03 | 2.86 |
| 3.75 | 0.54 | 1.47 | 0.89 | 0.54 | 0.42 | 0.23 | 0.72 | 0 | 0.55 | 0.99 |
| 3.85 | 0.57 | 1.53 | 1.13 | 0.86 | 0.15 | 2.39 | 2.53 | 0 | 2.79 | 1.12 |
| 3.95 | 0.66 | 1.51 | 1.17 | 1.19 | 0.21 | 7.53 | 7.73 | 0 | 3.89 | 3.46 |
| 4.05 | 0.74 | 1.53 | 1.21 | 1.48 | 0.51 | 9.07 | 8.85 | 0 | 1.50 | 3.36 |
| 4.15 | 0.85 | 1.62 | 1.15 | 1.55 | 0.90 | 8.17 | 3.81 | 0 | 0.20 | 1.13 |
| 4.25 | 0.97 | 1.57 | 1.24 | 1.71 | 1.25 | 5.34 | 1.52 | 0 | 0.99 | 1.84 |
| 4.35 | 1.04 | 1.46 | 1.40 | 1.70 | 1.53 | 1.84 | 1.00 | 0 | 3.44 | 1.25 |
| 4.45 | 1.10 | 1.23 | 1.44 | 1.78 | 1.33 | 1.01 | 0.76 | 0 | 3.56 | 0.25 |
| 4.55 | 1.12 | 1.00 | 1.46 | 1.87 | 1.39 | 0.73 | 0.50 | 0 | 1.73 | 0.03 |
| 4.65 | 1.13 | 0.80 | 1.60 | 1.92 | 1.36 | 0.73 | 0.46 | 0 | 0.67 | 0 |
| 4.75 | 1.14 | 0.68 | 1.91 | 1.77 | 1.19 | 0.44 | 0.48 | 0 | 0.26 | 0 |
| 4.85 | 1.16 | 0.62 | 1.89 | 1.34 | 1.07 | 0.14 | 0.54 | 0 | 0.65 | 0 |
| 4.95 | 1.16 | 0.60 | 1.51 | 0.99 | 1.42 | 0.07 | 0.51 | 0 | 0.88 | 0 |
| 5.05 | 1.19 | 0.60 | 0.92 | 0.66 | 2.10 | 0 | 0.48 | 0 | 0.66 | 0 |
| 5.15 | 1.19 | 0.60 | 0.58 | 0.52 | 3.00 | 0 | 0.73 | 0 | 0.33 | 0.06 |
| 5.25 | 1.16 | 0.62 | 0.43 | 0.47 | 2.93 | 0 | 1.07 | 0 | 0.11 | 0.21 |
| 5.35 | 1.08 | 0.73 | 0.36 | 0.42 | 1.78 | 0 | 1.33 | 0.02 | 0.22 | 1.01 |
| 5.45 | 0.98 | 0.85 | 0.36 | 0.43 | 1.35 | 0.01 | 1.27 | 0.23 | 0.72 | 1.64 |
| 5.55 | 0.92 | 1.08 | 0.56 | 0.55 | 1.54 | 0.10 | 1.21 | 0.96 | 1.19 | 2.51 |
| 5.65 | 0.88 | 1.29 | 0.86 | 0.72 | 1.30 | 0.31 | 1.03 | 2.24 | 1.13 | 2.71 |
| 5.75 | 0.90 | 1.53 | 1.03 | 1.00 | 0.66 | 0.57 | 1.01 | 3.18 | 0.76 | 1.84 |
| 5.85 | 0.91 | 1.72 | 1.28 | 1.03 | 0.24 | 0.32 | 1.31 | 3.00 | 0.54 | 0.86 |
| 5.95 | 0.91 | 1.65 | 1.34 | 1.04 | 0.12 | 0.08 | 1.15 | 3.02 | 0.92 | 0.38 |

At 500 K:

| r (Å) | F–F | F–Ge | F–La | F–Yb | Ge–Ge | Ge–La | Ge–Yb | La–La | La–Yb | Yb–Yb |
| --- | --- | --- | --- | --- | --- | --- | --- | --- | --- | --- |
| 1.65 | 0 | 0.58 | 0 | 0 | 0 | 0 | 0 | 0 | 0 | 0 |
| 1.75 | 0 | 10.37 | 0 | 0 | 0 | 0 | 0 | 0 | 0 | 0 |
| 1.85 | 0 | 8.72 | 0 | 0 | 0 | 0 | 0 | 0 | 0 | 0 |
| 1.95 | 0 | 1.75 | 0 | 0.16 | 0 | 0 | 0 | 0 | 0 | 0 |
| 2.05 | 0 | 0.49 | 0 | 2.80 | 0 | 0 | 0 | 0 | 0 | 0 |
| 2.15 | 0.01 | 0.15 | 0.28 | 6.67 | 0 | 0 | 0 | 0 | 0 | 0 |
| 2.25 | 0.09 | 0.07 | 2.10 | 5.96 | 0 | 0 | 0 | 0 | 0 | 0 |
| 2.35 | 0.79 | 0.05 | 5.87 | 3.59 | 0 | 0 | 0 | 0 | 0 | 0 |
| 2.45 | 2.34 | 0.07 | 6.40 | 1.70 | 0 | 0 | 0 | 0 | 0 | 0 |
| 2.55 | 3.17 | 0.07 | 3.84 | 0.62 | 0 | 0 | 0 | 0 | 0 | 0 |
| 2.65 | 2.64 | 0.08 | 1.48 | 0.19 | 0 | 0 | 0 | 0 | 0 | 0 |
| 2.75 | 1.94 | 0.11 | 0.46 | 0.08 | 0 | 0 | 0 | 0 | 0 | 0 |
| 2.85 | 1.55 | 0.16 | 0.18 | 0.05 | 0 | 0 | 0 | 0 | 0 | 0 |
| 2.95 | 1.36 | 0.23 | 0.06 | 0.05 | 0 | 0 | 0 | 0 | 0 | 0 |
| 3.05 | 1.08 | 0.28 | 0.03 | 0.07 | 0 | 0 | 0 | 0 | 0 | 0 |
| 3.15 | 0.93 | 0.33 | 0.04 | 0.10 | 0 | 0 | 0 | 0 | 0 | 0 |
| 3.25 | 0.78 | 0.41 | 0.06 | 0.13 | 0.04 | 0 | 0.01 | 0 | 0 | 0 |
| 3.35 | 0.66 | 0.49 | 0.10 | 0.12 | 0.14 | 0 | 0.01 | 0 | 0 | 0.02 |
| 3.45 | 0.71 | 0.66 | 0.22 | 0.14 | 0.35 | 0 | 0.02 | 0 | 0 | 0.16 |
| 3.55 | 0.87 | 0.90 | 0.32 | 0.21 | 0.57 | 0 | 0.07 | 0 | 0 | 1.03 |
| 3.65 | 0.76 | 1.16 | 0.50 | 0.32 | 0.60 | 0.03 | 0.33 | 0 | 0.04 | 2.16 |
| 3.75 | 0.57 | 1.40 | 0.84 | 0.55 | 0.42 | 0.29 | 0.94 | 0 | 0.81 | 1.69 |
| 3.85 | 0.58 | 1.47 | 0.99 | 0.79 | 0.36 | 2.48 | 2.84 | 0 | 2.51 | 1.35 |
| 3.95 | 0.68 | 1.48 | 1.16 | 1.15 | 0.37 | 6.87 | 6.64 | 0 | 3.29 | 3.05 |
| 4.05 | 0.74 | 1.59 | 1.06 | 1.42 | 0.71 | 9.09 | 8.05 | 0 | 1.83 | 3.15 |
| 4.15 | 0.84 | 1.56 | 1.23 | 1.56 | 0.88 | 7.98 | 4.43 | 0 | 0.57 | 1.75 |
| 4.25 | 0.96 | 1.58 | 1.26 | 1.66 | 0.98 | 5.12 | 1.96 | 0 | 1.28 | 1.43 |
| 4.35 | 1.03 | 1.44 | 1.40 | 1.69 | 1.21 | 2.47 | 1.04 | 0 | 3.30 | 1.26 |
| 4.45 | 1.09 | 1.24 | 1.51 | 1.81 | 1.25 | 1.01 | 0.75 | 0 | 3.02 | 0.49 |
| 4.55 | 1.12 | 1.02 | 1.59 | 1.87 | 1.31 | 0.86 | 0.66 | 0 | 1.86 | 0.03 |
| 4.65 | 1.12 | 0.87 | 1.71 | 1.85 | 1.32 | 0.65 | 0.56 | 0 | 0.87 | 0.01 |
| 4.75 | 1.13 | 0.76 | 1.80 | 1.71 | 1.29 | 0.46 | 0.44 | 0 | 0.45 | 0 |
| 4.85 | 1.13 | 0.67 | 1.70 | 1.35 | 1.18 | 0.27 | 0.47 | 0 | 0.49 | 0 |
| 4.95 | 1.17 | 0.60 | 1.45 | 1.04 | 1.52 | 0.12 | 0.50 | 0 | 0.78 | 0 |
| 5.05 | 1.17 | 0.60 | 1.02 | 0.76 | 2.14 | 0.05 | 0.63 | 0 | 0.62 | 0.03 |
| 5.15 | 1.18 | 0.56 | 0.65 | 0.58 | 2.80 | 0.01 | 0.79 | 0.03 | 0.44 | 0.15 |
| 5.25 | 1.13 | 0.65 | 0.48 | 0.48 | 2.67 | 0 | 1.02 | 0.05 | 0.25 | 0.35 |
| 5.35 | 1.07 | 0.71 | 0.40 | 0.45 | 2.02 | 0.01 | 1.07 | 0.05 | 0.24 | 0.94 |
| 5.45 | 1.00 | 0.91 | 0.40 | 0.45 | 1.52 | 0.05 | 1.26 | 0.37 | 0.57 | 1.60 |
| 5.55 | 0.94 | 1.07 | 0.56 | 0.56 | 1.45 | 0.11 | 1.15 | 0.92 | 1.01 | 2.11 |
| 5.65 | 0.91 | 1.29 | 0.83 | 0.72 | 1.23 | 0.35 | 1.16 | 1.84 | 1.05 | 2.30 |
| 5.75 | 0.90 | 1.48 | 1.05 | 0.91 | 0.75 | 0.40 | 1.20 | 3.12 | 0.87 | 2.02 |
| 5.85 | 0.92 | 1.57 | 1.19 | 1.07 | 0.39 | 0.31 | 1.13 | 2.79 | 0.75 | 1.13 |
| 5.95 | 0.90 | 1.55 | 1.25 | 1.06 | 0.20 | 0.11 | 1.12 | 2.90 | 1.15 | 0.65 |

At 700 K:

| r (Å) | F–F | F–Ge | F–La | F–Yb | Ge–Ge | Ge–La | Ge–Yb | La–La | La–Yb | Yb–Yb |
| --- | --- | --- | --- | --- | --- | --- | --- | --- | --- | --- |
| 1.65 | 0 | 1.06 | 0 | 0 | 0 | 0 | 0 | 0 | 0 | 0 |
| 1.75 | 0 | 9.72 | 0 | 0 | 0 | 0 | 0 | 0 | 0 | 0 |
| 1.85 | 0 | 8.33 | 0 | 0.01 | 0 | 0 | 0 | 0 | 0 | 0 |
| 1.95 | 0 | 2.36 | 0 | 0.31 | 0 | 0 | 0 | 0 | 0 | 0 |
| 2.05 | 0 | 0.53 | 0.02 | 2.95 | 0 | 0 | 0 | 0 | 0 | 0 |
| 2.15 | 0.02 | 0.18 | 0.49 | 6.14 | 0 | 0 | 0 | 0 | 0 | 0 |
| 2.25 | 0.20 | 0.09 | 2.35 | 5.70 | 0 | 0 | 0 | 0 | 0 | 0 |
| 2.35 | 0.98 | 0.05 | 5.25 | 3.64 | 0 | 0 | 0 | 0 | 0 | 0 |
| 2.45 | 2.23 | 0.06 | 5.84 | 1.75 | 0 | 0 | 0 | 0 | 0 | 0 |
| 2.55 | 2.89 | 0.06 | 3.77 | 0.83 | 0 | 0 | 0 | 0 | 0 | 0 |
| 2.65 | 2.54 | 0.08 | 1.79 | 0.33 | 0 | 0 | 0 | 0 | 0 | 0 |
| 2.75 | 1.95 | 0.13 | 0.72 | 0.16 | 0 | 0 | 0 | 0 | 0 | 0 |
| 2.85 | 1.59 | 0.17 | 0.29 | 0.09 | 0 | 0 | 0 | 0 | 0 | 0 |
| 2.95 | 1.30 | 0.24 | 0.15 | 0.07 | 0 | 0 | 0 | 0 | 0 | 0 |
| 3.05 | 1.13 | 0.31 | 0.09 | 0.07 | 0.01 | 0 | 0 | 0 | 0 | 0 |
| 3.15 | 0.95 | 0.36 | 0.06 | 0.10 | 0.02 | 0 | 0 | 0 | 0 | 0 |
| 3.25 | 0.79 | 0.42 | 0.09 | 0.10 | 0.05 | 0 | 0 | 0 | 0 | 0 |
| 3.35 | 0.70 | 0.49 | 0.11 | 0.11 | 0.20 | 0 | 0.01 | 0 | 0 | 0.03 |
| 3.45 | 0.72 | 0.69 | 0.18 | 0.16 | 0.32 | 0 | 0.05 | 0 | 0 | 0.20 |
| 3.55 | 0.87 | 0.87 | 0.34 | 0.24 | 0.48 | 0 | 0.15 | 0 | 0.01 | 1.01 |
| 3.65 | 0.75 | 1.11 | 0.53 | 0.32 | 0.52 | 0.05 | 0.37 | 0 | 0.14 | 1.73 |
| 3.75 | 0.63 | 1.28 | 0.69 | 0.54 | 0.40 | 0.64 | 0.95 | 0 | 0.74 | 1.81 |
| 3.85 | 0.62 | 1.40 | 0.89 | 0.74 | 0.42 | 2.39 | 3.07 | 0 | 2.17 | 1.56 |
| 3.95 | 0.68 | 1.48 | 1.01 | 1.07 | 0.46 | 5.96 | 5.72 | 0 | 2.77 | 2.60 |
| 4.05 | 0.74 | 1.54 | 1.09 | 1.28 | 0.62 | 8.34 | 7.29 | 0 | 2.06 | 2.91 |
| 4.15 | 0.86 | 1.58 | 1.15 | 1.58 | 0.77 | 7.79 | 4.91 | 0 | 1.20 | 2.08 |
| 4.25 | 0.95 | 1.48 | 1.29 | 1.63 | 1.06 | 5.60 | 2.41 | 0 | 1.45 | 1.84 |
| 4.35 | 1.02 | 1.45 | 1.36 | 1.77 | 1.31 | 2.82 | 1.28 | 0 | 2.74 | 1.21 |
| 4.45 | 1.06 | 1.28 | 1.57 | 1.84 | 1.22 | 1.70 | 0.91 | 0 | 3.08 | 0.55 |
| 4.55 | 1.12 | 1.08 | 1.77 | 1.90 | 1.28 | 1.04 | 0.58 | 0 | 1.92 | 0.08 |
| 4.65 | 1.12 | 0.93 | 1.77 | 1.79 | 1.25 | 0.67 | 0.50 | 0 | 0.88 | 0.02 |
| 4.75 | 1.11 | 0.80 | 1.79 | 1.61 | 1.29 | 0.47 | 0.59 | 0 | 0.44 | 0.01 |
| 4.85 | 1.14 | 0.69 | 1.66 | 1.35 | 1.13 | 0.29 | 0.58 | 0 | 0.45 | 0 |
| 4.95 | 1.13 | 0.65 | 1.36 | 1.09 | 1.47 | 0.11 | 0.50 | 0 | 0.40 | 0.03 |
| 5.05 | 1.16 | 0.61 | 1.01 | 0.85 | 2.07 | 0.04 | 0.64 | 0 | 0.64 | 0.08 |
| 5.15 | 1.15 | 0.62 | 0.74 | 0.64 | 2.55 | 0.01 | 0.65 | 0 | 0.52 | 0.19 |
| 5.25 | 1.13 | 0.64 | 0.56 | 0.54 | 2.58 | 0 | 0.96 | 0 | 0.56 | 0.41 |
| 5.35 | 1.06 | 0.74 | 0.45 | 0.47 | 2.18 | 0 | 1.01 | 0.07 | 0.50 | 0.74 |
| 5.45 | 1.03 | 0.89 | 0.42 | 0.46 | 1.64 | 0.04 | 1.23 | 0.14 | 0.67 | 1.23 |
| 5.55 | 0.96 | 1.06 | 0.59 | 0.52 | 1.34 | 0.17 | 1.17 | 0.52 | 0.90 | 2.00 |
| 5.65 | 0.92 | 1.24 | 0.75 | 0.70 | 1.25 | 0.33 | 1.30 | 1.73 | 1.10 | 2.18 |
| 5.75 | 0.92 | 1.40 | 0.99 | 0.91 | 0.97 | 0.29 | 1.14 | 1.97 | 0.96 | 2.01 |
| 5.85 | 0.90 | 1.49 | 1.14 | 1.02 | 0.56 | 0.27 | 1.14 | 3.15 | 0.94 | 1.49 |
| 5.95 | 0.91 | 1.52 | 1.22 | 1.06 | 0.36 | 0.17 | 1.05 | 3.72 | 1.13 | 0.97 |

At 875 K:

| r (Å) | F–F | F–Ge | F–La | F–Yb | Ge–Ge | Ge–La | Ge–Yb | La–La | La–Yb | Yb–Yb |
| --- | --- | --- | --- | --- | --- | --- | --- | --- | --- | --- |
| 1.55 | 0 | 0.01 | 0 | 0 | 0 | 0 | 0 | 0 | 0 | 0 |
| 1.65 | 0 | 1.53 | 0 | 0 | 0 | 0 | 0 | 0 | 0 | 0 |
| 1.75 | 0 | 9.08 | 0 | 0 | 0 | 0 | 0 | 0 | 0 | 0 |
| 1.85 | 0 | 8.25 | 0 | 0.02 | 0 | 0 | 0 | 0 | 0 | 0 |
| 1.95 | 0 | 2.53 | 0 | 0.56 | 0 | 0 | 0 | 0 | 0 | 0 |
| 2.05 | 0 | 0.66 | 0.07 | 3.53 | 0 | 0 | 0 | 0 | 0 | 0 |
| 2.15 | 0.04 | 0.21 | 0.88 | 5.87 | 0 | 0 | 0 | 0 | 0 | 0 |
| 2.25 | 0.32 | 0.12 | 2.67 | 4.99 | 0 | 0 | 0 | 0 | 0 | 0 |
| 2.35 | 1.14 | 0.10 | 5.01 | 3.18 | 0 | 0 | 0 | 0 | 0 | 0 |
| 2.45 | 2.16 | 0.08 | 5.02 | 1.74 | 0 | 0 | 0 | 0 | 0 | 0 |
| 2.55 | 2.71 | 0.09 | 3.44 | 0.96 | 0 | 0 | 0 | 0 | 0 | 0 |
| 2.65 | 2.47 | 0.12 | 1.82 | 0.47 | 0 | 0 | 0 | 0 | 0 | 0 |
| 2.75 | 1.97 | 0.17 | 0.87 | 0.31 | 0 | 0 | 0 | 0 | 0 | 0 |
| 2.85 | 1.56 | 0.19 | 0.41 | 0.20 | 0 | 0 | 0 | 0 | 0 | 0 |
| 2.95 | 1.28 | 0.25 | 0.23 | 0.15 | 0 | 0 | 0 | 0 | 0 | 0 |
| 3.05 | 1.09 | 0.30 | 0.18 | 0.12 | 0.01 | 0 | 0 | 0 | 0 | 0 |
| 3.15 | 0.92 | 0.34 | 0.18 | 0.11 | 0.02 | 0 | 0 | 0 | 0 | 0 |
| 3.25 | 0.79 | 0.41 | 0.16 | 0.10 | 0.05 | 0 | 0.04 | 0 | 0 | 0 |
| 3.35 | 0.70 | 0.52 | 0.24 | 0.11 | 0.11 | 0 | 0.08 | 0 | 0 | 0 |
| 3.45 | 0.73 | 0.65 | 0.30 | 0.17 | 0.22 | 0.03 | 0.16 | 0 | 0 | 0.07 |
| 3.55 | 0.86 | 0.81 | 0.39 | 0.25 | 0.37 | 0.05 | 0.29 | 0 | 0 | 0.25 |
| 3.65 | 0.80 | 1.00 | 0.43 | 0.38 | 0.69 | 0.24 | 0.66 | 0 | 0.05 | 0.65 |
| 3.75 | 0.68 | 1.14 | 0.58 | 0.56 | 0.70 | 0.95 | 1.36 | 0 | 0.11 | 0.93 |
| 3.85 | 0.66 | 1.32 | 0.81 | 0.79 | 0.82 | 2.62 | 3.29 | 0 | 0.46 | 1.22 |
| 3.95 | 0.72 | 1.47 | 0.93 | 1.02 | 0.90 | 5.39 | 5.87 | 0 | 1.17 | 2.17 |
| 4.05 | 0.79 | 1.53 | 1.17 | 1.26 | 0.94 | 7.91 | 5.89 | 0 | 1.94 | 3.25 |
| 4.15 | 0.86 | 1.56 | 1.27 | 1.43 | 0.99 | 7.95 | 4.37 | 0 | 2.93 | 3.42 |
| 4.25 | 0.97 | 1.54 | 1.32 | 1.60 | 0.98 | 5.27 | 2.61 | 0 | 3.72 | 2.64 |
| 4.35 | 0.99 | 1.41 | 1.46 | 1.74 | 0.87 | 2.56 | 1.43 | 0 | 4.14 | 1.43 |
| 4.45 | 1.07 | 1.32 | 1.52 | 1.84 | 0.77 | 1.12 | 0.93 | 0 | 2.90 | 0.66 |
| 4.55 | 1.10 | 1.16 | 1.66 | 1.81 | 0.93 | 0.66 | 0.74 | 0 | 1.48 | 0.23 |
| 4.65 | 1.10 | 0.97 | 1.75 | 1.73 | 0.78 | 0.46 | 0.62 | 0.13 | 0.74 | 0.05 |
| 4.75 | 1.09 | 0.86 | 1.78 | 1.56 | 0.84 | 0.41 | 0.58 | 0.13 | 0.43 | 0.01 |
| 4.85 | 1.07 | 0.73 | 1.59 | 1.34 | 1.03 | 0.47 | 0.63 | 0.18 | 0.38 | 0.02 |
| 4.95 | 1.10 | 0.67 | 1.30 | 1.04 | 1.43 | 0.46 | 0.69 | 0.20 | 0.32 | 0.08 |
| 5.05 | 1.14 | 0.64 | 1.00 | 0.88 | 1.94 | 0.42 | 0.65 | 0.50 | 0.38 | 0.18 |
| 5.15 | 1.12 | 0.65 | 0.72 | 0.69 | 2.60 | 0.39 | 0.69 | 0.61 | 0.31 | 0.29 |
| 5.25 | 1.11 | 0.71 | 0.55 | 0.58 | 2.85 | 0.37 | 0.84 | 1.10 | 0.32 | 0.60 |
| 5.35 | 1.07 | 0.80 | 0.49 | 0.54 | 2.70 | 0.36 | 0.89 | 1.31 | 0.28 | 0.85 |
| 5.45 | 1.02 | 0.93 | 0.48 | 0.57 | 2.01 | 0.36 | 1.09 | 1.29 | 0.22 | 1.18 |
| 5.55 | 0.99 | 1.06 | 0.65 | 0.64 | 1.44 | 0.31 | 1.18 | 1.89 | 0.25 | 1.47 |
| 5.65 | 0.95 | 1.21 | 0.76 | 0.78 | 0.84 | 0.25 | 1.25 | 1.31 | 0.50 | 1.57 |
| 5.75 | 0.94 | 1.29 | 0.98 | 0.93 | 0.56 | 0.19 | 1.28 | 1.48 | 0.69 | 1.63 |
| 5.85 | 0.92 | 1.37 | 1.25 | 0.99 | 0.49 | 0.09 | 1.07 | 1.32 | 1.01 | 1.45 |
| 5.95 | 0.94 | 1.34 | 1.24 | 1.02 | 0.42 | 0.05 | 0.97 | 1.56 | 1.76 | 1.45 |

At 1075 K:

| r (Å) | F–F | F–Ge | F–La | F–Yb | Ge–Ge | Ge–La | Ge–Yb | La–La | La–Yb | Yb–Yb |
| --- | --- | --- | --- | --- | --- | --- | --- | --- | --- | --- |
| 1.55 | 0 | 0.02 | 0 | 0 | 0 | 0 | 0 | 0 | 0 | 0 |
| 1.65 | 0 | 1.87 | 0 | 0 | 0 | 0 | 0 | 0 | 0 | 0 |
| 1.75 | 0 | 8.86 | 0 | 0 | 0 | 0 | 0 | 0 | 0 | 0 |
| 1.85 | 0 | 7.46 | 0 | 0.03 | 0 | 0 | 0 | 0 | 0 | 0 |
| 1.95 | 0 | 2.93 | 0 | 0.79 | 0 | 0 | 0 | 0 | 0 | 0 |
| 2.05 | 0.01 | 0.89 | 0.11 | 3.78 | 0 | 0 | 0 | 0 | 0 | 0 |
| 2.15 | 0.08 | 0.32 | 1.02 | 5.62 | 0 | 0 | 0 | 0 | 0 | 0 |
| 2.25 | 0.41 | 0.15 | 2.99 | 4.58 | 0 | 0 | 0 | 0 | 0 | 0 |
| 2.35 | 1.18 | 0.12 | 4.56 | 2.84 | 0 | 0 | 0 | 0 | 0 | 0 |
| 2.45 | 2.10 | 0.13 | 4.36 | 1.74 | 0 | 0 | 0 | 0 | 0 | 0 |
| 2.55 | 2.49 | 0.12 | 3.31 | 0.95 | 0 | 0 | 0 | 0 | 0 | 0 |
| 2.65 | 2.35 | 0.18 | 1.90 | 0.64 | 0 | 0 | 0 | 0 | 0 | 0 |
| 2.75 | 1.92 | 0.20 | 1.05 | 0.35 | 0 | 0 | 0 | 0 | 0 | 0 |
| 2.85 | 1.56 | 0.21 | 0.60 | 0.28 | 0 | 0 | 0 | 0 | 0 | 0 |
| 2.95 | 1.31 | 0.27 | 0.37 | 0.19 | 0.01 | 0 | 0 | 0 | 0 | 0 |
| 3.05 | 1.12 | 0.31 | 0.22 | 0.14 | 0.04 | 0 | 0 | 0 | 0 | 0 |
| 3.15 | 0.94 | 0.32 | 0.21 | 0.15 | 0.02 | 0 | 0.01 | 0 | 0 | 0 |
| 3.25 | 0.83 | 0.45 | 0.20 | 0.13 | 0.11 | 0.01 | 0.02 | 0 | 0 | 0.02 |
| 3.35 | 0.76 | 0.50 | 0.25 | 0.18 | 0.16 | 0.04 | 0.13 | 0 | 0 | 0.02 |
| 3.45 | 0.81 | 0.68 | 0.26 | 0.22 | 0.29 | 0.05 | 0.25 | 0 | 0 | 0.21 |
| 3.55 | 0.87 | 0.79 | 0.31 | 0.29 | 0.40 | 0.27 | 0.40 | 0 | 0.03 | 0.43 |
| 3.65 | 0.81 | 0.94 | 0.47 | 0.42 | 0.55 | 0.42 | 0.74 | 0 | 0.17 | 0.82 |
| 3.75 | 0.71 | 1.06 | 0.59 | 0.57 | 0.67 | 1.04 | 1.60 | 0 | 0.36 | 0.98 |
| 3.85 | 0.68 | 1.22 | 0.73 | 0.76 | 0.89 | 2.46 | 3.41 | 0 | 0.56 | 1.33 |
| 3.95 | 0.71 | 1.33 | 0.91 | 0.99 | 0.88 | 4.95 | 4.91 | 0 | 0.91 | 2.18 |
| 4.05 | 0.79 | 1.41 | 1.09 | 1.20 | 0.96 | 6.95 | 5.20 | 0 | 1.41 | 2.85 |
| 4.15 | 0.87 | 1.48 | 1.24 | 1.41 | 0.88 | 7.03 | 3.86 | 0 | 2.31 | 3.02 |
| 4.25 | 0.92 | 1.52 | 1.37 | 1.58 | 0.94 | 5.97 | 2.68 | 0 | 3.45 | 2.74 |
| 4.35 | 1.00 | 1.49 | 1.51 | 1.70 | 0.86 | 3.01 | 1.83 | 0 | 3.58 | 1.57 |
| 4.45 | 1.03 | 1.32 | 1.57 | 1.75 | 0.77 | 1.73 | 1.23 | 0 | 2.70 | 0.73 |
| 4.55 | 1.07 | 1.20 | 1.66 | 1.77 | 0.75 | 1.16 | 1.02 | 0 | 1.62 | 0.24 |
| 4.65 | 1.08 | 1.08 | 1.79 | 1.67 | 0.80 | 0.65 | 0.85 | 0.03 | 1.09 | 0.11 |
| 4.75 | 1.08 | 0.95 | 1.65 | 1.48 | 0.78 | 0.50 | 0.77 | 0.03 | 0.57 | 0.05 |
| 4.85 | 1.09 | 0.81 | 1.53 | 1.33 | 1.03 | 0.42 | 0.69 | 0.09 | 0.53 | 0.08 |
| 4.95 | 1.11 | 0.75 | 1.35 | 1.10 | 1.39 | 0.43 | 0.66 | 0.06 | 0.48 | 0.11 |
| 5.05 | 1.11 | 0.71 | 1.03 | 0.95 | 1.88 | 0.31 | 0.69 | 0.23 | 0.51 | 0.22 |
| 5.15 | 1.12 | 0.73 | 0.82 | 0.78 | 2.36 | 0.41 | 0.68 | 0.33 | 0.50 | 0.35 |
| 5.25 | 1.10 | 0.76 | 0.67 | 0.68 | 2.64 | 0.25 | 0.79 | 0.49 | 0.51 | 0.67 |
| 5.35 | 1.08 | 0.81 | 0.57 | 0.63 | 2.37 | 0.27 | 0.89 | 0.80 | 0.46 | 0.79 |
| 5.45 | 1.05 | 0.91 | 0.54 | 0.62 | 2.16 | 0.32 | 1.02 | 1.26 | 0.46 | 1.28 |
| 5.55 | 1.01 | 1.01 | 0.64 | 0.68 | 1.67 | 0.27 | 1.05 | 0.98 | 0.52 | 1.31 |
| 5.65 | 0.97 | 1.11 | 0.74 | 0.77 | 1.31 | 0.20 | 1.12 | 1.85 | 0.69 | 1.55 |
| 5.75 | 0.95 | 1.19 | 0.94 | 0.93 | 0.92 | 0.24 | 1.10 | 1.92 | 0.83 | 1.55 |
| 5.85 | 0.94 | 1.27 | 1.07 | 0.95 | 0.65 | 0.16 | 1.05 | 2.00 | 1.15 | 1.42 |
| 5.95 | 0.94 | 1.27 | 1.12 | 0.97 | 0.51 | 0.17 | 0.96 | 1.83 | 1.93 | 1.42 |

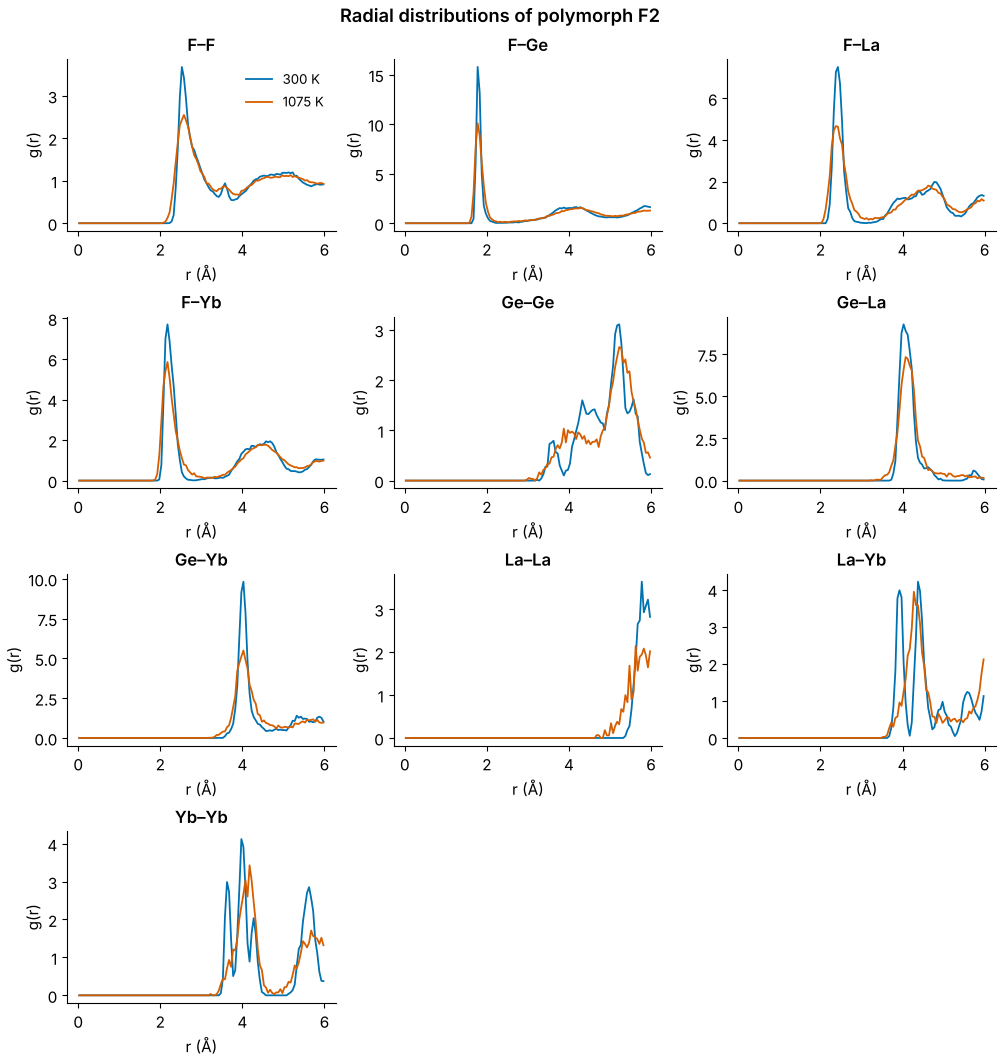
The radial distribution of each pair of elements in polymorph F2, at 300 and 1075 K.

The number of neighbours is the integral of 4πr²ρ g(r) out to the minimum after the first peak, on the finer steps. A peak under 0.8 doesn't count, and a pair is left out unless g(r), smoothed, then falls to under 1 and under 0.6 of the peak within the range gathered.

| T (K) | Pair | Peak (Å) | Height | Minimum (Å) | Of the second round the first | Of the first round the second |
| --- | --- | --- | --- | --- | --- | --- |
| 300 | F–F | 2.53 | 3.7 | 3.80 | 11.67 | 11.67 |
| 500 | F–F | 2.53 | 3.2 | 3.85 | 11.90 | 11.90 |
| 700 | F–F | 2.58 | 2.9 | 3.85 | 11.83 | 11.83 |
| 875 | F–F | 2.58 | 2.7 | 3.85 | 11.73 | 11.73 |
| 1075 | F–F | 2.58 | 2.5 | 3.90 | 11.96 | 11.96 |
| 300 | F–Ge | 1.78 | 15.8 | 2.35 | 0.79 | 5.01 |
| 500 | F–Ge | 1.78 | 13.5 | 2.35 | 0.79 | 5.01 |
| 700 | F–Ge | 1.78 | 11.9 | 2.45 | 0.79 | 5.01 |
| 875 | F–Ge | 1.78 | 10.7 | 2.45 | 0.79 | 5.02 |
| 1075 | F–Ge | 1.78 | 10.1 | 2.50 | 0.79 | 5.03 |
| 300 | F–La | 2.43 | 7.5 | 3.15 | 0.45 | 8.50 |
| 500 | F–La | 2.43 | 6.9 | 3.10 | 0.45 | 8.49 |
| 700 | F–La | 2.43 | 6.1 | 3.20 | 0.45 | 8.53 |
| 875 | F–La | 2.38 | 5.5 | 3.20 | 0.45 | 8.46 |
| 1075 | F–La | 2.38 | 4.7 | 3.20 | 0.44 | 8.35 |
| 300 | F–Yb | 2.18 | 7.7 | 2.85 | 0.79 | 7.51 |
| 500 | F–Yb | 2.18 | 7.2 | 2.90 | 0.79 | 7.53 |
| 700 | F–Yb | 2.18 | 6.2 | 3.00 | 0.80 | 7.56 |
| 875 | F–Yb | 2.18 | 6.0 | 3.25 | 0.81 | 7.70 |
| 1075 | F–Yb | 2.18 | 5.8 | 3.20 | 0.79 | 7.54 |
| 300 | Ge–La | 4.03 | 9.3 | 5.20 | 2.33 | 7.00 |
| 500 | Ge–La | 4.08 | 9.3 | 5.30 | 2.33 | 7.00 |
| 700 | Ge–La | 4.03 | 8.4 | 5.30 | 2.33 | 7.00 |
| 300 | Ge–Yb | 4.03 | 9.8 | 4.70 | 3.38 | 5.07 |
| 500 | Ge–Yb | 4.03 | 8.8 | 4.85 | 3.49 | 5.24 |
| 700 | Ge–Yb | 4.03 | 7.5 | 4.65 | 3.30 | 4.95 |
| 875 | Ge–Yb | 3.98 | 6.3 | 4.75 | 3.35 | 5.02 |
| 1075 | Ge–Yb | 4.03 | 5.5 | 5.05 | 3.65 | 5.48 |
| 300 | La–Yb | 3.93 | 4.0 | 4.20 | 1.00 | 0.50 |
| 500 | La–Yb | 3.98 | 3.5 | 4.20 | 1.01 | 0.51 |
| 875 | La–Yb | 4.33 | 4.4 | 5.50 | 3.01 | 1.51 |
| 1075 | La–Yb | 4.28 | 3.9 | 5.45 | 3.00 | 1.50 |
| 500 | Yb–Yb | 3.98 | 3.4 | 4.80 | 2.00 | 2.00 |
| 700 | Yb–Yb | 4.03 | 3.1 | 4.80 | 2.00 | 2.00 |
| 875 | Yb–Yb | 4.17 | 3.7 | 4.80 | 2.00 | 2.00 |
| 1075 | Yb–Yb | 4.17 | 3.4 | 4.80 | 2.00 | 2.00 |

### Vibrational spectra

Each element's spectrum is the power of the Fourier transform of its velocities, in overlapping windows of 4 ps, with the frequencies corrected for the time step. For comparison the 1200 harmonic modes of the same box were found at 0 K by finite displacements, up to 21.5 THz, and none is imaginary beyond 0.3i THz. The difference between the two is from expansion and anharmonic motion.

The spectrum of F in 1/THz, smoothed by a Gaussian of σ = 0.30 THz, up to 24.2 THz and without the empty rows:

| THz | Harmonic | 300 K | 500 K | 700 K | 875 K | 1075 K |
| --- | --- | --- | --- | --- | --- | --- |
| 0.25 | 0.002 | 0.001 | 0.001 | 0.002 | 0.003 | 0.006 |
| 0.75 | 0.006 | 0.008 | 0.008 | 0.009 | 0.012 | 0.017 |
| 1.25 | 0.020 | 0.022 | 0.023 | 0.023 | 0.028 | 0.032 |
| 1.75 | 0.035 | 0.039 | 0.040 | 0.039 | 0.044 | 0.046 |
| 2.25 | 0.049 | 0.054 | 0.052 | 0.053 | 0.056 | 0.059 |
| 2.75 | 0.056 | 0.064 | 0.062 | 0.063 | 0.068 | 0.070 |
| 3.25 | 0.070 | 0.074 | 0.072 | 0.074 | 0.075 | 0.075 |
| 3.75 | 0.076 | 0.079 | 0.078 | 0.079 | 0.078 | 0.076 |
| 4.25 | 0.078 | 0.078 | 0.074 | 0.075 | 0.075 | 0.072 |
| 4.75 | 0.074 | 0.072 | 0.068 | 0.069 | 0.069 | 0.067 |
| 5.25 | 0.067 | 0.068 | 0.067 | 0.066 | 0.066 | 0.065 |
| 5.75 | 0.067 | 0.066 | 0.068 | 0.067 | 0.070 | 0.070 |
| 6.25 | 0.068 | 0.072 | 0.073 | 0.079 | 0.081 | 0.081 |
| 6.75 | 0.095 | 0.091 | 0.085 | 0.090 | 0.087 | 0.084 |
| 7.25 | 0.082 | 0.078 | 0.078 | 0.079 | 0.077 | 0.073 |
| 7.75 | 0.065 | 0.058 | 0.062 | 0.063 | 0.059 | 0.060 |
| 8.25 | 0.042 | 0.047 | 0.048 | 0.050 | 0.048 | 0.049 |
| 8.75 | 0.041 | 0.043 | 0.046 | 0.047 | 0.046 | 0.050 |
| 9.25 | 0.057 | 0.058 | 0.065 | 0.067 | 0.062 | 0.066 |
| 9.75 | 0.100 | 0.090 | 0.092 | 0.088 | 0.083 | 0.084 |
| 10.25 | 0.095 | 0.093 | 0.093 | 0.089 | 0.086 | 0.087 |
| 10.75 | 0.074 | 0.078 | 0.081 | 0.078 | 0.077 | 0.074 |
| 11.25 | 0.061 | 0.064 | 0.067 | 0.064 | 0.060 | 0.058 |
| 11.75 | 0.057 | 0.053 | 0.054 | 0.050 | 0.045 | 0.045 |
| 12.25 | 0.042 | 0.043 | 0.042 | 0.040 | 0.038 | 0.039 |
| 12.75 | 0.044 | 0.037 | 0.036 | 0.034 | 0.037 | 0.037 |
| 13.25 | 0.027 | 0.028 | 0.031 | 0.031 | 0.036 | 0.035 |
| 13.75 | 0.018 | 0.029 | 0.032 | 0.033 | 0.034 | 0.034 |
| 14.25 | 0.037 | 0.035 | 0.034 | 0.036 | 0.033 | 0.032 |
| 14.75 | 0.044 | 0.037 | 0.034 | 0.032 | 0.030 | 0.030 |
| 15.25 | 0.040 | 0.029 | 0.028 | 0.027 | 0.027 | 0.027 |
| 15.75 | 0.021 | 0.024 | 0.025 | 0.026 | 0.026 | 0.025 |
| 16.25 | 0.022 | 0.025 | 0.026 | 0.025 | 0.025 | 0.025 |
| 16.75 | 0.024 | 0.025 | 0.026 | 0.025 | 0.026 | 0.025 |
| 17.25 | 0.025 | 0.024 | 0.025 | 0.025 | 0.026 | 0.025 |
| 17.75 | 0.024 | 0.024 | 0.024 | 0.024 | 0.026 | 0.025 |
| 18.25 | 0.019 | 0.023 | 0.024 | 0.024 | 0.026 | 0.024 |
| 18.75 | 0.025 | 0.026 | 0.026 | 0.024 | 0.024 | 0.025 |
| 19.25 | 0.026 | 0.026 | 0.028 | 0.028 | 0.026 | 0.027 |
| 19.75 | 0.028 | 0.033 | 0.032 | 0.033 | 0.030 | 0.027 |
| 20.25 | 0.046 | 0.038 | 0.031 | 0.028 | 0.025 | 0.021 |
| 20.75 | 0.033 | 0.024 | 0.017 | 0.015 | 0.014 | 0.014 |
| 21.25 | 0.012 | 0.009 | 0.007 | 0.007 | 0.008 | 0.008 |
| 21.75 | 0.003 | 0.003 | 0.003 | 0.004 | 0.005 | 0.005 |
| 22.25 | 0.000 | 0.001 | 0.002 | 0.003 | 0.003 | 0.004 |
| 22.75 | 0.000 | 0.001 | 0.001 | 0.002 | 0.003 | 0.003 |
| 23.25 | 0.000 | 0.001 | 0.001 | 0.002 | 0.002 | 0.002 |
| 23.75 | 0.000 | 0.001 | 0.001 | 0.001 | 0.002 | 0.002 |
| 24.25 | 0.000 | 0.001 | 0.001 | 0.001 | 0.001 | 0.002 |

The spectrum of Ge in 1/THz, smoothed by a Gaussian of σ = 0.30 THz, up to 24.2 THz and without the empty rows:

| THz | Harmonic | 300 K | 500 K | 700 K | 875 K | 1075 K |
| --- | --- | --- | --- | --- | --- | --- |
| 0.25 | 0.006 | 0.004 | 0.004 | 0.006 | 0.009 | 0.015 |
| 0.75 | 0.022 | 0.030 | 0.032 | 0.038 | 0.037 | 0.050 |
| 1.25 | 0.082 | 0.082 | 0.089 | 0.085 | 0.078 | 0.093 |
| 1.75 | 0.105 | 0.102 | 0.100 | 0.096 | 0.103 | 0.113 |
| 2.25 | 0.105 | 0.103 | 0.099 | 0.100 | 0.110 | 0.114 |
| 2.75 | 0.105 | 0.112 | 0.109 | 0.110 | 0.115 | 0.119 |
| 3.25 | 0.111 | 0.119 | 0.115 | 0.119 | 0.114 | 0.114 |
| 3.75 | 0.108 | 0.114 | 0.111 | 0.110 | 0.108 | 0.104 |
| 4.25 | 0.101 | 0.101 | 0.093 | 0.093 | 0.094 | 0.087 |
| 4.75 | 0.082 | 0.078 | 0.073 | 0.074 | 0.077 | 0.066 |
| 5.25 | 0.056 | 0.056 | 0.054 | 0.056 | 0.059 | 0.052 |
| 5.75 | 0.045 | 0.045 | 0.044 | 0.045 | 0.047 | 0.042 |
| 6.25 | 0.041 | 0.035 | 0.034 | 0.037 | 0.038 | 0.037 |
| 6.75 | 0.029 | 0.030 | 0.027 | 0.031 | 0.032 | 0.032 |
| 7.25 | 0.023 | 0.026 | 0.025 | 0.028 | 0.029 | 0.028 |
| 7.75 | 0.020 | 0.023 | 0.024 | 0.027 | 0.027 | 0.026 |
| 8.25 | 0.016 | 0.021 | 0.023 | 0.026 | 0.025 | 0.026 |
| 8.75 | 0.022 | 0.022 | 0.025 | 0.027 | 0.025 | 0.030 |
| 9.25 | 0.028 | 0.031 | 0.035 | 0.039 | 0.039 | 0.045 |
| 9.75 | 0.059 | 0.063 | 0.066 | 0.077 | 0.070 | 0.080 |
| 10.25 | 0.119 | 0.123 | 0.122 | 0.124 | 0.112 | 0.112 |
| 10.75 | 0.149 | 0.141 | 0.137 | 0.126 | 0.125 | 0.108 |
| 11.25 | 0.109 | 0.101 | 0.102 | 0.090 | 0.091 | 0.077 |
| 11.75 | 0.063 | 0.054 | 0.057 | 0.048 | 0.047 | 0.043 |
| 12.25 | 0.018 | 0.020 | 0.022 | 0.022 | 0.023 | 0.022 |
| 12.75 | 0.008 | 0.010 | 0.011 | 0.013 | 0.015 | 0.015 |
| 13.25 | 0.004 | 0.007 | 0.008 | 0.010 | 0.012 | 0.012 |
| 13.75 | 0.002 | 0.006 | 0.008 | 0.010 | 0.011 | 0.011 |
| 14.25 | 0.005 | 0.008 | 0.009 | 0.010 | 0.011 | 0.011 |
| 14.75 | 0.008 | 0.009 | 0.010 | 0.011 | 0.011 | 0.012 |
| 15.25 | 0.011 | 0.009 | 0.011 | 0.012 | 0.013 | 0.013 |
| 15.75 | 0.008 | 0.011 | 0.014 | 0.016 | 0.016 | 0.016 |
| 16.25 | 0.011 | 0.017 | 0.020 | 0.020 | 0.020 | 0.019 |
| 16.75 | 0.020 | 0.024 | 0.026 | 0.024 | 0.024 | 0.024 |
| 17.25 | 0.032 | 0.027 | 0.029 | 0.029 | 0.028 | 0.027 |
| 17.75 | 0.032 | 0.031 | 0.031 | 0.031 | 0.032 | 0.028 |
| 18.25 | 0.029 | 0.034 | 0.034 | 0.033 | 0.033 | 0.029 |
| 18.75 | 0.044 | 0.042 | 0.039 | 0.033 | 0.030 | 0.027 |
| 19.25 | 0.048 | 0.039 | 0.038 | 0.031 | 0.026 | 0.025 |
| 19.75 | 0.041 | 0.034 | 0.030 | 0.024 | 0.021 | 0.021 |
| 20.25 | 0.034 | 0.022 | 0.019 | 0.016 | 0.016 | 0.017 |
| 20.75 | 0.015 | 0.015 | 0.013 | 0.012 | 0.011 | 0.012 |
| 21.25 | 0.014 | 0.010 | 0.007 | 0.007 | 0.006 | 0.008 |
| 21.75 | 0.005 | 0.004 | 0.003 | 0.004 | 0.004 | 0.005 |
| 22.25 | 0.000 | 0.001 | 0.002 | 0.003 | 0.003 | 0.004 |
| 22.75 | 0.000 | 0.001 | 0.001 | 0.002 | 0.002 | 0.003 |
| 23.25 | 0.000 | 0.001 | 0.001 | 0.002 | 0.002 | 0.002 |
| 23.75 | 0.000 | 0.001 | 0.001 | 0.001 | 0.002 | 0.002 |
| 24.25 | 0.000 | 0.000 | 0.001 | 0.001 | 0.001 | 0.002 |

The spectrum of La in 1/THz, smoothed by a Gaussian of σ = 0.30 THz, up to 24.2 THz and without the empty rows:

| THz | Harmonic | 300 K | 500 K | 700 K | 875 K | 1075 K |
| --- | --- | --- | --- | --- | --- | --- |
| 0.25 | 0.012 | 0.006 | 0.005 | 0.007 | 0.011 | 0.017 |
| 0.75 | 0.028 | 0.033 | 0.033 | 0.038 | 0.051 | 0.064 |
| 1.25 | 0.076 | 0.078 | 0.089 | 0.086 | 0.114 | 0.131 |
| 1.75 | 0.123 | 0.136 | 0.140 | 0.130 | 0.158 | 0.165 |
| 2.25 | 0.181 | 0.180 | 0.169 | 0.166 | 0.166 | 0.165 |
| 2.75 | 0.166 | 0.165 | 0.154 | 0.165 | 0.167 | 0.166 |
| 3.25 | 0.140 | 0.161 | 0.158 | 0.184 | 0.182 | 0.174 |
| 3.75 | 0.148 | 0.186 | 0.190 | 0.212 | 0.193 | 0.192 |
| 4.25 | 0.177 | 0.201 | 0.205 | 0.220 | 0.196 | 0.207 |
| 4.75 | 0.211 | 0.202 | 0.204 | 0.209 | 0.182 | 0.184 |
| 5.25 | 0.199 | 0.172 | 0.169 | 0.151 | 0.144 | 0.132 |
| 5.75 | 0.139 | 0.127 | 0.124 | 0.098 | 0.102 | 0.089 |
| 6.25 | 0.104 | 0.089 | 0.082 | 0.071 | 0.068 | 0.064 |
| 6.75 | 0.065 | 0.054 | 0.050 | 0.049 | 0.052 | 0.048 |
| 7.25 | 0.037 | 0.035 | 0.035 | 0.035 | 0.040 | 0.036 |
| 7.75 | 0.029 | 0.025 | 0.026 | 0.028 | 0.030 | 0.025 |
| 8.25 | 0.016 | 0.020 | 0.022 | 0.022 | 0.020 | 0.019 |
| 8.75 | 0.019 | 0.017 | 0.019 | 0.016 | 0.014 | 0.014 |
| 9.25 | 0.016 | 0.011 | 0.013 | 0.011 | 0.010 | 0.010 |
| 9.75 | 0.010 | 0.010 | 0.010 | 0.010 | 0.009 | 0.010 |
| 10.25 | 0.012 | 0.012 | 0.012 | 0.012 | 0.012 | 0.012 |
| 10.75 | 0.015 | 0.015 | 0.015 | 0.015 | 0.015 | 0.013 |
| 11.25 | 0.017 | 0.017 | 0.021 | 0.018 | 0.015 | 0.013 |
| 11.75 | 0.022 | 0.018 | 0.019 | 0.014 | 0.011 | 0.010 |
| 12.25 | 0.012 | 0.009 | 0.010 | 0.008 | 0.006 | 0.006 |
| 12.75 | 0.004 | 0.004 | 0.005 | 0.004 | 0.004 | 0.005 |
| 13.25 | 0.003 | 0.002 | 0.003 | 0.003 | 0.003 | 0.004 |
| 13.75 | 0.001 | 0.001 | 0.002 | 0.002 | 0.003 | 0.003 |
| 14.25 | 0.001 | 0.001 | 0.002 | 0.002 | 0.002 | 0.002 |
| 14.75 | 0.001 | 0.001 | 0.001 | 0.001 | 0.002 | 0.002 |
| 15.25 | 0.001 | 0.001 | 0.001 | 0.001 | 0.002 | 0.002 |
| 15.75 | 0.000 | 0.001 | 0.001 | 0.001 | 0.001 | 0.002 |
| 16.25 | 0.001 | 0.001 | 0.001 | 0.001 | 0.001 | 0.001 |
| 16.75 | 0.001 | 0.001 | 0.001 | 0.001 | 0.001 | 0.001 |
| 17.25 | 0.000 | 0.001 | 0.001 | 0.001 | 0.001 | 0.001 |
| 17.75 | 0.000 | 0.001 | 0.001 | 0.001 | 0.001 | 0.001 |
| 18.25 | 0.000 | 0.001 | 0.001 | 0.001 | 0.001 | 0.001 |
| 18.75 | 0.000 | 0.001 | 0.001 | 0.001 | 0.001 | 0.001 |
| 19.25 | 0.001 | 0.001 | 0.001 | 0.001 | 0.001 | 0.001 |
| 19.75 | 0.001 | 0.001 | 0.001 | 0.001 | 0.001 | 0.001 |
| 20.25 | 0.002 | 0.002 | 0.001 | 0.001 | 0.001 | 0.001 |
| 20.75 | 0.001 | 0.001 | 0.001 | 0.001 | 0.001 | 0.001 |

The spectrum of Yb in 1/THz, smoothed by a Gaussian of σ = 0.30 THz, up to 24.2 THz and without the empty rows:

| THz | Harmonic | 300 K | 500 K | 700 K | 875 K | 1075 K |
| --- | --- | --- | --- | --- | --- | --- |
| 0.25 | 0.015 | 0.007 | 0.006 | 0.009 | 0.016 | 0.026 |
| 0.75 | 0.039 | 0.042 | 0.048 | 0.057 | 0.075 | 0.097 |
| 1.25 | 0.113 | 0.113 | 0.138 | 0.136 | 0.163 | 0.180 |
| 1.75 | 0.166 | 0.185 | 0.199 | 0.188 | 0.213 | 0.214 |
| 2.25 | 0.211 | 0.222 | 0.214 | 0.218 | 0.215 | 0.201 |
| 2.75 | 0.216 | 0.228 | 0.216 | 0.222 | 0.203 | 0.188 |
| 3.25 | 0.207 | 0.215 | 0.202 | 0.211 | 0.183 | 0.183 |
| 3.75 | 0.170 | 0.188 | 0.188 | 0.186 | 0.174 | 0.172 |
| 4.25 | 0.180 | 0.182 | 0.174 | 0.169 | 0.158 | 0.149 |
| 4.75 | 0.174 | 0.155 | 0.142 | 0.134 | 0.125 | 0.122 |
| 5.25 | 0.111 | 0.100 | 0.097 | 0.091 | 0.092 | 0.092 |
| 5.75 | 0.069 | 0.063 | 0.067 | 0.065 | 0.070 | 0.069 |
| 6.25 | 0.053 | 0.047 | 0.047 | 0.049 | 0.053 | 0.052 |
| 6.75 | 0.040 | 0.035 | 0.034 | 0.038 | 0.043 | 0.041 |
| 7.25 | 0.025 | 0.025 | 0.028 | 0.031 | 0.037 | 0.033 |
| 7.75 | 0.019 | 0.024 | 0.026 | 0.029 | 0.030 | 0.026 |
| 8.25 | 0.027 | 0.029 | 0.027 | 0.024 | 0.021 | 0.019 |
| 8.75 | 0.030 | 0.021 | 0.020 | 0.018 | 0.014 | 0.014 |
| 9.25 | 0.016 | 0.012 | 0.015 | 0.014 | 0.011 | 0.011 |
| 9.75 | 0.012 | 0.011 | 0.012 | 0.012 | 0.010 | 0.010 |
| 10.25 | 0.011 | 0.011 | 0.012 | 0.012 | 0.011 | 0.011 |
| 10.75 | 0.012 | 0.013 | 0.014 | 0.014 | 0.012 | 0.011 |
| 11.25 | 0.013 | 0.013 | 0.014 | 0.013 | 0.011 | 0.011 |
| 11.75 | 0.013 | 0.012 | 0.012 | 0.011 | 0.009 | 0.009 |
| 12.25 | 0.010 | 0.010 | 0.010 | 0.009 | 0.008 | 0.008 |
| 12.75 | 0.013 | 0.009 | 0.008 | 0.007 | 0.007 | 0.007 |
| 13.25 | 0.008 | 0.006 | 0.006 | 0.005 | 0.005 | 0.006 |
| 13.75 | 0.002 | 0.003 | 0.004 | 0.004 | 0.004 | 0.005 |
| 14.25 | 0.002 | 0.003 | 0.003 | 0.003 | 0.003 | 0.004 |
| 14.75 | 0.002 | 0.002 | 0.002 | 0.003 | 0.003 | 0.003 |
| 15.25 | 0.002 | 0.002 | 0.002 | 0.002 | 0.002 | 0.003 |
| 15.75 | 0.001 | 0.002 | 0.002 | 0.002 | 0.002 | 0.002 |
| 16.25 | 0.002 | 0.002 | 0.002 | 0.002 | 0.002 | 0.002 |
| 16.75 | 0.001 | 0.001 | 0.001 | 0.001 | 0.001 | 0.002 |
| 17.25 | 0.000 | 0.001 | 0.001 | 0.001 | 0.001 | 0.002 |
| 17.75 | 0.001 | 0.001 | 0.001 | 0.001 | 0.001 | 0.001 |
| 18.25 | 0.000 | 0.001 | 0.001 | 0.001 | 0.001 | 0.001 |
| 18.75 | 0.000 | 0.001 | 0.001 | 0.001 | 0.001 | 0.001 |
| 19.25 | 0.000 | 0.001 | 0.001 | 0.001 | 0.001 | 0.001 |
| 19.75 | 0.001 | 0.001 | 0.001 | 0.001 | 0.001 | 0.001 |
| 20.25 | 0.001 | 0.001 | 0.001 | 0.001 | 0.001 | 0.001 |
| 20.75 | 0.001 | 0.001 | 0.001 | 0.001 | 0.001 | 0.001 |

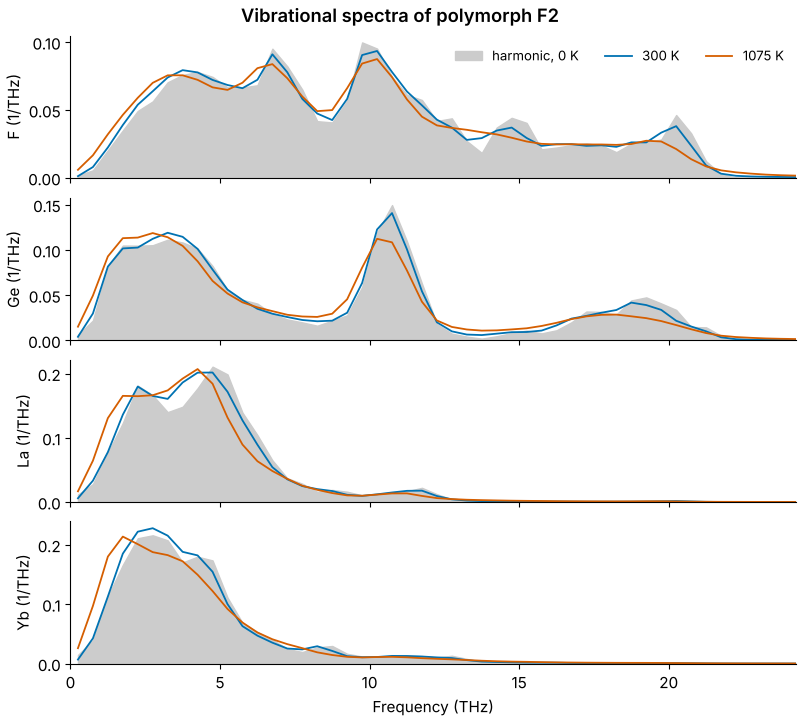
Each element's vibrational spectrum in polymorph F2, from its velocities at 300 and 1075 K, over the harmonic spectrum of the same box at 0 K (grey). Each curve has an area of 1.

Each element's mean frequency is the first moment of its spectrum before smoothing, from 0.2 THz to a quarter above the highest harmonic mode. Broad tails count in it, so it can rise while the peaks fall. The table has it in THz, with the error from the scatter between parts of the run, and its change from the harmonic one.

| Element | Harmonic | 300 K | 500 K | 700 K | 875 K | 1075 K |
| --- | --- | --- | --- | --- | --- | --- |
| F | 9.52 | 9.38 ± 0.07 (−1.4%) | 9.38 ± 0.05 (−1.5%) | 9.31 ± 0.03 (−2.2%) | 9.23 ± 0.06 (−3.1%) | 9.14 ± 0.03 (−4.0%) |
| Ge | 8.35 | 8.21 ± 0.15 (−1.7%) | 8.26 ± 0.07 (−1.1%) | 8.10 ± 0.03 (−3.0%) | 8.02 ± 0.12 (−4.0%) | 7.84 ± 0.09 (−6.1%) |
| La | 4.55 | 4.45 ± 0.02 (−2.1%) | 4.49 ± 0.02 (−1.2%) | 4.39 ± 0.05 (−3.5%) | 4.27 ± 0.03 (−6.1%) | 4.17 ± 0.04 (−8.3%) |
| Yb | 4.15 | 4.08 ± 0.02 (−1.6%) | 4.07 ± 0.03 (−2.0%) | 4.05 ± 0.07 (−2.4%) | 3.95 ± 0.04 (−4.7%) | 3.90 ± 0.04 (−6.0%) |

In the runs beside the melt the potential warned, for 15% of the configurations, that its answers are less reliable.

## Ion migration in LaYb2Ge3F19, polymorph F2

Barriers to a vacancy's hops by the climbing-image nudged elastic band, and its diffusion by molecular dynamics, in a learned interatomic potential that is given the cell's charge. It asks whether any ion moves easily enough to conduct. Only single vacancies are followed. Interstitials, the cost of making a vacancy, its trapping by dopants, grain boundaries and electronic conduction are left out, and the nuclei are classical. Runs with vacancies were made only for F, which needn't be the most mobile ion. No barrier was checked in DFT.

Polymorph F2 has several orderings. Only F2-1 was run, and it stands for orderings that have 100% of the weight at 300 K. No run is long enough for the orderings to come to equilibrium, so each keeps the one that it began with unless atoms are seen to move.

### The cell

The hops below are between the numbered atoms of the cell as the potential relaxed it.

Relaxed again in the learned potential, the cell has 50 atoms, with a = 7.870, b = 7.941 and c = 11.663 Å, α = 88.5°, β = 72.6° and γ = 79.8°. Its volume is 13.685 Å³ per atom, 1.3% more than in r²SCAN+rVV10. This is the smallest cell with its shortest edges, and all directions below refer to it.

(This table is printed above, under “Molecular dynamics of LaYb2Ge3F19, polymorph F2”.)

For Yb, 11 distinct hops of 3.63 to 6.35 Å were tried. No band converged in three tries of up to 400 steps, so there is no barrier to give.

With no vacancies put in, no diffusion of Yb through the framework was resolved in 40 ps at up to 1075 K.

### Hops of an F vacancy

Taking out one F ion leaves a cell of charge +1, by the nominal charges, and that was given to the potential. The box was 2×2×1 cells, with 200 sites and a width of 11.1 Å. All energies are differences at one charge. In P1 the cell's 38 F sites are of 38 kinds, with 1185 distinct hops of up to 6.5 Å. The shortest, and any others needed to join the sites, were calculated, 59 in all. A longer hop, or a way through another element's sites, can be easier, so the barriers below are upper bounds in that respect.

For each hop both ends were relaxed, and a band of seven images between them was relaxed with its highest image climbing to the saddle, until no nudged force was over 0.03 eV/Å. Each band follows, with the moving ion's fractional coordinates. Energies are measured from the lowest point of all the bands, which is the vacancy's lowest form and can lie between two sites. A band can settle on a ridge or fail to converge, so those that failed, and those within 0.25 eV of the highest crossing, were tried twice more from other starts. The lowest is kept.

In hops 2, 3, 6, 8, 10, 21 and 23 the ends merged: once they were relaxed, no atom differed by 0.5 Å between them. There is then no real hop, since the two sites share one split vacancy, and such a pair counts as joined.

Hop 1 takes the ion from the site of atom 10 in cell [0 −1 0] to that of atom 9. At the highest image its neighbours are Ge at 2.07, Yb at 2.24, Ge at 2.54, F at 2.68, F at 2.72, F at 2.74 Å. The tries that converged had saddles at 0.455, 0.454 and 0.454 eV.

| Path (Å) | x | y | z | Energy (eV) |
| --- | --- | --- | --- | --- |
| 0.00 | 0.808 | -0.108 | 0.608 | 0.435 |
| 0.23 | 0.802 | -0.099 | 0.618 | 0.442 |
| 0.45 | 0.793 | -0.089 | 0.631 | 0.454 |
| 0.76 | 0.774 | -0.073 | 0.651 | 0.414 |
| 1.05 | 0.755 | -0.059 | 0.667 | 0.313 |
| 1.32 | 0.740 | -0.050 | 0.674 | 0.253 |
| 1.58 | 0.729 | -0.043 | 0.679 | 0.220 |
| 1.84 | 0.719 | -0.037 | 0.683 | 0.206 |
| 2.10 | 0.712 | -0.031 | 0.688 | 0.211 |

Hop 4 takes the ion from the site of atom 7 in cell [0 0 0] to that of atom 1. At the highest image its neighbours are Ge at 1.72, F at 2.43, F at 2.45, F at 2.54, F at 2.65, Yb at 2.81 Å. The tries that converged had saddles at 1.137, 1.135 and 1.133 eV.

| Path (Å) | x | y | z | Energy (eV) |
| --- | --- | --- | --- | --- |
| 0.00 | 0.779 | 0.511 | 0.169 | 0.941 |
| 0.24 | 0.777 | 0.514 | 0.165 | 0.942 |
| 0.46 | 0.773 | 0.520 | 0.155 | 0.964 |
| 0.67 | 0.766 | 0.526 | 0.143 | 1.008 |
| 0.89 | 0.757 | 0.531 | 0.131 | 1.062 |
| 1.11 | 0.746 | 0.537 | 0.117 | 1.111 |
| 1.35 | 0.733 | 0.542 | 0.104 | 1.133 |
| 1.82 | 0.705 | 0.552 | 0.080 | 1.057 |
| 2.29 | 0.687 | 0.561 | 0.068 | 1.022 |

Hop 5 takes the ion from the site of atom 26 in cell [0 1 0] to that of atom 5. At the highest image its neighbours are Ge at 1.73, F at 2.39, F at 2.46, F at 2.66, F at 2.85, F at 2.92 Å. The tries that converged had saddles at 1.045, 1.069 and 1.045 eV.

| Path (Å) | x | y | z | Energy (eV) |
| --- | --- | --- | --- | --- |
| 0.00 | 0.354 | 1.076 | 0.193 | 0.521 |
| 1.69 | 0.347 | 1.072 | 0.189 | 0.526 |
| 3.36 | 0.339 | 1.035 | 0.180 | 0.412 |
| 5.03 | 0.352 | 1.056 | 0.195 | 0.083 |
| 6.70 | 0.324 | 1.012 | 0.190 | 0.419 |
| 8.36 | 0.238 | 0.926 | 0.180 | 1.045 |
| 8.77 | 0.218 | 0.917 | 0.189 | 1.003 |
| 9.19 | 0.198 | 0.912 | 0.199 | 0.937 |
| 9.60 | 0.185 | 0.909 | 0.204 | 0.922 |

Hop 7 takes the ion from the site of atom 35 in cell [0 0 0] to that of atom 24. At the highest image its neighbours are Ge at 1.70, F at 2.46, F at 2.48, F at 2.69, F at 2.83, F at 2.96 Å. The tries that converged had saddles at 1.153, 1.151 and 1.151 eV.

| Path (Å) | x | y | z | Energy (eV) |
| --- | --- | --- | --- | --- |
| 0.00 | 0.369 | 0.500 | 0.204 | 0.997 |
| 0.31 | 0.381 | 0.484 | 0.204 | 0.998 |
| 0.61 | 0.403 | 0.459 | 0.202 | 1.038 |
| 0.93 | 0.429 | 0.431 | 0.198 | 1.090 |
| 1.26 | 0.459 | 0.402 | 0.196 | 1.125 |
| 1.61 | 0.490 | 0.373 | 0.194 | 1.151 |
| 1.92 | 0.516 | 0.348 | 0.194 | 1.129 |
| 2.24 | 0.541 | 0.327 | 0.194 | 1.103 |
| 2.57 | 0.560 | 0.312 | 0.192 | 1.100 |

Hop 9 takes the ion from the site of atom 38 in cell [0 0 0] to that of atom 25. At the highest image its neighbours are Ge at 1.72, F at 2.41, F at 2.42, F at 2.57, F at 2.69, Yb at 2.75 Å. The tries that converged had saddles at 0.725, 0.725 and 0.725 eV.

| Path (Å) | x | y | z | Energy (eV) |
| --- | --- | --- | --- | --- |
| 0.00 | 0.391 | 0.615 | 0.770 | 0.725 |
| 0.22 | 0.402 | 0.612 | 0.779 | 0.722 |
| 0.44 | 0.413 | 0.609 | 0.790 | 0.720 |
| 0.67 | 0.426 | 0.605 | 0.803 | 0.696 |
| 0.90 | 0.435 | 0.601 | 0.816 | 0.655 |
| 1.14 | 0.445 | 0.595 | 0.830 | 0.612 |
| 1.39 | 0.452 | 0.588 | 0.845 | 0.576 |
| 1.65 | 0.457 | 0.581 | 0.859 | 0.557 |
| 1.93 | 0.457 | 0.577 | 0.871 | 0.556 |

Hop 11 takes the ion from the site of atom 18 in cell [0 0 0] to that of atom 11. At the highest image its neighbours are Ge at 1.70, F at 2.50, F at 2.55, F at 2.72, F at 2.84, F at 2.91 Å. The tries that converged had saddles at 1.331, 1.331 and 1.330 eV.

| Path (Å) | x | y | z | Energy (eV) |
| --- | --- | --- | --- | --- |
| 0.00 | 0.748 | 0.785 | 0.831 | 1.195 |
| 0.39 | 0.757 | 0.799 | 0.829 | 1.212 |
| 0.77 | 0.773 | 0.819 | 0.825 | 1.251 |
| 1.15 | 0.794 | 0.843 | 0.819 | 1.308 |
| 1.53 | 0.818 | 0.873 | 0.812 | 1.330 |
| 2.08 | 0.850 | 0.915 | 0.809 | 1.293 |
| 2.63 | 0.874 | 0.950 | 0.811 | 1.187 |
| 3.17 | 0.887 | 0.972 | 0.815 | 1.095 |
| 3.72 | 0.893 | 0.979 | 0.821 | 1.055 |

Hop 12 takes the ion from the site of atom 24 in cell [0 0 0] to that of atom 7. At the highest image its neighbours are Ge at 1.70, F at 2.41, F at 2.42, F at 2.46, F at 2.76, F at 2.80 Å. The tries that converged had saddles at 1.380, 1.379 and 1.380 eV.

| Path (Å) | x | y | z | Energy (eV) |
| --- | --- | --- | --- | --- |
| 0.00 | 0.599 | 0.305 | 0.179 | 1.022 |
| 0.35 | 0.610 | 0.308 | 0.182 | 1.039 |
| 0.69 | 0.626 | 0.315 | 0.186 | 1.088 |
| 1.04 | 0.648 | 0.329 | 0.189 | 1.185 |
| 1.38 | 0.673 | 0.348 | 0.192 | 1.303 |
| 1.71 | 0.698 | 0.371 | 0.194 | 1.379 |
| 2.20 | 0.734 | 0.408 | 0.199 | 1.290 |
| 2.70 | 0.763 | 0.450 | 0.204 | 1.070 |
| 3.22 | 0.780 | 0.480 | 0.205 | 0.993 |

Hop 13 takes the ion from the site of atom 20 in cell [0 1 0] to that of atom 5. At the highest image its neighbours are Ge at 1.72, F at 2.43, F at 2.43, F at 2.61, F at 2.62, F at 2.72 Å. The tries that converged had saddles at 1.000, 1.000 and 1.000 eV.

| Path (Å) | x | y | z | Energy (eV) |
| --- | --- | --- | --- | --- |
| 0.00 | 0.133 | 1.116 | 0.073 | 0.520 |
| 0.52 | 0.140 | 1.076 | 0.074 | 0.564 |
| 1.04 | 0.152 | 1.035 | 0.079 | 0.697 |
| 1.55 | 0.164 | 0.997 | 0.091 | 0.889 |
| 2.06 | 0.172 | 0.959 | 0.111 | 1.000 |
| 2.76 | 0.172 | 0.914 | 0.146 | 0.902 |
| 3.47 | 0.173 | 0.888 | 0.181 | 0.760 |
| 4.19 | 0.178 | 0.880 | 0.198 | 0.684 |
| 4.90 | 0.182 | 0.878 | 0.194 | 0.620 |

Hop 14 takes the ion from the site of atom 12 in cell [0 0 0] to that of atom 7. At the highest image its neighbours are Ge at 1.73, F at 2.43, F at 2.43, Yb at 2.47, F at 2.67, F at 2.80 Å. The tries that converged had saddles at 1.022, 1.022 and 1.022 eV.

| Path (Å) | x | y | z | Energy (eV) |
| --- | --- | --- | --- | --- |
| 0.00 | 0.557 | 0.488 | 0.352 | 1.022 |
| 0.20 | 0.573 | 0.490 | 0.347 | 1.018 |
| 0.40 | 0.590 | 0.494 | 0.341 | 1.016 |
| 0.60 | 0.609 | 0.499 | 0.335 | 1.016 |
| 0.79 | 0.629 | 0.503 | 0.327 | 1.008 |
| 0.98 | 0.647 | 0.508 | 0.318 | 0.995 |
| 1.16 | 0.665 | 0.512 | 0.309 | 0.983 |
| 1.34 | 0.682 | 0.513 | 0.299 | 0.975 |
| 1.52 | 0.695 | 0.510 | 0.290 | 0.973 |

Hop 15 takes the ion from the site of atom 35 in cell [0 0 0] to that of atom 1. At the highest image its neighbours are Ge at 1.71, F at 2.43, F at 2.45, F at 2.49, F at 2.77, Yb at 2.89 Å. The tries that converged had saddles at 1.196, 1.195 and 1.197 eV.

| Path (Å) | x | y | z | Energy (eV) |
| --- | --- | --- | --- | --- |
| 0.00 | 0.373 | 0.556 | 0.173 | 0.941 |
| 0.29 | 0.388 | 0.561 | 0.164 | 0.952 |
| 0.58 | 0.412 | 0.564 | 0.150 | 1.003 |
| 0.86 | 0.439 | 0.565 | 0.136 | 1.073 |
| 1.12 | 0.467 | 0.565 | 0.122 | 1.131 |
| 1.37 | 0.493 | 0.563 | 0.109 | 1.168 |
| 1.62 | 0.519 | 0.559 | 0.097 | 1.195 |
| 2.07 | 0.566 | 0.555 | 0.077 | 1.136 |
| 2.53 | 0.604 | 0.559 | 0.064 | 1.101 |

Hop 16 takes the ion from the site of atom 30 in cell [0 0 1] to that of atom 25. At the highest image its neighbours are Ge at 1.70, F at 2.45, F at 2.46, F at 2.59, F at 2.82, F at 2.90 Å. The tries that converged had saddles at 1.048, 1.046 and 1.048 eV.

| Path (Å) | x | y | z | Energy (eV) |
| --- | --- | --- | --- | --- |
| 0.00 | 0.204 | 0.555 | 1.037 | 0.725 |
| 0.35 | 0.220 | 0.560 | 1.030 | 0.743 |
| 0.71 | 0.245 | 0.561 | 1.019 | 0.797 |
| 1.08 | 0.280 | 0.560 | 1.004 | 0.895 |
| 1.46 | 0.319 | 0.559 | 0.985 | 1.004 |
| 1.85 | 0.359 | 0.559 | 0.964 | 1.046 |
| 2.09 | 0.384 | 0.559 | 0.950 | 1.029 |
| 2.35 | 0.407 | 0.561 | 0.936 | 1.008 |
| 2.61 | 0.425 | 0.562 | 0.924 | 1.001 |

Hop 17 takes the ion from the site of atom 22 in cell [0 0 0] to that of atom 20. At the highest image its neighbours are Ge at 1.71, F at 2.42, F at 2.48, F at 2.64, F at 2.66, F at 2.88 Å. The tries that converged had saddles at 0.946, 0.950 and 0.948 eV.

| Path (Å) | x | y | z | Energy (eV) |
| --- | --- | --- | --- | --- |
| 0.00 | 0.119 | 0.320 | 0.254 | 0.619 |
| 0.73 | 0.120 | 0.320 | 0.250 | 0.701 |
| 1.45 | 0.122 | 0.316 | 0.226 | 0.773 |
| 2.17 | 0.137 | 0.302 | 0.183 | 0.829 |
| 2.88 | 0.158 | 0.271 | 0.135 | 0.911 |
| 3.58 | 0.171 | 0.233 | 0.094 | 0.946 |
| 4.38 | 0.173 | 0.211 | 0.070 | 0.915 |
| 5.18 | 0.168 | 0.195 | 0.061 | 0.801 |
| 5.97 | 0.153 | 0.170 | 0.060 | 0.702 |

Hop 18 takes the ion from the site of atom 36 in cell [0 0 1] to that of atom 19. At the highest image its neighbours are Ge at 1.70, F at 2.47, F at 2.49, F at 2.57, F at 2.67, F at 2.76 Å. The tries that converged had saddles at 1.240, 1.240 and 1.241 eV.

| Path (Å) | x | y | z | Energy (eV) |
| --- | --- | --- | --- | --- |
| 0.00 | 0.641 | 0.019 | 1.013 | 0.437 |
| 0.46 | 0.625 | 0.007 | 1.011 | 0.473 |
| 0.93 | 0.602 | -0.005 | 1.008 | 0.580 |
| 1.38 | 0.570 | -0.011 | 1.000 | 0.771 |
| 1.83 | 0.535 | -0.012 | 0.987 | 1.013 |
| 2.27 | 0.504 | -0.010 | 0.973 | 1.187 |
| 2.70 | 0.481 | -0.006 | 0.958 | 1.240 |
| 3.17 | 0.463 | -0.001 | 0.939 | 1.204 |
| 3.65 | 0.454 | 0.003 | 0.919 | 1.168 |

Hop 19 takes the ion from the site of atom 17 in cell [0 0 0] to that of atom 13. At the highest image its neighbours are Ge at 1.72, F at 2.43, F at 2.46, F at 2.76, F at 2.84, F at 2.91 Å. The tries that converged had saddles at 1.448, 1.401 and 1.403 eV.

| Path (Å) | x | y | z | Energy (eV) |
| --- | --- | --- | --- | --- |
| 0.00 | 0.017 | 0.587 | 0.875 | 0.557 |
| 0.78 | 0.020 | 0.590 | 0.873 | 0.645 |
| 1.57 | 0.026 | 0.597 | 0.872 | 1.047 |
| 2.38 | 0.035 | 0.616 | 0.871 | 1.340 |
| 3.20 | 0.062 | 0.673 | 0.877 | 1.401 |
| 3.69 | 0.087 | 0.718 | 0.882 | 1.301 |
| 4.19 | 0.119 | 0.758 | 0.888 | 1.083 |
| 4.70 | 0.149 | 0.786 | 0.896 | 0.977 |
| 5.22 | 0.168 | 0.796 | 0.902 | 0.967 |

Hop 20 takes the ion from the site of atom 19 in cell [0 1 0] to that of atom 18. At the highest image its neighbours are Ge at 1.71, F at 2.41, F at 2.46, F at 2.71, F at 2.91, F at 2.92 Å. The tries that converged had saddles at 1.199, 1.205 and 1.203 eV.

| Path (Å) | x | y | z | Energy (eV) |
| --- | --- | --- | --- | --- |
| 0.00 | 0.476 | 0.962 | 0.895 | 1.054 |
| 0.40 | 0.488 | 0.943 | 0.900 | 1.078 |
| 0.81 | 0.514 | 0.914 | 0.904 | 1.151 |
| 1.22 | 0.550 | 0.882 | 0.904 | 1.199 |
| 1.74 | 0.597 | 0.845 | 0.894 | 1.106 |
| 2.25 | 0.642 | 0.818 | 0.882 | 0.876 |
| 2.76 | 0.680 | 0.798 | 0.870 | 0.638 |
| 3.28 | 0.707 | 0.786 | 0.859 | 0.486 |
| 3.80 | 0.722 | 0.778 | 0.850 | 0.439 |

Hop 22 takes the ion from the site of atom 3 in cell [0 0 0] to that of atom 1. At the highest image its neighbours are Ge at 1.71, F at 2.43, F at 2.44, F at 2.77, F at 3.00, F at 3.05 Å. The tries that converged had saddles at 1.254, 1.256 and 1.251 eV.

| Path (Å) | x | y | z | Energy (eV) |
| --- | --- | --- | --- | --- |
| 0.00 | 0.530 | 0.747 | 0.250 | 0.941 |
| 0.69 | 0.539 | 0.739 | 0.216 | 1.018 |
| 1.38 | 0.554 | 0.717 | 0.174 | 1.164 |
| 2.07 | 0.570 | 0.675 | 0.129 | 1.251 |
| 3.05 | 0.621 | 0.606 | 0.074 | 1.101 |
| 4.03 | 0.643 | 0.580 | 0.056 | 1.013 |
| 4.99 | 0.655 | 0.566 | 0.044 | 0.717 |
| 5.93 | 0.655 | 0.561 | 0.043 | 0.205 |
| 6.87 | 0.646 | 0.562 | 0.047 | 0.065 |

Hop 24 takes the ion from the site of atom 10 in cell [−1 0 0] to that of atom 2. At the highest image its neighbours are Ge at 1.79, F at 2.47, F at 2.54, F at 2.61, La at 2.62, F at 2.65 Å. The tries that converged had saddles at 0.376, 0.374 and 0.370 eV.

| Path (Å) | x | y | z | Energy (eV) |
| --- | --- | --- | --- | --- |
| 0.00 | -0.086 | 0.837 | 0.494 | 0.287 |
| 0.32 | -0.080 | 0.833 | 0.487 | 0.288 |
| 0.63 | -0.064 | 0.821 | 0.477 | 0.312 |
| 0.93 | -0.038 | 0.804 | 0.464 | 0.355 |
| 1.20 | -0.010 | 0.787 | 0.453 | 0.370 |
| 1.63 | 0.035 | 0.762 | 0.439 | 0.328 |
| 2.05 | 0.078 | 0.740 | 0.428 | 0.267 |
| 2.46 | 0.115 | 0.722 | 0.420 | 0.219 |
| 2.86 | 0.138 | 0.711 | 0.415 | 0.208 |

Hop 25 takes the ion from the site of atom 36 in cell [0 0 1] to that of atom 32. At the highest image its neighbours are Ge at 1.73, F at 2.45, F at 2.46, F at 2.53, F at 2.65, Yb at 2.73 Å. The tries that converged had saddles at 1.174, 1.174 and 1.173 eV.

| Path (Å) | x | y | z | Energy (eV) |
| --- | --- | --- | --- | --- |
| 0.00 | 0.651 | 0.018 | 1.012 | 0.436 |
| 0.61 | 0.663 | 0.018 | 1.012 | 0.475 |
| 1.22 | 0.669 | 0.021 | 1.011 | 0.548 |
| 1.83 | 0.666 | 0.031 | 1.008 | 0.626 |
| 2.43 | 0.660 | 0.053 | 1.000 | 0.699 |
| 3.02 | 0.645 | 0.102 | 0.982 | 0.894 |
| 3.60 | 0.636 | 0.154 | 0.955 | 1.126 |
| 4.18 | 0.638 | 0.198 | 0.924 | 1.173 |
| 4.71 | 0.645 | 0.222 | 0.900 | 1.168 |

Hop 26 takes the ion from the site of atom 26 in cell [0 0 0] to that of atom 22. At the highest image its neighbours are Ge at 1.72, F at 2.45, F at 2.47, F at 2.64, F at 2.75, F at 2.82 Å. The tries that converged had saddles at 1.222, 1.222 and 1.222 eV.

| Path (Å) | x | y | z | Energy (eV) |
| --- | --- | --- | --- | --- |
| 0.00 | 0.361 | 0.092 | 0.193 | 0.682 |
| 0.74 | 0.365 | 0.084 | 0.193 | 0.800 |
| 1.50 | 0.368 | 0.078 | 0.193 | 0.932 |
| 2.25 | 0.363 | 0.084 | 0.199 | 0.997 |
| 2.99 | 0.343 | 0.117 | 0.209 | 1.137 |
| 3.73 | 0.298 | 0.169 | 0.222 | 1.222 |
| 4.33 | 0.245 | 0.220 | 0.233 | 1.158 |
| 4.92 | 0.189 | 0.269 | 0.243 | 1.006 |
| 5.52 | 0.144 | 0.308 | 0.251 | 0.923 |

Hop 27 takes the ion from the site of atom 21 in cell [0 0 0] to that of atom 15. At the highest image its neighbours are Yb at 2.07, La at 2.26, F at 2.47, F at 2.49, F at 2.60, F at 2.62 Å. The tries that converged had saddles at 0.129, 0.129 and 0.127 eV.

| Path (Å) | x | y | z | Energy (eV) |
| --- | --- | --- | --- | --- |
| 0.00 | 0.781 | 0.848 | 0.303 | 0.067 |
| 0.27 | 0.781 | 0.845 | 0.300 | 0.067 |
| 0.55 | 0.786 | 0.840 | 0.290 | 0.080 |
| 0.82 | 0.795 | 0.835 | 0.275 | 0.099 |
| 1.09 | 0.805 | 0.832 | 0.257 | 0.120 |
| 1.36 | 0.817 | 0.829 | 0.237 | 0.127 |
| 1.73 | 0.834 | 0.825 | 0.208 | 0.088 |
| 2.09 | 0.850 | 0.823 | 0.183 | 0.028 |
| 2.45 | 0.862 | 0.822 | 0.165 | 0.001 |

Hop 28 takes the ion from the site of atom 30 in cell [0 0 1] to that of atom 17. At the highest image its neighbours are Ge at 1.71, F at 2.43, F at 2.44, F at 2.70, F at 2.80, F at 2.91 Å. The tries that converged had saddles at 1.133, 1.130 and 1.131 eV.

| Path (Å) | x | y | z | Energy (eV) |
| --- | --- | --- | --- | --- |
| 0.00 | 0.141 | 0.544 | 1.026 | 0.966 |
| 0.47 | 0.117 | 0.545 | 1.015 | 0.992 |
| 0.93 | 0.092 | 0.548 | 0.994 | 1.066 |
| 1.38 | 0.069 | 0.552 | 0.968 | 1.130 |
| 1.66 | 0.055 | 0.556 | 0.950 | 1.105 |
| 1.93 | 0.044 | 0.561 | 0.933 | 1.059 |
| 2.19 | 0.035 | 0.567 | 0.917 | 1.023 |
| 2.44 | 0.028 | 0.574 | 0.904 | 1.002 |
| 2.69 | 0.024 | 0.581 | 0.894 | 1.001 |

Hop 29 takes the ion from the site of atom 36 in cell [0 1 1] to that of atom 11. At the highest image its neighbours are Ge at 1.76, F at 2.45, F at 2.49, F at 2.58, F at 2.58, F at 2.66 Å. The tries that converged had saddles at 1.289, 1.289 and 1.289 eV.

| Path (Å) | x | y | z | Energy (eV) |
| --- | --- | --- | --- | --- |
| 0.00 | 0.702 | 1.003 | 1.000 | 1.195 |
| 0.38 | 0.725 | 1.001 | 0.989 | 1.213 |
| 0.76 | 0.759 | 0.998 | 0.972 | 1.264 |
| 1.14 | 0.793 | 0.993 | 0.952 | 1.289 |
| 2.29 | 0.875 | 0.973 | 0.891 | 1.040 |
| 3.42 | 0.918 | 0.965 | 0.837 | 0.599 |
| 4.54 | 0.917 | 0.982 | 0.820 | 0.768 |
| 5.67 | 0.906 | 0.983 | 0.834 | 1.230 |
| 6.82 | 0.905 | 0.990 | 0.837 | 1.167 |

Hop 30 takes the ion from the site of atom 37 in cell [0 0 −1] to that of atom 30. At the highest image its neighbours are Ge at 1.71, F at 2.46, F at 2.49, F at 2.63, F at 2.87, F at 2.90 Å. The tries that converged had saddles at 1.306, 1.297 and 1.297 eV.

| Path (Å) | x | y | z | Energy (eV) |
| --- | --- | --- | --- | --- |
| 0.00 | 0.294 | 0.361 | -0.162 | 1.003 |
| 0.82 | 0.266 | 0.370 | -0.111 | 1.089 |
| 1.63 | 0.232 | 0.395 | -0.060 | 1.204 |
| 2.43 | 0.201 | 0.441 | -0.014 | 1.297 |
| 3.02 | 0.180 | 0.486 | 0.017 | 1.179 |
| 3.59 | 0.170 | 0.508 | 0.031 | 1.066 |
| 4.16 | 0.164 | 0.520 | 0.040 | 0.816 |
| 4.73 | 0.159 | 0.533 | 0.047 | 0.615 |
| 5.31 | 0.166 | 0.546 | 0.052 | 0.557 |

Hop 31 takes the ion from the site of atom 31 in cell [0 0 0] to that of atom 22. At the highest image its neighbours are Ge at 1.72, F at 2.43, F at 2.46, La at 2.65, F at 2.68, F at 2.74 Å. The tries that converged had saddles at 0.725, 0.725 and 0.723 eV.

| Path (Å) | x | y | z | Energy (eV) |
| --- | --- | --- | --- | --- |
| 0.00 | 0.097 | 0.311 | 0.284 | 0.723 |
| 0.21 | 0.098 | 0.312 | 0.284 | 0.699 |
| 0.41 | 0.099 | 0.313 | 0.284 | 0.670 |
| 0.61 | 0.101 | 0.314 | 0.283 | 0.639 |
| 0.79 | 0.102 | 0.315 | 0.282 | 0.608 |
| 0.98 | 0.103 | 0.316 | 0.280 | 0.579 |
| 1.16 | 0.104 | 0.317 | 0.279 | 0.552 |
| 1.35 | 0.106 | 0.317 | 0.278 | 0.531 |
| 1.54 | 0.107 | 0.316 | 0.278 | 0.519 |

Hop 32 takes the ion from the site of atom 12 in cell [0 0 0] to that of atom 3. At the highest image its neighbours are Ge at 1.72, F at 2.46, F at 2.48, F at 2.78, F at 2.79, F at 2.80 Å. The tries that converged had saddles at 1.080, 1.082 and 1.082 eV.

| Path (Å) | x | y | z | Energy (eV) |
| --- | --- | --- | --- | --- |
| 0.00 | 0.520 | 0.510 | 0.366 | 0.065 |
| 0.72 | 0.527 | 0.512 | 0.362 | 0.140 |
| 1.45 | 0.535 | 0.522 | 0.358 | 0.350 |
| 2.18 | 0.537 | 0.545 | 0.350 | 0.802 |
| 2.91 | 0.531 | 0.567 | 0.341 | 1.017 |
| 3.63 | 0.527 | 0.628 | 0.319 | 1.055 |
| 4.34 | 0.524 | 0.690 | 0.290 | 1.080 |
| 5.18 | 0.512 | 0.734 | 0.264 | 1.043 |
| 6.00 | 0.504 | 0.758 | 0.241 | 0.974 |

Hop 33 takes the ion from the site of atom 8 in cell [0 0 0] to that of atom 2. At the highest image its neighbours are Ge at 1.84, Ge at 2.38, F at 2.44, F at 2.67, F at 2.83, F at 2.94 Å. The tries that converged had saddles at 0.368, 0.362 and 0.367 eV.

| Path (Å) | x | y | z | Energy (eV) |
| --- | --- | --- | --- | --- |
| 0.00 | 0.105 | 0.611 | 0.577 | 0.287 |
| 0.40 | 0.129 | 0.608 | 0.548 | 0.302 |
| 0.79 | 0.142 | 0.610 | 0.519 | 0.336 |
| 1.17 | 0.148 | 0.616 | 0.491 | 0.362 |
| 1.60 | 0.151 | 0.628 | 0.462 | 0.322 |
| 2.02 | 0.153 | 0.640 | 0.444 | 0.259 |
| 2.43 | 0.155 | 0.652 | 0.432 | 0.184 |
| 2.84 | 0.158 | 0.669 | 0.421 | 0.118 |
| 3.24 | 0.157 | 0.682 | 0.416 | 0.102 |

Hop 34 takes the ion from the site of atom 32 in cell [0 1 0] to that of atom 11. At the highest image its neighbours are Ge at 1.71, F at 2.45, F at 2.47, F at 2.63, F at 2.72, Yb at 2.86 Å. The tries that converged had saddles at 1.195, 1.195 and 1.195 eV.

| Path (Å) | x | y | z | Energy (eV) |
| --- | --- | --- | --- | --- |
| 0.00 | 0.736 | 1.158 | 0.810 | 1.195 |
| 0.58 | 0.792 | 1.112 | 0.799 | 1.160 |
| 1.16 | 0.839 | 1.069 | 0.796 | 1.026 |
| 1.75 | 0.873 | 1.033 | 0.799 | 0.871 |
| 2.35 | 0.898 | 1.003 | 0.806 | 0.721 |
| 2.96 | 0.915 | 0.979 | 0.814 | 0.644 |
| 3.58 | 0.924 | 0.971 | 0.814 | 0.567 |
| 4.20 | 0.929 | 0.972 | 0.809 | 0.479 |
| 4.83 | 0.931 | 0.975 | 0.807 | 0.436 |

Hop 35 takes the ion from the site of atom 37 in cell [0 0 0] to that of atom 25. At the highest image its neighbours are Ge at 1.72, F at 2.40, F at 2.41, F at 2.44, F at 2.78, Yb at 2.96 Å. The tries that converged had saddles at 1.429, 1.428 and 1.427 eV.

| Path (Å) | x | y | z | Energy (eV) |
| --- | --- | --- | --- | --- |
| 0.00 | 0.270 | 0.368 | 0.859 | 0.725 |
| 0.75 | 0.292 | 0.370 | 0.857 | 0.782 |
| 1.51 | 0.347 | 0.393 | 0.867 | 1.102 |
| 2.28 | 0.405 | 0.444 | 0.881 | 1.427 |
| 3.13 | 0.444 | 0.509 | 0.899 | 1.307 |
| 3.98 | 0.454 | 0.558 | 0.907 | 1.208 |
| 4.82 | 0.454 | 0.579 | 0.905 | 1.080 |
| 5.65 | 0.454 | 0.578 | 0.892 | 0.687 |
| 6.47 | 0.458 | 0.578 | 0.869 | 0.556 |

Hop 36 takes the ion from the site of atom 37 in cell [0 0 0] to that of atom 17. At the highest image its neighbours are Ge at 1.75, F at 2.40, F at 2.40, F at 2.51, F at 2.51, Yb at 2.58 Å. The tries that converged had saddles at 1.281, 1.283 and 1.282 eV.

| Path (Å) | x | y | z | Energy (eV) |
| --- | --- | --- | --- | --- |
| 0.00 | 0.287 | 0.367 | 0.845 | 0.966 |
| 0.73 | 0.222 | 0.397 | 0.850 | 1.030 |
| 1.48 | 0.145 | 0.441 | 0.861 | 1.192 |
| 2.23 | 0.079 | 0.497 | 0.870 | 1.281 |
| 2.83 | 0.047 | 0.542 | 0.873 | 1.224 |
| 3.43 | 0.032 | 0.568 | 0.875 | 1.108 |
| 4.03 | 0.023 | 0.580 | 0.876 | 0.882 |
| 4.63 | 0.018 | 0.588 | 0.875 | 0.630 |
| 5.22 | 0.018 | 0.592 | 0.872 | 0.558 |

Hop 37 takes the ion from the site of atom 25 in cell [0 0 0] to that of atom 13. At the highest image its neighbours are Ge at 1.71, F at 2.37, F at 2.41, F at 2.74, F at 2.83, F at 2.84 Å. The tries that converged had saddles at 1.211, 1.217 and 1.216 eV.

| Path (Å) | x | y | z | Energy (eV) |
| --- | --- | --- | --- | --- |
| 0.00 | 0.459 | 0.572 | 0.872 | 0.556 |
| 0.66 | 0.445 | 0.581 | 0.898 | 0.622 |
| 1.33 | 0.411 | 0.616 | 0.927 | 0.889 |
| 2.01 | 0.362 | 0.664 | 0.958 | 1.161 |
| 2.70 | 0.302 | 0.715 | 0.985 | 1.211 |
| 3.49 | 0.243 | 0.775 | 0.978 | 1.128 |
| 4.29 | 0.199 | 0.803 | 0.961 | 0.984 |
| 5.10 | 0.181 | 0.811 | 0.937 | 0.795 |
| 5.91 | 0.170 | 0.814 | 0.917 | 0.725 |

Hop 38 takes the ion from the site of atom 21 in cell [0 0 0] to that of atom 10. At the highest image its neighbours are Yb at 2.13, La at 2.45, F at 2.64, F at 2.68, F at 2.74, F at 2.79 Å. The tries that converged had saddles at 0.266, 0.272 and 0.273 eV.

| Path (Å) | x | y | z | Energy (eV) |
| --- | --- | --- | --- | --- |
| 0.00 | 0.772 | 0.877 | 0.366 | 0.207 |
| 0.31 | 0.785 | 0.871 | 0.374 | 0.222 |
| 0.60 | 0.802 | 0.866 | 0.387 | 0.259 |
| 0.89 | 0.818 | 0.861 | 0.401 | 0.266 |
| 1.22 | 0.835 | 0.857 | 0.417 | 0.246 |
| 1.53 | 0.848 | 0.855 | 0.433 | 0.174 |
| 1.85 | 0.859 | 0.854 | 0.451 | 0.050 |
| 2.16 | 0.860 | 0.855 | 0.464 | 0.004 |
| 2.48 | 0.860 | 0.855 | 0.470 | 0.001 |

Hop 39 takes the ion from the site of atom 30 in cell [0 0 1] to that of atom 13. At the highest image its neighbours are Ge at 1.73, F at 2.45, F at 2.49, F at 2.53, F at 2.55, F at 2.71 Å. The tries that converged had saddles at 1.281, 1.282 and 1.280 eV.

| Path (Å) | x | y | z | Energy (eV) |
| --- | --- | --- | --- | --- |
| 0.00 | 0.168 | 0.548 | 1.051 | 0.554 |
| 0.54 | 0.171 | 0.579 | 1.046 | 0.585 |
| 1.08 | 0.175 | 0.623 | 1.037 | 0.690 |
| 1.63 | 0.174 | 0.672 | 1.025 | 0.906 |
| 2.17 | 0.173 | 0.721 | 1.005 | 1.181 |
| 2.71 | 0.173 | 0.766 | 0.981 | 1.280 |
| 3.32 | 0.175 | 0.787 | 0.959 | 1.227 |
| 3.93 | 0.182 | 0.797 | 0.934 | 1.063 |
| 4.53 | 0.193 | 0.802 | 0.907 | 1.001 |

Hop 40 takes the ion from the site of atom 18 in cell [0 −1 0] to that of atom 9. At the highest image its neighbours are Ge at 1.75, F at 2.37, F at 2.42, F at 2.42, Yb at 2.44, F at 2.65 Å. The tries that converged had saddles at 1.105, 1.101 and 1.104 eV.

| Path (Å) | x | y | z | Energy (eV) |
| --- | --- | --- | --- | --- |
| 0.00 | 0.724 | -0.225 | 0.848 | 0.435 |
| 0.58 | 0.723 | -0.221 | 0.838 | 0.471 |
| 1.16 | 0.713 | -0.210 | 0.824 | 0.548 |
| 1.75 | 0.697 | -0.181 | 0.800 | 0.746 |
| 2.36 | 0.681 | -0.137 | 0.770 | 1.008 |
| 2.98 | 0.670 | -0.084 | 0.742 | 1.069 |
| 3.62 | 0.672 | -0.033 | 0.727 | 1.101 |
| 4.31 | 0.670 | 0.024 | 0.720 | 1.092 |
| 5.02 | 0.662 | 0.078 | 0.719 | 1.055 |

Hop 41 takes the ion from the site of atom 25 in cell [0 0 −1] to that of atom 1. At the highest image its neighbours are Yb at 2.05, F at 2.66, F at 2.73, Ge at 2.73, F at 2.75, F at 2.76 Å.

| Path (Å) | x | y | z | Energy (eV) |
| --- | --- | --- | --- | --- |
| 0.00 | 0.474 | 0.561 | -0.089 | 0.940 |
| 0.43 | 0.476 | 0.559 | -0.079 | 0.975 |
| 0.87 | 0.478 | 0.557 | -0.066 | 1.076 |
| 1.31 | 0.498 | 0.554 | -0.046 | 1.459 |
| 1.75 | 0.529 | 0.551 | -0.025 | 1.761 |
| 2.22 | 0.551 | 0.547 | 0.003 | 1.495 |
| 2.71 | 0.578 | 0.544 | 0.028 | 0.953 |
| 3.20 | 0.601 | 0.545 | 0.037 | 0.762 |
| 3.71 | 0.610 | 0.545 | 0.041 | 0.725 |

Hop 42 takes the ion from the site of atom 26 in cell [0 0 0] to that of atom 20. At the highest image its neighbours are Ge at 1.72, F at 2.41, F at 2.41, F at 2.54, F at 2.74, F at 3.16 Å. The tries that converged had saddles at 1.150, 1.147 and 1.148 eV.

| Path (Å) | x | y | z | Energy (eV) |
| --- | --- | --- | --- | --- |
| 0.00 | 0.385 | 0.084 | 0.184 | 0.620 |
| 0.62 | 0.375 | 0.088 | 0.184 | 0.677 |
| 1.24 | 0.360 | 0.097 | 0.181 | 0.736 |
| 1.87 | 0.333 | 0.118 | 0.161 | 0.902 |
| 2.50 | 0.292 | 0.141 | 0.132 | 1.086 |
| 3.13 | 0.241 | 0.156 | 0.107 | 1.147 |
| 3.66 | 0.199 | 0.158 | 0.090 | 1.078 |
| 4.19 | 0.156 | 0.156 | 0.083 | 0.972 |
| 4.72 | 0.119 | 0.149 | 0.083 | 0.925 |

Hop 43 takes the ion from the site of atom 35 in cell [0 0 0] to that of atom 3. At the highest image its neighbours are Ge at 1.70, F at 2.39, F at 2.43, F at 2.59, F at 2.76, F at 2.77 Å. The tries that converged had saddles at 1.262, 1.266 and 1.265 eV.

| Path (Å) | x | y | z | Energy (eV) |
| --- | --- | --- | --- | --- |
| 0.00 | 0.352 | 0.544 | 0.203 | 0.065 |
| 0.59 | 0.357 | 0.558 | 0.203 | 0.116 |
| 1.17 | 0.366 | 0.581 | 0.204 | 0.242 |
| 1.76 | 0.381 | 0.609 | 0.208 | 0.448 |
| 2.34 | 0.401 | 0.644 | 0.216 | 0.742 |
| 2.93 | 0.425 | 0.672 | 0.225 | 1.118 |
| 3.51 | 0.453 | 0.692 | 0.233 | 1.262 |
| 4.21 | 0.497 | 0.723 | 0.242 | 1.166 |
| 4.92 | 0.530 | 0.737 | 0.244 | 1.098 |

Hop 44 takes the ion from the site of atom 11 in cell [0 −1 0] to that of atom 9. At the highest image its neighbours are Ge at 1.71, F at 2.40, F at 2.45, F at 2.46, F at 2.75, Yb at 2.85 Å. The tries that converged had saddles at 1.404, 1.403 and 1.404 eV.

| Path (Å) | x | y | z | Energy (eV) |
| --- | --- | --- | --- | --- |
| 0.00 | 0.931 | -0.024 | 0.807 | 0.436 |
| 0.80 | 0.920 | -0.004 | 0.794 | 0.526 |
| 1.60 | 0.888 | 0.018 | 0.769 | 0.833 |
| 2.39 | 0.828 | 0.032 | 0.739 | 1.251 |
| 3.17 | 0.751 | 0.037 | 0.719 | 1.403 |
| 3.86 | 0.688 | 0.028 | 0.715 | 1.374 |
| 4.55 | 0.633 | 0.012 | 0.722 | 1.338 |
| 5.25 | 0.578 | 0.003 | 0.736 | 1.260 |
| 5.95 | 0.538 | -0.002 | 0.747 | 1.195 |

Hop 45 takes the ion from the site of atom 31 in cell [1 0 0] to that of atom 16. At the highest image its neighbours are Ge at 1.71, F at 2.43, F at 2.43, F at 2.65, F at 2.66, F at 2.77 Å. The tries that converged had saddles at 0.787, 0.783 and 0.787 eV.

| Path (Å) | x | y | z | Energy (eV) |
| --- | --- | --- | --- | --- |
| 0.00 | 1.050 | 0.067 | 0.369 | 0.623 |
| 0.35 | 1.032 | 0.075 | 0.364 | 0.635 |
| 0.69 | 1.008 | 0.085 | 0.356 | 0.675 |
| 1.03 | 0.984 | 0.096 | 0.347 | 0.725 |
| 1.36 | 0.961 | 0.108 | 0.337 | 0.767 |
| 1.68 | 0.939 | 0.119 | 0.325 | 0.783 |
| 2.24 | 0.910 | 0.131 | 0.301 | 0.717 |
| 2.79 | 0.890 | 0.139 | 0.279 | 0.577 |
| 3.36 | 0.879 | 0.146 | 0.259 | 0.519 |

Hop 46 takes the ion from the site of atom 28 in cell [1 0 0] to that of atom 23. At the highest image its neighbours are Yb at 2.11, La at 2.27, F at 2.53, F at 2.53, F at 2.70, F at 2.78 Å. The tries that converged had saddles at 0.679, 0.679 and 0.678 eV.

| Path (Å) | x | y | z | Energy (eV) |
| --- | --- | --- | --- | --- |
| 0.00 | 1.010 | 0.308 | 0.751 | 0.266 |
| 0.35 | 1.005 | 0.309 | 0.761 | 0.281 |
| 0.71 | 0.994 | 0.308 | 0.782 | 0.361 |
| 1.07 | 0.982 | 0.307 | 0.807 | 0.455 |
| 1.45 | 0.968 | 0.307 | 0.837 | 0.543 |
| 1.84 | 0.953 | 0.308 | 0.868 | 0.590 |
| 2.23 | 0.939 | 0.307 | 0.893 | 0.620 |
| 2.62 | 0.933 | 0.306 | 0.903 | 0.660 |
| 3.01 | 0.927 | 0.305 | 0.911 | 0.678 |

Hop 47 takes the ion from the site of atom 35 in cell [0 0 0] to that of atom 2. At the highest image its neighbours are Ge at 1.99, La at 2.44, F at 2.51, Ge at 2.57, F at 2.60, F at 2.66 Å. The tries that converged had saddles at 1.204, 1.202 and 1.202 eV.

| Path (Å) | x | y | z | Energy (eV) |
| --- | --- | --- | --- | --- |
| 0.00 | 0.321 | 0.556 | 0.241 | 0.287 |
| 0.39 | 0.317 | 0.559 | 0.248 | 0.292 |
| 0.79 | 0.311 | 0.563 | 0.259 | 0.334 |
| 1.20 | 0.302 | 0.571 | 0.274 | 0.428 |
| 1.63 | 0.292 | 0.583 | 0.295 | 0.614 |
| 2.05 | 0.266 | 0.601 | 0.321 | 1.031 |
| 2.47 | 0.231 | 0.619 | 0.345 | 1.202 |
| 3.43 | 0.196 | 0.647 | 0.372 | 1.120 |
| 4.38 | 0.176 | 0.669 | 0.386 | 1.098 |

Hop 48 takes the ion from the site of atom 24 in cell [0 0 0] to that of atom 12. At the highest image its neighbours are Ge at 1.71, F at 2.39, F at 2.43, F at 2.74, F at 2.96, F at 2.98 Å. The tries that converged had saddles at 1.203, 1.200 and 1.205 eV.

| Path (Å) | x | y | z | Energy (eV) |
| --- | --- | --- | --- | --- |
| 0.00 | 0.597 | 0.313 | 0.177 | 0.976 |
| 0.54 | 0.572 | 0.318 | 0.197 | 1.016 |
| 1.09 | 0.549 | 0.328 | 0.223 | 1.080 |
| 1.64 | 0.526 | 0.352 | 0.258 | 1.145 |
| 2.19 | 0.504 | 0.390 | 0.294 | 1.200 |
| 2.63 | 0.499 | 0.421 | 0.319 | 1.183 |
| 3.07 | 0.500 | 0.451 | 0.341 | 1.125 |
| 3.51 | 0.505 | 0.479 | 0.358 | 1.026 |
| 3.97 | 0.506 | 0.500 | 0.370 | 0.994 |

Hop 49 takes the ion from the site of atom 28 in cell [0 0 0] to that of atom 8. At the highest image its neighbours are Ge at 1.85, Ge at 2.18, F at 2.51, F at 2.53, F at 2.62, F at 2.66 Å. The tries that converged had saddles at 0.675, 0.679 and 0.676 eV.

| Path (Å) | x | y | z | Energy (eV) |
| --- | --- | --- | --- | --- |
| 0.00 | 0.022 | 0.311 | 0.726 | 0.099 |
| 0.47 | 0.022 | 0.328 | 0.716 | 0.156 |
| 0.94 | 0.019 | 0.348 | 0.706 | 0.277 |
| 1.43 | 0.015 | 0.384 | 0.694 | 0.426 |
| 1.92 | 0.010 | 0.434 | 0.681 | 0.537 |
| 2.43 | 0.007 | 0.488 | 0.670 | 0.587 |
| 2.96 | 0.008 | 0.539 | 0.656 | 0.612 |
| 3.47 | 0.027 | 0.567 | 0.636 | 0.645 |
| 3.98 | 0.050 | 0.579 | 0.619 | 0.675 |

Hop 50 takes the ion from the site of atom 33 in cell [0 0 0] to that of atom 8. At the highest image its neighbours are Ge at 1.83, Ge at 2.53, F at 2.59, F at 2.59, F at 2.59, F at 2.86 Å. The tries that converged had saddles at 0.418, 0.419 and 0.422 eV.

| Path (Å) | x | y | z | Energy (eV) |
| --- | --- | --- | --- | --- |
| 0.00 | 0.307 | 0.415 | 0.574 | 0.101 |
| 0.42 | 0.287 | 0.433 | 0.572 | 0.163 |
| 0.85 | 0.268 | 0.450 | 0.570 | 0.245 |
| 1.29 | 0.235 | 0.477 | 0.570 | 0.346 |
| 1.74 | 0.193 | 0.508 | 0.574 | 0.418 |
| 2.11 | 0.155 | 0.529 | 0.579 | 0.347 |
| 2.48 | 0.122 | 0.544 | 0.586 | 0.245 |
| 2.87 | 0.092 | 0.558 | 0.596 | 0.177 |
| 3.27 | 0.069 | 0.576 | 0.608 | 0.164 |

Hop 51 takes the ion from the site of atom 36 in cell [0 1 0] to that of atom 15. At the highest image its neighbours are Yb at 2.05, F at 2.83, F at 2.83, F at 2.87, F at 2.89, F at 2.98 Å. The tries that converged had saddles at 1.198, 1.199 and 1.198 eV.

| Path (Å) | x | y | z | Energy (eV) |
| --- | --- | --- | --- | --- |
| 0.00 | 0.705 | 0.990 | 0.018 | 0.067 |
| 0.41 | 0.714 | 0.985 | 0.017 | 0.097 |
| 0.82 | 0.729 | 0.983 | 0.014 | 0.169 |
| 1.22 | 0.761 | 0.979 | 0.016 | 0.430 |
| 1.63 | 0.791 | 0.975 | 0.032 | 0.783 |
| 2.04 | 0.817 | 0.958 | 0.046 | 0.952 |
| 2.45 | 0.835 | 0.930 | 0.065 | 1.103 |
| 2.87 | 0.843 | 0.897 | 0.085 | 1.198 |
| 3.55 | 0.852 | 0.853 | 0.115 | 1.169 |

Hop 52 takes the ion from the site of atom 20 in cell [0 0 1] to that of atom 19. At the highest image its neighbours are Ge at 2.01, Ge at 2.27, F at 2.50, La at 2.56, F at 2.56, F at 2.57 Å. The tries that converged had saddles at 1.058 and 1.057 eV.

| Path (Å) | x | y | z | Energy (eV) |
| --- | --- | --- | --- | --- |
| 0.00 | 0.207 | 0.127 | 1.051 | 0.438 |
| 0.71 | 0.238 | 0.115 | 1.040 | 0.496 |
| 1.43 | 0.276 | 0.100 | 1.028 | 0.678 |
| 2.17 | 0.316 | 0.088 | 1.017 | 0.886 |
| 2.90 | 0.358 | 0.072 | 1.001 | 1.057 |
| 3.56 | 0.399 | 0.055 | 0.973 | 0.896 |
| 4.21 | 0.411 | 0.046 | 0.958 | 0.747 |
| 4.86 | 0.420 | 0.038 | 0.946 | 0.643 |
| 5.53 | 0.426 | 0.033 | 0.938 | 0.619 |

Hop 53 takes the ion from the site of atom 21 in cell [0 −1 0] to that of atom 16. At the highest image its neighbours are Yb at 2.19, Yb at 2.36, F at 2.50, F at 2.53, F at 2.59, F at 2.71 Å. The tries that converged had saddles at 0.784, 0.772 and 0.770 eV.

| Path (Å) | x | y | z | Energy (eV) |
| --- | --- | --- | --- | --- |
| 0.00 | 0.774 | -0.091 | 0.346 | 0.622 |
| 0.43 | 0.783 | -0.074 | 0.341 | 0.636 |
| 0.85 | 0.790 | -0.046 | 0.336 | 0.692 |
| 1.28 | 0.793 | -0.013 | 0.331 | 0.748 |
| 1.70 | 0.799 | 0.021 | 0.325 | 0.770 |
| 2.19 | 0.835 | 0.045 | 0.305 | 0.555 |
| 2.68 | 0.864 | 0.070 | 0.287 | 0.179 |
| 3.16 | 0.872 | 0.091 | 0.274 | 0.036 |
| 3.65 | 0.875 | 0.107 | 0.263 | 0.001 |

Hop 54 takes the ion from the site of atom 38 in cell [0 0 0] to that of atom 29. At the highest image its neighbours are Yb at 2.09, Ge at 2.71, F at 2.78, F at 2.80, F at 2.84, F at 2.87 Å.

| Path (Å) | x | y | z | Energy (eV) |
| --- | --- | --- | --- | --- |
| 0.00 | 0.358 | 0.617 | 0.711 | 0.804 |
| 0.48 | 0.362 | 0.621 | 0.706 | 0.833 |
| 0.98 | 0.382 | 0.642 | 0.688 | 1.107 |
| 1.48 | 0.409 | 0.668 | 0.656 | 1.489 |
| 1.91 | 0.436 | 0.696 | 0.633 | 1.296 |
| 2.34 | 0.467 | 0.721 | 0.610 | 0.910 |
| 2.77 | 0.491 | 0.735 | 0.587 | 0.651 |
| 3.19 | 0.500 | 0.740 | 0.576 | 0.577 |
| 3.59 | 0.502 | 0.744 | 0.569 | 0.558 |

Hop 55 takes the ion from the site of atom 32 in cell [0 0 0] to that of atom 23. At the highest image its neighbours are Yb at 2.15, F at 2.46, F at 2.51, Ge at 2.52, F at 2.54, La at 2.59 Å. The tries that converged had saddles at 0.777, 0.777 and 0.778 eV.

| Path (Å) | x | y | z | Energy (eV) |
| --- | --- | --- | --- | --- |
| 0.00 | 0.684 | 0.250 | 0.882 | 0.267 |
| 0.47 | 0.704 | 0.245 | 0.887 | 0.307 |
| 0.94 | 0.735 | 0.236 | 0.894 | 0.420 |
| 1.40 | 0.774 | 0.235 | 0.900 | 0.622 |
| 1.85 | 0.810 | 0.248 | 0.909 | 0.777 |
| 2.53 | 0.844 | 0.265 | 0.926 | 0.665 |
| 3.20 | 0.863 | 0.272 | 0.937 | 0.555 |
| 3.85 | 0.877 | 0.277 | 0.943 | 0.478 |
| 4.51 | 0.886 | 0.280 | 0.948 | 0.436 |

Hop 56 takes the ion from the site of atom 9 in cell [0 0 0] to that of atom 6. At the highest image its neighbours are Yb at 2.18, F at 2.44, Ge at 2.46, La at 2.60, F at 2.71, F at 2.83 Å. The tries that converged had saddles at 0.909, 0.909 and 0.909 eV.

| Path (Å) | x | y | z | Energy (eV) |
| --- | --- | --- | --- | --- |
| 0.00 | 0.602 | 0.028 | 0.718 | 0.672 |
| 0.45 | 0.574 | 0.028 | 0.725 | 0.697 |
| 0.91 | 0.539 | 0.026 | 0.728 | 0.816 |
| 1.36 | 0.496 | 0.029 | 0.723 | 0.909 |
| 1.89 | 0.449 | 0.033 | 0.712 | 0.744 |
| 2.43 | 0.410 | 0.036 | 0.700 | 0.610 |
| 2.98 | 0.377 | 0.042 | 0.687 | 0.528 |
| 3.56 | 0.350 | 0.048 | 0.675 | 0.471 |
| 4.15 | 0.330 | 0.053 | 0.664 | 0.435 |

Hop 57 takes the ion from the site of atom 27 in cell [0 0 0] to that of atom 9. At the highest image its neighbours are Yb at 2.15, Ge at 2.47, F at 2.56, F at 2.59, F at 2.68, F at 2.81 Å. The tries that converged had saddles at 1.385, 1.385 and 1.385 eV.

| Path (Å) | x | y | z | Energy (eV) |
| --- | --- | --- | --- | --- |
| 0.00 | 0.680 | 0.222 | 0.549 | 0.436 |
| 0.59 | 0.678 | 0.214 | 0.565 | 0.469 |
| 1.19 | 0.670 | 0.203 | 0.590 | 0.629 |
| 1.78 | 0.663 | 0.176 | 0.622 | 1.035 |
| 2.35 | 0.665 | 0.134 | 0.653 | 1.385 |
| 3.24 | 0.669 | 0.078 | 0.691 | 0.792 |
| 4.11 | 0.669 | 0.058 | 0.701 | 0.548 |
| 4.97 | 0.668 | 0.043 | 0.706 | 0.272 |
| 5.84 | 0.661 | 0.025 | 0.713 | 0.164 |

Hop 58 takes the ion from the site of atom 25 in cell [0 0 0] to that of atom 14. At the highest image its neighbours are Yb at 2.23, Yb at 2.44, F at 2.45, Ge at 2.49, F at 2.65, F at 2.66 Å. The tries that converged had saddles at 1.180, 1.185 and 1.185 eV.

| Path (Å) | x | y | z | Energy (eV) |
| --- | --- | --- | --- | --- |
| 0.00 | 0.494 | 0.559 | 0.868 | 0.698 |
| 0.74 | 0.506 | 0.558 | 0.842 | 0.708 |
| 1.46 | 0.526 | 0.548 | 0.803 | 0.884 |
| 2.17 | 0.575 | 0.529 | 0.755 | 1.180 |
| 2.75 | 0.619 | 0.515 | 0.730 | 1.018 |
| 3.32 | 0.652 | 0.503 | 0.714 | 0.890 |
| 3.88 | 0.679 | 0.495 | 0.704 | 0.811 |
| 4.45 | 0.703 | 0.489 | 0.696 | 0.753 |
| 5.01 | 0.727 | 0.483 | 0.687 | 0.725 |

Hop 59 takes the ion from the site of atom 22 in cell [1 0 0] to that of atom 4. At the highest image its neighbours are La at 2.24, F at 2.66, F at 2.81, Ge at 2.85, F at 2.97, Ge at 3.03 Å.

| Path (Å) | x | y | z | Energy (eV) |
| --- | --- | --- | --- | --- |
| 0.00 | 1.085 | 0.334 | 0.271 | 0.436 |
| 0.69 | 1.065 | 0.343 | 0.289 | 0.501 |
| 1.38 | 1.020 | 0.380 | 0.326 | 1.221 |
| 2.07 | 0.975 | 0.434 | 0.365 | 1.704 |
| 2.87 | 0.893 | 0.477 | 0.402 | 1.293 |
| 3.68 | 0.854 | 0.515 | 0.420 | 0.987 |
| 4.50 | 0.845 | 0.527 | 0.426 | 0.929 |
| 5.33 | 0.839 | 0.533 | 0.431 | 0.804 |
| 6.15 | 0.836 | 0.536 | 0.433 | 0.676 |

A hop's forward barrier is its saddle less its start, and its backward one the saddle less its end. The last column is the furthest that any other atom ends from where it began, which is large when the hop rearranges its surroundings.

| Hop | Length (Å) | Start (eV) | Saddle (eV) | End (eV) | Forward (eV) | Back (eV) | Steps | Others move (Å) |
| --- | --- | --- | --- | --- | --- | --- | --- | --- |
| 1 | 2.45 | 0.435 | 0.454 | 0.211 | 0.019 | 0.243 | 56 | 0.56 |
| 2 | 2.45 | 0.621 | ends merged | 0.620 |  |  |  | 0.11 |
| 3 | 2.46 | 0.435 | ends merged | 0.438 |  |  |  | 0.11 |
| 4 | 2.46 | 0.941 | 1.133 | 1.022 | 0.192 | 0.111 | 82 | 0.57 |
| 5 | 2.47 | 0.521 | 1.045 | 0.922 | 0.524 | 0.123 | 358 | 1.54 |
| 6 | 2.47 | 0.435 | ends merged | 0.436 |  |  |  | 0.02 |
| 7 | 2.48 | 0.997 | 1.151 | 1.100 | 0.154 | 0.051 | 72 | 0.47 |
| 8 | 2.48 | 0.556 | ends merged | 0.555 |  |  |  | 0.05 |
| 9 | 2.48 | 0.725 | 0.725 | 0.556 | 0.000 | 0.168 | 48 | 0.35 |
| 10 | 2.49 | 0.001 | ends merged | 0.003 |  |  |  | 0.04 |
| 11 | 2.49 | 1.195 | 1.330 | 1.055 | 0.135 | 0.275 | 93 | 1.39 |
| 12 | 2.49 | 1.022 | 1.379 | 0.993 | 0.357 | 0.387 | 91 | 0.50 |
| 13 | 2.50 | 0.520 | 1.000 | 0.620 | 0.479 | 0.380 | 95 | 1.94 |
| 14 | 2.50 | 1.022 | 1.022 | 0.973 | 0.000 | 0.048 | 47 | 0.35 |
| 15 | 2.50 | 0.941 | 1.195 | 1.101 | 0.254 | 0.094 | 60 | 0.54 |
| 16 | 2.50 | 0.725 | 1.046 | 1.001 | 0.321 | 0.045 | 59 | 0.85 |
| 17 | 2.51 | 0.619 | 0.946 | 0.702 | 0.327 | 0.244 | 118 | 2.22 |
| 18 | 2.51 | 0.437 | 1.240 | 1.168 | 0.803 | 0.073 | 47 | 1.70 |
| 19 | 2.51 | 0.557 | 1.401 | 0.967 | 0.844 | 0.434 | 166 | 2.11 |
| 20 | 2.51 | 1.054 | 1.199 | 0.439 | 0.145 | 0.760 | 80 | 1.56 |
| 21 | 2.51 | 0.519 | ends merged | 0.521 |  |  |  | 0.05 |
| 22 | 2.51 | 0.941 | 1.251 | 0.065 | 0.310 | 1.186 | 109 | 2.57 |
| 23 | 2.51 | 0.555 | ends merged | 0.556 |  |  |  | 0.07 |
| 24 | 2.52 | 0.287 | 0.370 | 0.208 | 0.083 | 0.162 | 63 | 0.61 |
| 25 | 2.52 | 0.436 | 1.173 | 1.168 | 0.737 | 0.005 | 96 | 1.82 |
| 26 | 2.52 | 0.682 | 1.222 | 0.923 | 0.540 | 0.299 | 148 | 2.24 |
| 27 | 2.52 | 0.067 | 0.127 | 0.001 | 0.059 | 0.125 | 50 | 0.58 |
| 28 | 2.53 | 0.966 | 1.130 | 1.001 | 0.164 | 0.130 | 91 | 0.42 |
| 29 | 2.53 | 1.195 | 1.289 | 1.167 | 0.094 | 0.122 | 206 | 1.26 |
| 30 | 2.53 | 1.003 | 1.297 | 0.557 | 0.294 | 0.740 | 87 | 2.61 |
| 31 | 2.53 | 0.723 | 0.723 | 0.519 | 0.000 | 0.204 | 46 | 0.87 |
| 32 | 2.53 | 0.065 | 1.080 | 0.974 | 1.015 | 0.106 | 88 | 2.36 |
| 33 | 2.53 | 0.287 | 0.362 | 0.102 | 0.075 | 0.261 | 65 | 0.70 |
| 34 | 2.53 | 1.195 | 1.195 | 0.436 | 0.000 | 0.759 | 62 | 2.50 |
| 35 | 2.54 | 0.725 | 1.427 | 0.556 | 0.702 | 0.872 | 84 | 2.33 |
| 36 | 2.54 | 0.966 | 1.281 | 0.558 | 0.316 | 0.723 | 85 | 2.40 |
| 37 | 2.54 | 0.556 | 1.211 | 0.725 | 0.655 | 0.486 | 116 | 1.97 |
| 38 | 2.54 | 0.207 | 0.266 | 0.001 | 0.059 | 0.266 | 38 | 0.46 |
| 39 | 2.54 | 0.554 | 1.280 | 1.001 | 0.726 | 0.279 | 70 | 2.23 |
| 40 | 2.55 | 0.435 | 1.101 | 1.055 | 0.666 | 0.046 | 88 | 0.92 |
| 41 | 2.55 | 0.940 | 1.761 | 0.725 | 0.821 | 1.036 | 70 | 0.57 |
| 42 | 2.55 | 0.620 | 1.147 | 0.925 | 0.527 | 0.222 | 71 | 2.05 |
| 43 | 2.55 | 0.065 | 1.262 | 1.098 | 1.197 | 0.164 | 107 | 2.49 |
| 44 | 2.55 | 0.436 | 1.403 | 1.195 | 0.968 | 0.208 | 90 | 1.38 |
| 45 | 2.55 | 0.623 | 0.783 | 0.519 | 0.160 | 0.264 | 68 | 1.20 |
| 46 | 2.56 | 0.266 | 0.678 | 0.678 | 0.411 | 0.000 | 96 | 0.40 |
| 47 | 2.56 | 0.287 | 1.202 | 1.098 | 0.914 | 0.104 | 199 | 0.46 |
| 48 | 2.56 | 0.976 | 1.200 | 0.994 | 0.225 | 0.206 | 73 | 0.99 |
| 49 | 2.56 | 0.099 | 0.675 | 0.675 | 0.576 | 0.000 | 53 | 0.94 |
| 50 | 2.56 | 0.101 | 0.418 | 0.164 | 0.317 | 0.254 | 97 | 1.33 |
| 51 | 2.57 | 0.067 | 1.198 | 1.169 | 1.131 | 0.029 | 100 | 0.59 |
| 52 | 2.57 | 0.438 | 1.057 | 0.619 | 0.619 | 0.439 | 232 | 1.44 |
| 53 | 2.57 | 0.622 | 0.770 | 0.001 | 0.148 | 0.769 | 60 | 0.87 |
| 54 | 2.58 | 0.804 | 1.489 | 0.558 | 0.685 | 0.932 | 83 | 0.57 |
| 55 | 2.59 | 0.267 | 0.777 | 0.436 | 0.510 | 0.341 | 116 | 1.78 |
| 56 | 2.69 | 0.672 | 0.909 | 0.435 | 0.237 | 0.473 | 85 | 1.03 |
| 57 | 2.69 | 0.436 | 1.385 | 0.164 | 0.949 | 1.221 | 119 | 2.31 |
| 58 | 2.70 | 0.698 | 1.180 | 0.725 | 0.482 | 0.455 | 120 | 1.07 |
| 59 | 2.77 | 0.436 | 1.704 | 0.676 | 1.268 | 1.028 | 93 | 2.30 |

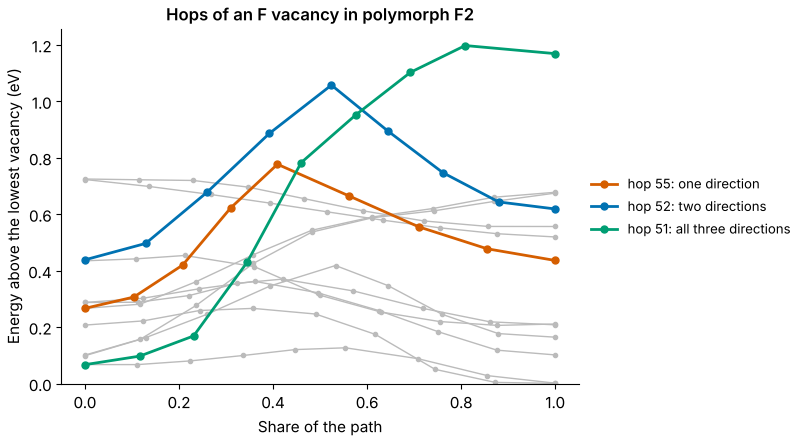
The energy along the ten lowest hops of an F vacancy in polymorph F2, and 3 more that open a way across, with a point for each image of the band. Those whose ends merged are left out. The coloured ones are those that first open a way across the crystal.

The ends also give a vacancy's energy on each kind of site. Where the lowest and highest differ, the vacancy can relax in more than one way.

| Atoms | Lowest end (eV) | Highest end (eV) |
| --- | --- | --- |
| 21 | 0.001 | 0.001 |
| 34 | 0.003 | 0.003 |
| 3 | 0.065 | 0.065 |
| 15 | 0.067 | 0.067 |
| 8 | 0.099 | 0.102 |
| 33 | 0.164 | 0.164 |
| 27 | 0.164 | 0.164 |
| 10 | 0.207 | 0.211 |
| 23 | 0.266 | 0.267 |
| 2 | 0.287 | 0.287 |
| 9 | 0.435 | 0.436 |
| 4 | 0.436 | 0.436 |
| 32 | 0.436 | 0.436 |
| 19 | 0.437 | 0.439 |
| 31 | 0.519 | 0.521 |
| 5 | 0.519 | 0.521 |
| 13 | 0.554 | 0.557 |
| 38 | 0.555 | 0.558 |
| 37 | 0.556 | 0.558 |
| 20 | 0.619 | 0.620 |
| 16 | 0.621 | 0.623 |
| 6 | 0.672 | 0.672 |
| 28 | 0.675 | 0.678 |
| 22 | 0.676 | 0.723 |
| 14 | 0.698 | 0.698 |
| 25 | 0.725 | 0.725 |
| 29 | 0.804 | 0.804 |
| 26 | 0.922 | 0.925 |
| 1 | 0.940 | 0.941 |
| 17 | 0.966 | 0.967 |
| 12 | 0.973 | 0.976 |
| 24 | 0.993 | 0.997 |
| 30 | 1.001 | 1.003 |
| 7 | 1.022 | 1.022 |
| 18 | 1.054 | 1.055 |
| 35 | 1.098 | 1.101 |
| 36 | 1.167 | 1.169 |
| 11 | 1.195 | 1.195 |

An easy hop may only rattle a vacancy between two sites. So the hops and their copies under the symmetry were added in order of their saddles, until they joined a site to its own image in another cell. That saddle, measured from the lowest vacancy, is the barrier to crossing the crystal.

| Crosses | Barrier (eV) | Set by hop |
| --- | --- | --- |
| along [0 1 0] | 0.777 | 55 |
| within the (1 0 1) planes | 1.057 | 52 |
| in all three directions | 1.198 | 51 |

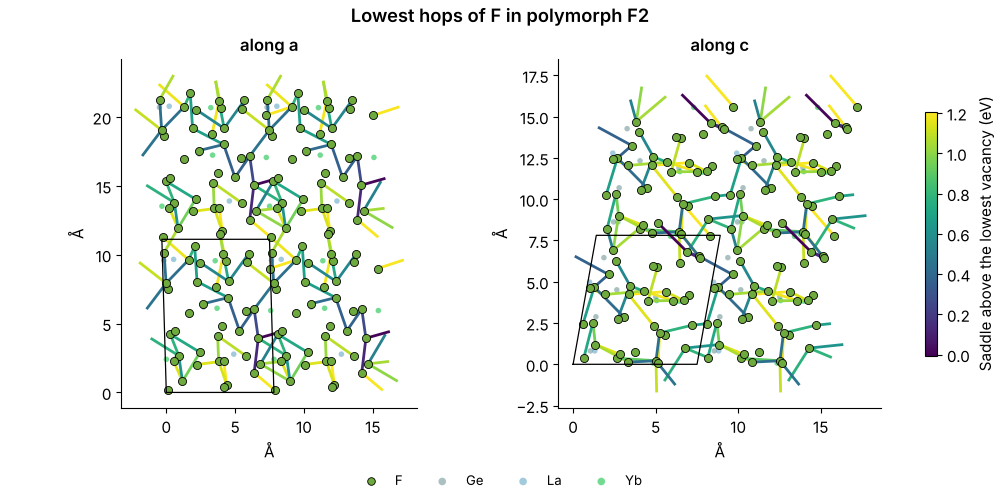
The F sites of polymorph F2 (outlined) and the hops between them whose saddles lie at most 1.20 eV above the lowest vacancy, drawn as straight lines and coloured by that height. They cross the crystal in all three directions. The black outline is the smallest cell (a, b, c = 7.87, 7.94, 11.66 Å; α, β, γ = 89°, 73°, 80°), whose axes needn't be the conventional cell's. Hops that overlap in projection may lie at different depths. Some lines join two sites that share one split vacancy.

A vacancy's strain and charge reach its images, so the limiting hops were found again in 3×3×2 cells (900 sites, 22.2 Å wide). The largest of the changes in a hop's forward barrier, its backward barrier and its saddle's height above the band's lowest point is taken as the error, or 0.01 eV if it's less.

| Hop | The band's energies in the larger box (eV) | Forward and back there (eV) | In the first box (eV) |
| --- | --- | --- | --- |
| 51 | 0.000, 0.044, 0.293, 0.828, 1.115, 1.278, 1.492, 1.440, 1.411 | 1.492, 0.081 | 1.131, 0.029 |
| 52 | 0.000, -0.570, -0.639, -0.501, -0.221, -0.041, -0.314, -0.497, -0.548 | 0.000, 0.548 | 0.619, 0.439 |
| 55 | 0.000, 0.038, 0.156, 0.360, 0.527, 0.485, 0.438, 0.406, 0.395 | 0.527, 0.132 | 0.510, 0.341 |

In hops 55, 52 and 51 the difference between the ends, or the band's dip below its start, changes by over 0.1 eV, so the vacancy relaxed differently in the larger box.

An F vacancy crosses the crystal along [0 1 0] over 0.78 ± 0.21 eV, within the (1 0 1) planes over 1.06 ± 0.62 eV and in all three directions over 1.20 ± 0.36 eV. The error is the change in the limiting hop's own barrier in a larger box,
  though a way in more directions may need an earlier row's hop too, and share its error. It leaves out any change in that hop's height above the lowest vacancy, and the potential's own error.

With no vacancies put in, the molecular dynamics of the perfect crystal resolved a D for F at 875 and 1075 K (only as an upper limit at 875 K). At 1075 K it was 1.5 × 10⁻⁶ cm²/s, with 92 of 304 atoms beyond 2 Å and 5 beyond 6 Å. Of the other atoms 0% went beyond 2 Å.

A check of the limiting hop in r²SCAN+rVV10 was tried, and did not finish.

### Hops of an La vacancy

Taking out one La ion leaves a cell of charge -3, by the nominal charges, and that was given to the potential. The box was 2×2×1 cells, with 200 sites and a width of 11.1 Å. All energies are differences at one charge. In P1 the cell's 2 La sites are of 2 kinds, with 2 distinct hops of up to 6.5 Å. All were calculated. A longer hop, or a way through another element's sites, can be easier, so the barriers below are upper bounds in that respect.

For each hop both ends were relaxed, and a band of seven images between them was relaxed with its highest image climbing to the saddle, until no nudged force was over 0.03 eV/Å. Each band follows, with the moving ion's fractional coordinates. Energies are measured from the lowest point of all the bands, which is the vacancy's lowest form and can lie between two sites. A band can settle on a ridge or fail to converge, so those that failed, and those within 0.25 eV of the highest crossing, were tried twice more from other starts. The lowest is kept.

Hop 1 takes the ion from the site of atom 46 in cell [0 −1 1] to that of atom 45. At the highest image its neighbours are F at 2.18, F at 2.30, F at 2.34, F at 2.40, F at 2.41, F at 2.42 Å.

| Path (Å) | x | y | z | Energy (eV) |
| --- | --- | --- | --- | --- |
| 0.00 | 0.016 | -0.357 | 1.246 | 0.000 |
| 1.77 | 0.016 | -0.361 | 1.249 | 0.282 |
| 3.54 | 0.040 | -0.343 | 1.216 | 1.323 |
| 5.32 | 0.155 | -0.255 | 1.113 | 2.620 |
| 7.31 | 0.235 | -0.184 | 1.070 | 2.147 |
| 9.34 | 0.136 | -0.057 | 1.013 | 2.192 |
| 11.38 | 0.113 | 0.057 | 0.958 | 0.465 |
| 13.43 | 0.123 | 0.097 | 0.914 | 0.445 |
| 15.48 | 0.134 | 0.089 | 0.906 | 0.578 |

Hop 2 takes the ion from the site of atom 46 in cell [0 0 1] to that of atom 45. At the highest image its neighbours are F at 2.19, F at 2.31, F at 2.37, F at 2.37, F at 2.41, F at 2.44 Å.

| Path (Å) | x | y | z | Energy (eV) |
| --- | --- | --- | --- | --- |
| 0.00 | 0.019 | 0.631 | 1.252 | 0.000 |
| 2.15 | 0.023 | 0.620 | 1.243 | 0.560 |
| 4.31 | 0.064 | 0.511 | 1.140 | 2.197 |
| 6.45 | 0.068 | 0.438 | 1.124 | 2.597 |
| 8.59 | 0.002 | 0.381 | 1.083 | 2.889 |
| 10.74 | 0.054 | 0.322 | 1.055 | 3.051 |
| 12.91 | 0.138 | 0.227 | 0.990 | 2.655 |
| 15.11 | 0.154 | 0.114 | 0.881 | 1.133 |
| 17.31 | 0.149 | 0.111 | 0.865 | 0.577 |

A hop's forward barrier is its saddle less its start, and its backward one the saddle less its end. The last column is the furthest that any other atom ends from where it began, which is large when the hop rearranges its surroundings.

| Hop | Length (Å) | Start (eV) | Saddle (eV) | End (eV) | Forward (eV) | Back (eV) | Steps | Others move (Å) |
| --- | --- | --- | --- | --- | --- | --- | --- | --- |
| 1 | 5.69 | 0.000 | 2.620 | 0.578 | 2.620 | 2.042 | 307 | 1.61 |
| 2 | 5.94 | 0.000 | 3.051 | 0.577 | 3.051 | 2.474 | 198 | 1.56 |

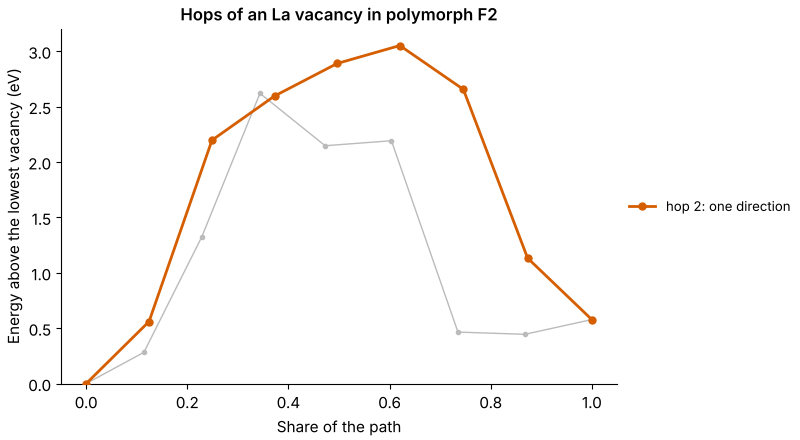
The energy along 2 hops of an La vacancy in polymorph F2, with a point for each image of the band. The coloured ones are those that first open a way across the crystal.

The ends also give a vacancy's energy on each kind of site. Where the lowest and highest differ, the vacancy can relax in more than one way.

| Atoms | Lowest end (eV) | Highest end (eV) |
| --- | --- | --- |
| 45 | 0.000 | 0.000 |
| 46 | 0.577 | 0.578 |

An easy hop may only rattle a vacancy between two sites. So the hops and their copies under the symmetry were added in order of their saddles, until they joined a site to its own image in another cell. That saddle, measured from the lowest vacancy, is the barrier to crossing the crystal.

| Crosses | Barrier (eV) | Set by hop |
| --- | --- | --- |
| along [0 1 0] | 3.051 | 2 |

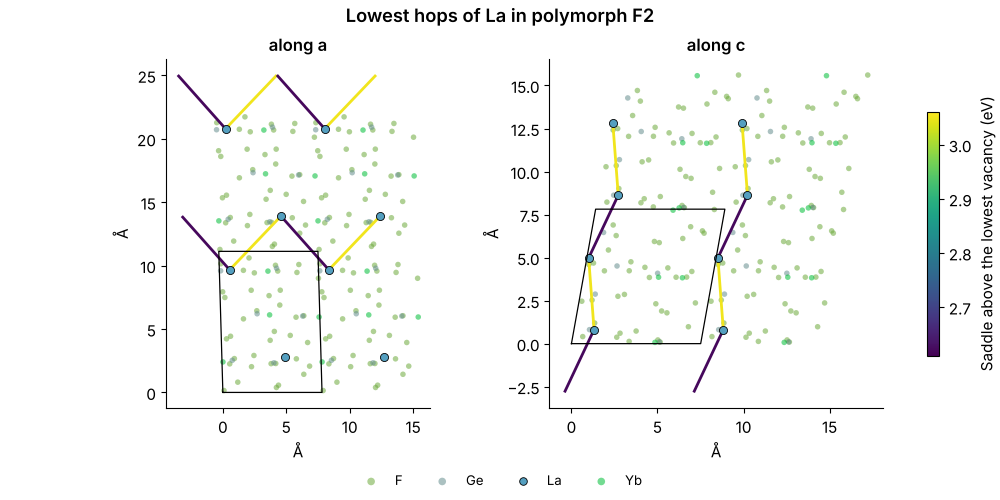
The La sites of polymorph F2 (outlined) and the hops between them whose saddles lie at most 3.05 eV above the lowest vacancy, drawn as straight lines and coloured by that height. They cross the crystal along [0 1 0]. The black outline is the smallest cell (a, b, c = 7.87, 7.94, 11.66 Å; α, β, γ = 89°, 73°, 80°), whose axes needn't be the conventional cell's. Hops that overlap in projection may lie at different depths.

A vacancy's strain and charge reach its images, so the limiting hop was found again in 3×3×2 cells (900 sites, 22.2 Å wide). The largest of the changes in a hop's forward barrier, its backward barrier and its saddle's height above the band's lowest point is taken as the error, or 0.01 eV if it's less.

| Hop | The band's energies in the larger box (eV) | Forward and back there (eV) | In the first box (eV) |
| --- | --- | --- | --- |
| 2 | 0.000, 0.534, 2.063, 2.627, 2.896, 2.664, 2.468, 1.207, 0.435 | 2.896, 2.461 | 3.051, 2.474 |

In hop 2 the difference between the ends, or the band's dip below its start, changes by over 0.1 eV, so the vacancy relaxed differently in the larger box.

An La vacancy crosses the crystal along [0 1 0] over 3.05 ± 0.16 eV. The error is the change in the limiting hop's own barrier in a larger box,
  though a way in more directions may need an earlier row's hop too, and share its error. It leaves out any change in that hop's height above the lowest vacancy, and the potential's own error. No chain of the hops tried crosses it in another direction.

With no vacancies put in, no diffusion of La through the framework was resolved in 40 ps at up to 1075 K.

### Diffusion of F with vacancies

A perfect crystal this small has no vacancies, so 6 of its 304 F ions were taken out, the first at random and the rest far from it, and the cell was given a charge of +6. That stands for a doped sample whose dopants don't trap the vacancies. Each run had the lattice of the perfect crystal at its temperature, settled for 10 ps and was followed for 120 ps. D is a sixth of the slope of the mean squared displacement, between a tenth and four tenths of the run, with an error from resampling the ions. A hop is a move of over 1.8 Å in 2 ps. A run counts if under a tenth of the other atoms ended over 2 Å from where they began, and either D is over three times its error with ten ions beyond 2 Å, or over twice its error with five beyond 6 Å.

| Time (ps) | 770 K (Å²) | 850 K (Å²) | 920 K (Å²) | 1000 K (Å²) | 1080 K (Å²) |
| --- | --- | --- | --- | --- | --- |
| 0.1 | 0.255 | 0.274 | 0.294 | 0.326 | 0.357 |
| 0.2 | 0.356 | 0.385 | 0.418 | 0.470 | 0.530 |
| 0.3 | 0.368 | 0.397 | 0.442 | 0.498 | 0.579 |
| 0.6 | 0.391 | 0.424 | 0.478 | 0.548 | 0.671 |
| 1.1 | 0.399 | 0.432 | 0.509 | 0.587 | 0.750 |
| 2.0 | 0.431 | 0.474 | 0.569 | 0.673 | 0.883 |
| 3.6 | 0.472 | 0.517 | 0.668 | 0.793 | 1.095 |
| 6.6 | 0.535 | 0.587 | 0.800 | 0.986 | 1.448 |
| 12.0 | 0.642 | 0.687 | 0.979 | 1.292 | 2.032 |
| 18.0 | 0.725 | 0.781 | 1.180 | 1.592 | 2.639 |
| 24.0 | 0.814 | 0.878 | 1.353 | 1.818 | 3.164 |
| 30.0 | 0.917 | 0.988 | 1.504 | 2.071 | 3.689 |
| 36.0 | 0.989 | 1.060 | 1.652 | 2.248 | 4.221 |
| 42.0 | 1.073 | 1.170 | 1.738 | 2.542 | 4.669 |
| 48.0 | 1.154 | 1.268 | 1.958 | 2.598 | 5.221 |

The Nernst–Einstein conductivity is σ = n q² D / kT, which takes the ions to move independently. The second conductivity uses the displacement of all the ions together over 5 ps, which includes their correlations but is noisier, and counts hops that are later undone. Where under two ions went beyond 6 Å, the motion may be only local, and both are upper limits.

| T (K) | Hops | Ions beyond 2 Å | Beyond 6 Å | Other atoms moved (%) | D (cm²/s) | Principal values of D (cm²/s) | σ, independent (S/cm) | σ, together (S/cm) |
| --- | --- | --- | --- | --- | --- | --- | --- | --- |
| 770 | 85 | 42 | 2 | 0 | 2.39e-7 ± 5.77e-8 | 3.53e-7, 2.26e-7, 1.37e-7 | 3.03e-2 | 1.49e-1 ± 2.30e-2 |
| 850 | 115 | 45 | 0 | 0 | at most 2.68e-7 ± 4.67e-8 | 3.35e-7, 2.92e-7, 1.78e-7 | 3.07e-2 | 1.37e-1 ± 1.82e-2 |
| 920 | 223 | 90 | 1 | 0 | at most 4.32e-7 ± 5.61e-8 | 5.85e-7, 4.21e-7, 2.91e-7 | 4.55e-2 | 2.35e-1 ± 3.76e-2 |
| 1000 | 286 | 99 | 7 | 0 | 6.20e-7 ± 6.75e-8 | 9.03e-7, 5.66e-7, 3.92e-7 | 5.97e-2 | 1.65e-1 ± 2.41e-2 |
| 1080 | 526 | 148 | 23 | 4 | 1.46e-6 ± 1.79e-7 | 2.15e-6, 1.28e-6, 9.38e-7 | 1.29e-1 | 4.53e-1 ± 8.59e-2 |

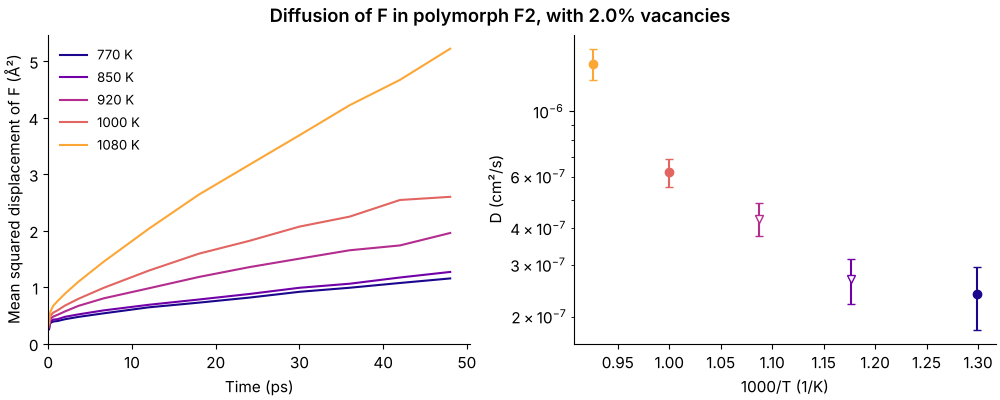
The mean squared displacement of F in polymorph F2 with 2.0% of its sites empty, and its diffusion coefficient against inverse temperature in the runs with a resolved D and an intact framework. Open triangles are upper limits, from runs in which under two ions went 6 Å, and no line is fitted to them.

At 1080 K the slope is 0.0874 Å²/ps, so D = 0.0874/6 Å²/ps = 1.46 × 10⁻⁶ cm²/s. There n = 298/5794 Å³ = 5.14 × 10²² cm⁻³, q = e and kT = 0.0931 eV. So σ = 5.14 × 10²² × 1.602 × 10⁻¹⁹ × 1.46 × 10⁻⁶ / 0.0931 = 1.29 × 10⁻¹ S/cm.

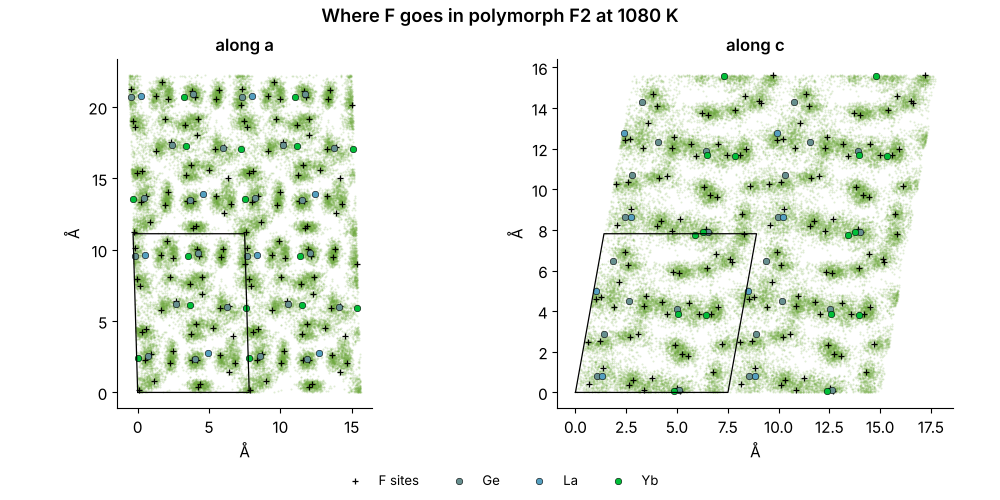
The positions that F took in polymorph F2 at 1080 K (small dots), from 40 frames folded into one cell and repeated. Crosses are its sites at rest, and circles the other atoms.

With 6 vacancies on 304 F sites (2.0%), F has a D of 1.5 × 10⁻⁶ cm²/s at 1080 K, which by Nernst and Einstein is a conductivity of 1.3 × 10⁻¹ S/cm. The runs don't lie on one Arrhenius line, so no activation energy is given. The number of vacancies was chosen and not calculated. The perfect crystal's D at 1075 K is 1.48 × 10⁻⁶/1.46 × 10⁻⁶ = 102% of that with vacancies at 1080 K. So there much of the motion needs no vacancy put in, and a colder crystal need not follow the same trend.

In the bands of F the potential warned, for 2% of the configurations, that its answers are less reliable.

The potential refused 4 configurations in the bands of La and Yb taken together, and what depended on them is left out.

In the bands of La and Yb taken together the potential warned, for 78% of the configurations, that its answers are less reliable.

In the runs with vacancies the potential warned, for 100% of the configurations, that its answers are less reliable.

## Field gradients and hyperfine fields at the nuclei of LaYb2Ge3F19, polymorph F2

A nucleus with a spin above 1/2 isn't spherical, so its energy depends on its direction in the gradient of the electric field at its site. That gradient is a traceless tensor, zero at a cubic site, and comes mostly from the atom's own p and d electrons close to the nucleus. It is therefore a sensitive mark of how a site is bonded. Its principal values are ordered so that |Vxx| ≤ |Vyy| ≤ |Vzz|, and it is described by Vzz and the asymmetry η = |Vxx − Vyy|/|Vzz|. The sign of Vzz means little where η is near 1.

VASP finds the tensor from the all-electron density that the PAW method rebuilds inside each atom. The structures are held as they were relaxed in r²SCAN+rVV10, and the dispersion term, which hardly touches the density, is left out here. Each run is made in r²SCAN+U and again in LAK, a meta-GGA of another design, and the difference is the error bar. Each functional has its own zero of total energy, so the two energies can't be compared. The bar shows how far a value hangs on the functional, and leaves out the error of the structure, vibrations and spin–orbit coupling. Like atoms' values are averaged. A gradient under 0.005×10²¹ V/m² is within the numerical noise, and gets no η or coupling.

The coupling C_Q = eQVzz/h sets the levels of H = h C_Q [3Iz² − I(I + 1) + η(Ix² − Iy²)]/(4I(2I − 1)), whose transitions in no magnetic field are the lines of quadrupole resonance. Nuclear constants, which are inputs: ⁷³Ge, spin 9/2, Q = -196 mb; ¹³⁹La, spin 7/2, Q = 206 mb. The usual NMR nuclei of F have no quadrupole moment, so their gradients split no NMR line.

In a magnet, the spin density at and around a nucleus gives it a field. The contact part has a share from the valence electrons and one from the core, which their exchange polarises. VASP estimates the core's share afterwards, and in PBE whatever the valence's functional. The field at an ion with a large moment also hangs strongly on how exchange is treated, so it is far less sure than the change between two meta-GGAs says. The core here is only what the PAW file freezes, so a semicore s shell that the file treats as valence counts in the valence share. The two shares have opposite signs at an ion with a large moment. The dipolar part, from the spin density round the nucleus, is a traceless tensor, of which the principal value of largest size is given. The orbital part is left out.

Ordering of polymorph F2: F2-1, P1, 50 atoms, standing for orderings with 100% of the polymorph's weight at 300 K. In r²SCAN's runs for the field gradients the mean size of Yb's moment, which a full 4f shell (Yb²⁺) lacks and one hole in it (Yb³⁺) gives, is 0.99 μB in F2-1 and 0.99 μB in YbGeF7.

Spins in F2-1 are parallel (ferromagnetic), the lowest order found in this cell, though all that were tried are within 1 meV a cell; in YbGeF7 are parallel (ferromagnetic), as relaxed, which need not be the lowest order. U − J is 6.9 eV on Yb (set by HSE06's gap), in r²SCAN and LAK alike. The orbitals' filling isn't controlled, so a shell that can be filled in several ways need not be in the lowest, or in the same one in every run.

For reference, YbGeF7, LaGeF7, LaF3 and Ge are relaxed in the same way and put through the same calculation. They made up the lowest mixture of competing phases at 0 K in the learned potential of the structure search. DFT may favour another mixture, so a sample that split could hold other phases, with other spectra.

Values at Yb are in VASP's tables but aren't used, since they hang on shells that this calculation treats poorly.

### LaYb2Ge3F19, polymorph F2, ordering F2-1

Within 0.02 Å its space group is P1, and its cell of 50 atoms has these vectors in Å, which fix x, y and z: a₁ = (7.8532, 0.0150, 0.0220); a₂ = (1.4165, 7.7732, 0.0036); a₃ = (3.5083, -0.3222, 11.0769). Each atom's number in VASP's tables for this cell (a supercell has its own), its site and its fractional coordinates are:

```
  1 F1    0.64914 0.57782 0.05052
  2 F2    0.15802 0.69088 0.40594
  3 F3    0.54023 0.75168 0.24644
  4 F4    0.82993 0.54041 0.43417
  5 F5    0.16170 0.88194 0.18067
  6 F6    0.33499 0.03782 0.67407
  7 F7    0.80405 0.48715 0.20562
  8 F8    0.06133 0.60326 0.62484
  9 F9    0.65240 0.04460 0.71268
 10 F10   0.85100 0.83838 0.54921
 11 F11   0.91957 0.99917 0.80267
 12 F12   0.50822 0.48086 0.36942
 13 F13   0.19041 0.80414 0.91275
 14 F14   0.71761 0.48855 0.68425
 15 F15   0.87534 0.81773 0.12739
 16 F16   0.88044 0.12955 0.24050
 17 F17   0.02230 0.58986 0.86107
 18 F18   0.71628 0.78144 0.83963
 19 F19   0.43987 0.01292 0.91672
 20 F20   0.15108 0.16517 0.07346
 21 F21   0.76417 0.87402 0.35470
 22 F22   0.10273 0.32367 0.27000
 23 F23   0.89859 0.30346 0.95658
 24 F24   0.60107 0.29497 0.17327
 25 F25   0.46177 0.56892 0.90476
 26 F26   0.36638 0.07502 0.19970
 27 F27   0.70084 0.22731 0.51374
 28 F28   0.01932 0.31394 0.72548
 29 F29   0.49621 0.75926 0.52624
 30 F30   0.15201 0.53188 0.03659
 31 F31   0.07895 0.04402 0.38121
 32 F32   0.64584 0.24755 0.87206
 33 F33   0.34319 0.35746 0.58184
 34 F34   0.47756 0.09548 0.39720
 35 F35   0.34892 0.54538 0.19933
 36 F36   0.69108 0.00386 0.01164
 37 F37   0.29917 0.34904 0.84255
 38 F38   0.34830 0.61410 0.72423
 39 Ge1   0.57241 0.52288 0.20887
 40 Ge2   0.09287 0.83375 0.54102
 41 Ge3   0.67643 0.01446 0.86071
 42 Ge4   0.12202 0.10415 0.22771
 43 Ge5   0.24381 0.57614 0.88137
 44 Ge6   0.11288 0.37328 0.55794
 45 La1   0.15213 0.10351 0.87065
 46 La2   0.01547 0.63718 0.25087
 47 Yb1   0.59512 0.99421 0.53486
 48 Yb2   0.76579 0.49100 0.85932
 49 Yb3   0.57902 0.49287 0.54930
 50 Yb4   0.64710 0.00993 0.21595
```

| Site | Atoms in the cell | Neighbours (within 1.2 times either atom's nearest, as they are or scaled by covalent radii, with no atom but hydrogen between; a cation among anions lists only those) |
| --- | --- | --- |
| F1 | 1 | 1 Ge at 1.82 Å; 1 Yb at 2.21 Å |
| F2 | 1 | 1 Ge at 1.84 Å; 1 La at 2.47 Å |
| F3 | 1 | 1 Ge at 1.83 Å; 1 Yb at 2.32 Å |
| F4 | 1 | 1 Yb at 2.11 Å; 1 La at 2.38 Å |
| F5 | 1 | 1 Ge at 1.80 Å; 1 La at 2.42 Å |
| F6 | 1 | 1 Yb at 2.16 Å; 1 La at 2.31 Å |
| F7 | 1 | 1 Ge at 1.78 Å; 1 La at 2.39 Å |
| F8 | 1 | 2 Ge at 1.92–2.06 Å |
| F9 | 1 | 1 Ge at 1.79 Å; 1 Yb at 2.30 Å |
| F10 | 1 | 1 Ge at 1.87 Å; 1 Yb at 2.21 Å; 1 F at 2.55 Å |
| F11 | 1 | 1 Ge at 1.80 Å; 1 La at 2.47 Å |
| F12 | 1 | 1 Ge at 1.82 Å; 1 Yb at 2.33 Å |
| F13 | 1 | 1 Ge at 1.80 Å; 1 La at 2.39 Å |
| F14 | 1 | 2 Yb at 2.16–2.18 Å |
| F15 | 1 | 1 Yb at 2.13 Å; 1 La at 2.36 Å; 2 F at 2.52–2.54 Å |
| F16 | 1 | 1 Ge at 1.83 Å; 1 Yb at 2.30 Å; 1 F at 2.54 Å |
| F17 | 1 | 1 Ge at 1.81 Å; 1 Yb at 2.29 Å |
| F18 | 1 | 1 Ge at 1.82 Å; 1 Yb at 2.27 Å |
| F19 | 1 | 1 Ge at 1.77 Å; 1 La at 2.46 Å |
| F20 | 1 | 1 Ge at 1.80 Å; 1 La at 2.42 Å |
| F21 | 1 | 2 Yb at 2.24–2.25 Å; 1 La at 2.49 Å; 4 F at 2.51–2.55 Å |
| F22 | 1 | 1 Ge at 1.78 Å; 1 La at 2.47 Å |
| F23 | 1 | 1 Yb at 2.15 Å; 1 La at 2.28 Å; 2 F at 2.57–2.57 Å |
| F24 | 1 | 1 Ge at 1.82 Å; 1 Yb at 2.28 Å |
| F25 | 1 | 1 Ge at 1.80 Å; 1 Yb at 2.25 Å |
| F26 | 1 | 1 Ge at 1.82 Å; 1 Yb at 2.24 Å |
| F27 | 1 | 2 Yb at 2.13 Å |
| F28 | 1 | 1 Ge at 1.94 Å; 1 Yb at 2.36 Å; 1 F at 2.57 Å; 1 La at 2.64 Å |
| F29 | 1 | 2 Yb at 2.12–2.15 Å |
| F30 | 1 | 1 Ge at 1.78 Å; 1 La at 2.49 Å |
| F31 | 1 | 1 Ge at 1.78 Å |
| F32 | 1 | 1 Ge at 1.82 Å; 1 Yb at 2.27 Å; 1 F at 2.57 Å |
| F33 | 1 | 1 Ge at 1.89 Å; 1 Yb at 2.23 Å |
| F34 | 1 | 2 Yb at 2.15–2.17 Å; 1 F at 2.51 Å |
| F35 | 1 | 1 Ge at 1.77 Å; 1 La at 2.47 Å |
| F36 | 1 | 1 Ge at 1.79 Å; 1 Yb at 2.29 Å; 1 F at 2.52 Å |
| F37 | 1 | 1 Ge at 1.80 Å; 1 La at 2.40 Å |
| F38 | 1 | 1 Ge at 1.80 Å; 1 Yb at 2.36 Å |
| Ge1 | 1 | 6 F at 1.77–1.83 Å |
| Ge2 | 1 | 3 F at 1.84–2.06 Å |
| Ge3 | 1 | 6 F at 1.77–1.82 Å |
| Ge4 | 1 | 6 F at 1.78–1.83 Å |
| Ge5 | 1 | 6 F at 1.78–1.81 Å |
| Ge6 | 1 | 3 F at 1.89–1.94 Å |
| La1 | 1 | 8 F at 2.28–2.64 Å |
| La2 | 1 | 9 F at 2.36–2.49 Å |
| Yb1 | 1 | 7 F at 2.13–2.30 Å |
| Yb2 | 1 | 8 F at 2.15–2.36 Å |
| Yb3 | 1 | 7 F at 2.11–2.36 Å |
| Yb4 | 1 | 8 F at 2.13–2.32 Å |

The main run is in r²SCAN+U, on a 3×3×2 mesh of k-points. Its settings, its last cycles and its gradients are:

```
ENCUT = 600
LASPH = True
EDIFF = 1.4999999999999999e-05
ISMEAR = 0
SIGMA = 0.03
ISPIN = 2
LDAU = True
LDAUL = -1 -1 -1 3
LDAUU = 0.0 0.0 0.0 6.9
METAGGA = R2SCAN
LEFG = True
LHYPERFINE = True
NGYROMAG = 1 1 1 1

       N       E                     dE             d eps       ncg     rms          rms(c)
DAV:   3    -0.569173336922E+03   -0.40562E-06   -0.73264E-06  8280   0.410E-02    0.121E-01
DAV:   4    -0.569173336586E+03    0.33583E-06   -0.33778E-06  7720   0.581E-02    0.502E-02
DAV:   5    -0.569173337264E+03   -0.67777E-06   -0.55263E-06  7632   0.319E-02
   1 F= -.56917334E+03 E0= -.56917334E+03  d E =-.185920E-54  mag=     4.0000

Electric field gradients (V/A^2)
---------------------------------------------------------------------
 ion       V_xx      V_yy      V_zz      V_xy      V_xz      V_yz
---------------------------------------------------------------------
   1     -87.766   -54.687   142.454    11.719   -19.563   -39.255
   2     -44.500     1.701    42.799    11.650    37.958    72.512
   3     -72.661   144.447   -71.787    39.998     2.736    38.191
   4      14.693   -29.352    14.659    10.871   -28.890   -21.082
   5     -75.922   126.494   -50.572    26.121    -7.974    47.847
   6      -0.756   -23.974    24.730    -8.129   -28.299     6.930
   7     147.457   -65.387   -82.069   -21.695    -1.548    10.288
   8     -76.915   115.493   -38.578    32.751   -15.760    18.088
   9     -36.082   -72.510   108.591    -8.327    92.743   -31.627
  10     118.605   -49.110   -69.495   -12.662    -6.903   -13.755
  11     124.124   -80.680   -43.444    -3.901   -56.567    12.313
  12     -66.153   -77.089   143.242    -0.191    24.231   -39.712
  13     -80.923   143.798   -62.875    -1.273     1.206    31.898
  14       5.208   -28.390    23.181     0.580    42.430    -1.286
  15      -5.364    17.050   -11.686   -30.640    -5.328    -2.238
  16     154.911   -77.553   -77.358    -3.396    -2.900    13.995
  17     159.845   -77.251   -82.595     0.997    21.207    -0.337
  18     -88.223   157.455   -69.232     9.919     5.211    23.537
  19     135.042   -76.302   -58.740    -1.807   -55.782    -8.402
  20     -74.264   -55.419   129.683     3.546    42.144   -50.670
  21     -11.863    -5.255    17.118   -29.564     3.134    17.691
  22     -73.406   138.408   -65.001    34.716    16.595    48.164
  23      -2.598    16.687   -14.090   -32.017     1.540   -12.146
  24     -91.646   153.572   -61.926    20.577     6.959    30.940
  25     154.952   -75.443   -79.509   -18.628    17.539     1.806
  26     146.777   -75.727   -71.051   -38.903   -31.729     1.345
  27     -16.462    39.936   -23.474     7.903    -4.934     7.728
  28     -47.300   -31.513    78.813   -25.430   -23.601   -25.983
  29       0.375    38.449   -38.824    12.801    18.692    -4.013
  30     -83.246   -65.703   148.948    10.060   -29.135   -37.362
  31     -81.244   -52.544   133.788    -5.193    16.999   -79.240
  32     -69.615   150.435   -80.820    37.463   -11.118     9.716
  33     108.422   -42.540   -65.882     6.859    16.417   -15.067
  34     -12.690   -21.926    34.616    -4.156     2.288    -1.720
  35     162.121   -82.410   -79.711   -28.295    13.106    -3.591
  36     -53.390   -85.192   138.583     6.679    71.228    -8.732
  37     -63.775   128.619   -64.845    17.171    -6.353    46.118
  38     -66.650   -68.263   134.914    -5.117   -57.247   -22.363
  39     -35.470    15.534    19.936     6.295    -4.504     2.115
  40     -54.357    18.800    35.557   -97.013   -62.937  -107.820
  41     -18.826    21.885    -3.059    -1.142     0.482     2.735
  42      28.797   -13.013   -15.784    -4.521    -7.409     3.651
  43       9.902     6.290   -16.192    -1.474     8.317     3.317
  44      -1.709    50.424   -48.716   -42.364   -91.818   -66.032
  45      10.953   -24.232    13.279    66.641    -2.879   -88.903
  46     -15.337     3.199    12.138   -14.077    -4.080    71.270
  47     -36.132     6.007    30.125   -69.088    -6.842   -18.705
  48      -8.663    30.262   -21.598    79.233  -119.296     9.463
  49     -16.764  -107.638   124.402     9.197    39.908    -4.592
  50      -2.920     5.977    -3.057   170.215    25.381   -65.170
```

For an error bar it is repeated in LAK+U, on a 3×3×2 mesh of k-points. Its settings, its last cycles and its gradients are:

```
ENCUT = 600
LASPH = True
EDIFF = 1.4999999999999999e-05
ISMEAR = 0
SIGMA = 0.03
ISPIN = 2
LDAU = True
LDAUL = -1 -1 -1 3
LDAUU = 0.0 0.0 0.0 6.9
METAGGA = LAK
LEFG = True
LHYPERFINE = True
NGYROMAG = 1 1 1 1

       N       E                     dE             d eps       ncg     rms          rms(c)
DAV:   3     0.142767958301E+03   -0.12472E-05   -0.10615E-05  8624   0.235E-02    0.462E-02
DAV:   4     0.142767957730E+03   -0.57097E-06   -0.56221E-06  7752   0.186E-02    0.474E-02
DAV:   5     0.142767957335E+03   -0.39517E-06   -0.25819E-06  7360   0.237E-02
   1 F= 0.14276796E+03 E0= 0.14276796E+03  d E =-.865965E-12  mag=     4.0000

Electric field gradients (V/A^2)
---------------------------------------------------------------------
 ion       V_xx      V_yy      V_zz      V_xy      V_xz      V_yz
---------------------------------------------------------------------
   1     -82.923   -51.140   134.063    11.809   -18.955   -38.148
   2     -42.436     2.819    39.617    10.519    34.734    68.729
   3     -70.257   137.425   -67.168    37.010     3.039    36.003
   4      13.922   -26.234    12.312     9.965   -24.587   -18.477
   5     -72.856   119.593   -46.737    23.125    -7.122    46.660
   6      -0.645   -19.856    20.501    -7.261   -24.160     4.647
   7     139.379   -62.209   -77.171   -22.278    -2.557     9.616
   8     -71.712   108.142   -36.430    30.681   -15.461    18.323
   9     -33.957   -67.694   101.650    -7.414    87.716   -30.697
  10     112.010   -46.352   -65.658   -10.530    -7.636   -14.019
  11     116.948   -76.321   -40.628    -5.174   -54.550    10.872
  12     -62.711   -72.774   135.485    -0.496    22.691   -37.467
  13     -75.866   133.996   -58.130    -1.360     1.037    31.135
  14       4.031   -23.145    19.113     1.699    38.128    -1.426
  15      -4.649    15.389   -10.740   -25.814    -6.824    -1.938
  16     147.194   -75.098   -72.096    -4.468    -2.714    13.847
  17     151.675   -73.768   -77.906     0.078    19.771    -0.349
  18     -83.661   148.332   -64.671     9.479     5.212    22.810
  19     126.626   -71.466   -55.160    -0.495   -53.201    -7.747
  20     -69.815   -51.346   121.161     4.015    39.295   -48.929
  21      -9.975    -5.052    15.028   -25.150     3.888    15.977
  22     -68.553   129.745   -61.192    33.716    15.728    45.880
  23      -2.259    15.500   -13.241   -27.527     1.204   -11.915
  24     -87.278   144.850   -57.572    19.858     6.355    29.844
  25     146.191   -70.913   -75.279   -17.101    16.990     1.096
  26     137.954   -71.525   -66.429   -36.353   -30.942     1.389
  27     -15.383    34.464   -19.081     6.290    -4.525     7.453
  28     -43.801   -29.367    73.168   -23.004   -22.626   -23.997
  29       1.870    32.701   -34.571    11.688    19.848    -3.775
  30     -78.099   -61.944   140.043     9.780   -27.383   -36.256
  31     -75.781   -50.578   126.360    -5.009    15.414   -73.958
  32     -67.210   142.643   -75.433    34.994   -11.169     9.433
  33     101.395   -39.544   -61.851     5.362    16.075   -14.832
  34     -11.877   -18.376    30.254    -1.307     1.246    -2.048
  35     152.635   -77.581   -75.054   -26.073    13.382    -4.191
  36     -49.752   -80.522   130.274     7.342    67.154    -7.995
  37     -61.042   121.522   -60.480    14.639    -5.819    44.386
  38     -62.955   -64.420   127.375    -4.785   -54.145   -21.293
  39     -35.399    15.592    19.806     6.338    -4.293     2.000
  40     -54.927    18.502    36.425   -99.303   -64.662  -108.555
  41     -18.659    21.707    -3.048    -1.004     0.641     2.696
  42      28.747   -13.176   -15.571    -4.504    -7.150     3.450
  43       9.747     6.166   -15.914    -1.401     8.059     3.220
  44      -1.126    51.426   -50.300   -42.907   -93.884   -66.951
  45       9.792   -26.008    16.216    65.754    -8.462   -88.583
  46     -16.979     3.006    13.973   -14.421    -3.399    71.719
  47     -40.592    14.536    26.056   -56.522    -8.845   -22.766
  48     -19.643    33.140   -13.497    78.189  -122.494     3.293
  49     -26.067   -97.169   123.236     8.887    39.010    -9.785
  50     -23.221    40.029   -16.808   151.625    35.381   -67.952
```

In r²SCAN, every nucleus was given a gyromagnetic ratio of 1 MHz/T, so a coupling in MHz, times half of the cell's moment of 4.000 μB, is a field in tesla.

```
Fermi contact (isotropic) hyperfine coupling parameter (MHz)
 -------------------------------------------------------------
  ion      A_pw      A_1PS     A_1AE     A_1c      A_tot
 -------------------------------------------------------------
   1      -0.004    -0.004    -0.040     0.002    -0.040
   2       0.000     0.000     0.000    -0.000     0.000
   3      -0.003    -0.003    -0.027     0.001    -0.027
   4      -0.001    -0.001    -0.040    -0.001    -0.040
   5      -0.000    -0.000    -0.001     0.000    -0.001
   6      -0.007    -0.007    -0.052     0.004    -0.052
   7      -0.000    -0.000    -0.001     0.000    -0.001
   8      -0.000    -0.000     0.000     0.000     0.000
   9      -0.003    -0.003    -0.014     0.002    -0.014
  10      -0.007    -0.007    -0.042     0.004    -0.042
  11      -0.000    -0.000     0.000     0.000     0.000
  12      -0.003    -0.003    -0.016     0.002    -0.016
  13      -0.000    -0.000    -0.001     0.000    -0.001
  14      -0.012    -0.013    -0.100     0.006    -0.099
  15      -0.004    -0.004    -0.044     0.002    -0.043
  16      -0.003    -0.003    -0.027     0.001    -0.027
  17      -0.005    -0.005    -0.039     0.002    -0.039
  18      -0.004    -0.004    -0.043     0.001    -0.043
  19      -0.000    -0.000    -0.000     0.000    -0.000
  20      -0.000    -0.000    -0.002     0.000    -0.002
  21      -0.009    -0.009    -0.054     0.006    -0.054
  22      -0.000    -0.000    -0.000     0.000    -0.000
  23      -0.005    -0.005    -0.046     0.002    -0.046
  24      -0.005    -0.005    -0.042     0.003    -0.042
  25      -0.005    -0.005    -0.037     0.002    -0.037
  26      -0.005    -0.005    -0.048     0.002    -0.048
  27       0.000    -0.000    -0.083    -0.004    -0.083
  28      -0.006    -0.006    -0.024     0.004    -0.024
  29      -0.001    -0.001    -0.077    -0.003    -0.077
  30      -0.000    -0.000    -0.002     0.000    -0.002
  31      -0.000    -0.000    -0.001     0.000    -0.001
  32      -0.003    -0.003    -0.027     0.002    -0.027
  33      -0.004    -0.004    -0.026     0.002    -0.026
  34      -0.012    -0.012    -0.071     0.007    -0.071
  35      -0.000    -0.000    -0.001     0.000    -0.001
  36      -0.004    -0.004    -0.032     0.002    -0.032
  37      -0.000    -0.000    -0.000     0.000    -0.000
  38      -0.004    -0.003    -0.014     0.002    -0.014
  39       0.000     0.000    -0.026    -0.000    -0.026
  40       0.000     0.000    -0.001     0.000    -0.001
  41       0.000     0.000    -0.025    -0.000    -0.025
  42       0.000     0.000    -0.024     0.000    -0.024
  43       0.000     0.000    -0.018    -0.000    -0.018
  44      -0.000    -0.000     0.006     0.000     0.006
  45      -0.000    -0.000    -0.002     0.000    -0.002
  46      -0.000    -0.000     0.016     0.000     0.016
  47       9.081     9.057    62.385   -32.084    62.410
  48       9.089     9.064    62.087   -32.114    62.111
  49       9.076     9.052    62.227   -32.069    62.251
  50       9.089     9.065    62.070   -32.117    62.095

Dipolar hyperfine coupling parameters (MHz)
 ---------------------------------------------------------------------
  ion      A_xx      A_yy      A_zz      A_xy      A_xz      A_yz
 ---------------------------------------------------------------------
   1      -0.054    -0.022     0.076     0.000    -0.005     0.040
   2       0.020    -0.006    -0.014    -0.006    -0.002    -0.003
   3      -0.015     0.033    -0.018     0.044     0.002    -0.008
   4      -0.000    -0.010     0.010     0.012    -0.046     0.015
   5       0.022    -0.016    -0.007    -0.005    -0.005     0.003
   6       0.019    -0.027     0.008    -0.017    -0.065     0.018
   7      -0.024     0.008     0.016     0.005     0.001    -0.000
   8       0.024    -0.016    -0.008    -0.001    -0.018    -0.009
   9      -0.023    -0.015     0.038     0.011     0.053     0.009
  10       0.045     0.002    -0.047    -0.038     0.006    -0.012
  11      -0.008     0.012    -0.004     0.001     0.001     0.001
  12      -0.030    -0.009     0.039     0.006     0.042     0.009
  13       0.005    -0.008     0.003    -0.004    -0.009     0.005
  14       0.009    -0.058     0.049    -0.014     0.105    -0.005
  15      -0.006     0.019    -0.013    -0.061    -0.020     0.032
  16       0.036    -0.015    -0.021     0.041     0.002     0.004
  17       0.053    -0.022    -0.032     0.028    -0.007     0.006
  18      -0.036     0.058    -0.022    -0.000     0.018    -0.010
  19      -0.010    -0.002     0.011    -0.001     0.006    -0.000
  20       0.012    -0.011    -0.001    -0.001    -0.004    -0.005
  21      -0.035    -0.015     0.050    -0.030     0.016     0.001
  22       0.012    -0.008    -0.005    -0.006    -0.007     0.002
  23      -0.008     0.016    -0.008    -0.049     0.031    -0.051
  24      -0.047     0.058    -0.012    -0.006     0.006    -0.029
  25       0.050    -0.032    -0.018    -0.030    -0.011     0.003
  26       0.065    -0.029    -0.036    -0.026     0.011    -0.005
  27      -0.061     0.136    -0.075     0.042    -0.017     0.032
  28       0.010    -0.012     0.002    -0.028    -0.030     0.031
  29      -0.070     0.165    -0.095     0.042     0.013    -0.016
  30       0.010    -0.011     0.001    -0.003    -0.002     0.003
  31       0.031    -0.017    -0.015    -0.002    -0.010     0.002
  32      -0.012     0.034    -0.022     0.051     0.006    -0.013
  33       0.050     0.003    -0.054     0.031    -0.021     0.005
  34      -0.043    -0.026     0.069    -0.029     0.029     0.007
  35      -0.002    -0.001     0.003    -0.002    -0.002     0.000
  36      -0.047    -0.024     0.070     0.003     0.018     0.001
  37       0.011    -0.015     0.003     0.001    -0.010    -0.002
  38      -0.003    -0.021     0.024    -0.013    -0.036     0.022
  39      -0.025     0.009     0.016     0.006     0.007    -0.002
  40       0.028    -0.007    -0.021    -0.007    -0.003    -0.004
  41      -0.019     0.009     0.010     0.006     0.013    -0.002
  42       0.023    -0.016    -0.007    -0.001    -0.004     0.000
  43       0.015    -0.017     0.001    -0.001    -0.010     0.004
  44       0.026    -0.014    -0.012    -0.008    -0.011     0.008
  45       0.002    -0.002     0.000    -0.009    -0.010    -0.000
  46       0.004     0.003    -0.008    -0.012    -0.005    -0.001
  47      -0.233     0.411    -0.179     1.304    -0.150     0.062
  48      -0.703     0.086     0.617    -1.175     0.931    -0.801
  49      -0.470     1.714    -1.245     0.011    -0.476    -0.182
  50      -0.241    -0.437     0.679    -0.892    -0.978     1.321
```

In LAK, every nucleus was given a gyromagnetic ratio of 1 MHz/T, so a coupling in MHz, times half of the cell's moment of 4.000 μB, is a field in tesla.

```
Fermi contact (isotropic) hyperfine coupling parameter (MHz)
 -------------------------------------------------------------
  ion      A_pw      A_1PS     A_1AE     A_1c      A_tot
 -------------------------------------------------------------
   1      -0.007    -0.008    -0.073     0.003    -0.073
   2      -0.000    -0.000    -0.000     0.000    -0.000
   3      -0.007    -0.007    -0.053     0.004    -0.053
   4      -0.004    -0.004    -0.065    -0.000    -0.065
   5      -0.000    -0.000    -0.000     0.000    -0.000
   6      -0.011    -0.011    -0.083     0.006    -0.083
   7      -0.000    -0.000    -0.002     0.000    -0.002
   8      -0.000    -0.000    -0.001     0.000    -0.001
   9      -0.006    -0.006    -0.041     0.003    -0.041
  10      -0.010    -0.010    -0.065     0.005    -0.065
  11      -0.001    -0.001    -0.003     0.001    -0.003
  12      -0.006    -0.006    -0.040     0.003    -0.040
  13      -0.001    -0.001    -0.004     0.000    -0.004
  14      -0.020    -0.020    -0.157     0.010    -0.157
  15      -0.007    -0.007    -0.077     0.002    -0.077
  16      -0.009    -0.009    -0.053     0.005    -0.053
  17      -0.007    -0.007    -0.060     0.004    -0.060
  18      -0.007    -0.007    -0.068     0.003    -0.068
  19      -0.001    -0.001    -0.003     0.000    -0.003
  20      -0.000    -0.000    -0.002     0.000    -0.002
  21      -0.011    -0.011    -0.077     0.006    -0.077
  22      -0.001    -0.001    -0.002     0.000    -0.002
  23      -0.007    -0.008    -0.074     0.003    -0.073
  24      -0.009    -0.009    -0.066     0.005    -0.066
  25      -0.007    -0.007    -0.063     0.003    -0.063
  26      -0.009    -0.009    -0.074     0.005    -0.074
  27      -0.010    -0.011    -0.158     0.001    -0.157
  28      -0.008    -0.008    -0.037     0.005    -0.037
  29      -0.012    -0.013    -0.156     0.003    -0.155
  30      -0.001    -0.001    -0.004     0.001    -0.004
  31      -0.000    -0.000    -0.001     0.000    -0.001
  32      -0.007    -0.007    -0.053     0.003    -0.053
  33      -0.008    -0.008    -0.056     0.004    -0.056
  34      -0.018    -0.018    -0.124     0.010    -0.124
  35      -0.001    -0.001    -0.004     0.001    -0.004
  36      -0.008    -0.008    -0.063     0.004    -0.063
  37      -0.000    -0.000    -0.002     0.000    -0.002
  38      -0.006    -0.006    -0.035     0.004    -0.035
  39       0.000     0.000    -0.053    -0.000    -0.053
  40       0.000     0.000    -0.003    -0.000    -0.003
  41       0.000     0.000    -0.063    -0.000    -0.063
  42       0.000     0.000    -0.026    -0.000    -0.026
  43       0.000     0.000    -0.034     0.000    -0.034
  44       0.000     0.000     0.004     0.000     0.004
  45      -0.000    -0.000    -0.004     0.000    -0.004
  46      -0.000    -0.000    -0.004     0.000    -0.004
  47       9.418     9.340   145.256   -31.905   145.334
  48       9.436     9.355   148.711   -31.911   148.791
  49       9.415     9.337   145.908   -31.887   145.986
  50       9.432     9.353   147.526   -31.928   147.605

Dipolar hyperfine coupling parameters (MHz)
 ---------------------------------------------------------------------
  ion      A_xx      A_yy      A_zz      A_xy      A_xz      A_yz
 ---------------------------------------------------------------------
   1      -0.050    -0.020     0.070    -0.000    -0.006     0.037
   2       0.020    -0.006    -0.014    -0.006    -0.002    -0.004
   3      -0.025     0.035    -0.011     0.039     0.005    -0.011
   4       0.002    -0.011     0.008     0.011    -0.045     0.011
   5       0.023    -0.016    -0.007    -0.005    -0.005     0.003
   6       0.016    -0.024     0.008    -0.016    -0.061     0.017
   7      -0.024     0.008     0.016     0.006     0.001    -0.000
   8       0.024    -0.016    -0.008    -0.001    -0.018    -0.009
   9      -0.022    -0.014     0.036     0.011     0.051     0.008
  10       0.043     0.002    -0.045    -0.036     0.008    -0.012
  11      -0.009     0.012    -0.004     0.001     0.002     0.001
  12      -0.029    -0.006     0.036     0.005     0.039     0.008
  13       0.005    -0.008     0.003    -0.004    -0.010     0.005
  14       0.005    -0.052     0.047    -0.012     0.100    -0.007
  15       0.004    -0.002    -0.002    -0.042    -0.043     0.044
  16       0.040    -0.023    -0.016     0.032    -0.003     0.001
  17       0.053    -0.022    -0.030     0.026    -0.007     0.004
  18      -0.035     0.056    -0.021     0.001     0.017    -0.010
  19      -0.010    -0.002     0.012    -0.001     0.007    -0.000
  20       0.012    -0.011    -0.001    -0.001    -0.004    -0.005
  21      -0.044    -0.023     0.067    -0.021     0.018    -0.012
  22       0.012    -0.008    -0.004    -0.006    -0.007     0.002
  23      -0.009     0.012    -0.003    -0.045     0.031    -0.051
  24      -0.051     0.061    -0.010    -0.001     0.004    -0.027
  25       0.048    -0.033    -0.015    -0.027    -0.010     0.002
  26       0.068    -0.040    -0.028    -0.023     0.012    -0.006
  27      -0.058     0.127    -0.068     0.035    -0.014     0.027
  28       0.009    -0.011     0.003    -0.026    -0.029     0.030
  29      -0.066     0.152    -0.086     0.035     0.009    -0.017
  30       0.010    -0.011     0.001    -0.003    -0.002     0.003
  31       0.031    -0.017    -0.014    -0.002    -0.010     0.002
  32      -0.014     0.034    -0.020     0.048     0.007    -0.012
  33       0.047     0.003    -0.051     0.027    -0.021     0.005
  34      -0.038    -0.004     0.042    -0.032     0.015     0.006
  35      -0.003    -0.001     0.004    -0.002    -0.002     0.000
  36      -0.041    -0.025     0.066     0.001     0.020    -0.005
  37       0.011    -0.015     0.003     0.001    -0.010    -0.001
  38      -0.002    -0.021     0.023    -0.011    -0.034     0.020
  39      -0.023     0.009     0.015     0.006     0.007    -0.002
  40       0.026    -0.006    -0.020    -0.008    -0.004    -0.004
  41      -0.017     0.008     0.009     0.007     0.012    -0.002
  42       0.023    -0.015    -0.007    -0.001    -0.004     0.000
  43       0.014    -0.016     0.002    -0.001    -0.010     0.004
  44       0.024    -0.013    -0.011    -0.008    -0.012     0.008
  45       0.001    -0.002     0.001    -0.009    -0.010    -0.000
  46       0.003     0.000    -0.003    -0.009    -0.007     0.000
  47      -0.163     0.635    -0.471     2.228    -0.309     0.100
  48      -1.237     0.212     1.024    -1.781     1.450    -0.993
  49      -0.860     2.838    -1.978     0.044    -0.559    -0.281
  50      -1.313     1.558    -0.245    -2.923    -0.333     1.429
```

At Ge2, atom 40 of the table, the tensor's principal values are 44.70, 138.23 and -182.93 V/Å². As 1 V/Å² is 10²⁰ V/m², Vzz = -18.293×10²¹ V/m², and η = |4.470 − (13.823)|/18.293 = 0.51. Its coupling is C_Q = eQVzz/h = 0.02418 × (-196) × (-18.293) = 86.694 MHz.

| Site | Atoms | Vzz (10²¹ V/m²) | η |
| --- | --- | --- | --- |
| F1 | 1 | +15.190 ± 0.836 | 0.21 ± <0.01 |
| F2 | 1 | +10.688 ± 0.638 | 0.25 ± <0.01 |
| F3 | 1 | +15.790 ± 0.810 | 0.05 ± <0.01 |
| F4 | 1 | +5.006 ± 0.654 | 0.51 ± 0.04 |
| F5 | 1 | +14.112 ± 0.728 | 0.23 ± <0.01 |
| F6 | 1 | +4.455 ± 0.717 | 0.20 ± 0.02 |
| F7 | 1 | +14.967 ± 0.780 | 0.17 ± 0.01 |
| F8 | 1 | +12.238 ± 0.753 | 0.46 ± <0.01 |
| F9 | 1 | +15.833 ± 0.923 | 0.08 ± 0.01 |
| F10 | 1 | +11.974 ± 0.678 | 0.29 ± 0.02 |
| F11 | 1 | +14.167 ± 0.737 | 0.21 ± 0.01 |
| F12 | 1 | +15.279 ± 0.834 | 0.11 ± <0.01 |
| F13 | 1 | +14.861 ± 0.969 | 0.09 ± <0.01 |
| F14 | 1 | +5.757 ± 0.713 | 0.05 ± 0.07 |
| F15 | 1 | +3.850 ± 0.532 | 0.49 ± 0.04 |
| F16 | 1 | +15.500 ± 0.768 | 0.18 ± 0.01 |
| F17 | 1 | +16.169 ± 0.832 | 0.04 ± 0.01 |
| F18 | 1 | +16.031 ± 0.914 | 0.12 ± 0.01 |
| F19 | 1 | +14.995 ± 0.889 | 0.12 ± 0.01 |
| F20 | 1 | +14.980 ± 0.920 | 0.20 ± 0.01 |
| F21 | 1 | -4.181 ± 0.532 | 0.52 ± 0.03 |
| F22 | 1 | +15.539 ± 0.903 | 0.11 ± <0.01 |
| F23 | 1 | +4.251 ± 0.484 | 0.37 ± <0.01 |
| F24 | 1 | +15.974 ± 0.881 | 0.18 ± 0.01 |
| F25 | 1 | +15.772 ± 0.892 | 0.05 ± <0.01 |
| F26 | 1 | +15.772 ± 0.924 | 0.07 ± <0.01 |
| F27 | 1 | +4.178 ± 0.568 | 0.32 ± 0.01 |
| F28 | 1 | +8.703 ± 0.605 | 0.70 ± 0.01 |
| F29 | 1 | -4.717 ± 0.299 | 0.80 ± 0.13 |
| F30 | 1 | +15.908 ± 0.913 | 0.11 ± <0.01 |
| F31 | 1 | +16.421 ± 0.987 | 0.01 ± 0.01 |
| F32 | 1 | +15.689 ± 0.831 | 0.16 ± 0.01 |
| F33 | 1 | +11.015 ± 0.708 | 0.36 ± 0.01 |
| F34 | 1 | +3.479 ± 0.441 | 0.35 ± 0.12 |
| F35 | 1 | +16.609 ± 0.972 | 0.04 ± 0.01 |
| F36 | 1 | +16.228 ± 0.960 | 0.12 ± 0.01 |
| F37 | 1 | +14.021 ± 0.757 | 0.16 ± 0.01 |
| F38 | 1 | +15.192 ± 0.841 | 0.16 ± <0.01 |
| Ge1 | 1 | -3.663 ± 0.010 | 0.14 ± 0.01 |
| Ge2 | 1 | -18.293 ± 0.340 | 0.51 ± 0.02 |
| Ge3 | 1 | +2.221 ± 0.019 | 0.70 ± <0.01 |
| Ge4 | 1 | +3.058 ± 0.014 | 0.22 ± 0.02 |
| Ge5 | 1 | -1.913 ± 0.040 | 0.29 ± <0.01 |
| Ge6 | 1 | -15.042 ± 0.300 | 0.11 ± 0.01 |
| La1 | 1 | -11.736 ± 0.246 | 0.85 ± 0.08 |
| La2 | 1 | +8.074 ± 0.121 | 0.61 ± 0.02 |

| Site | Nucleus | C_Q (MHz) | Lines with no applied or hyperfine field (MHz) |
| --- | --- | --- | --- |
| Ge1 | ⁷³Ge | +17.36 ± 0.05 | 0.84, 1.41, 2.16, 2.89 |
| Ge2 | ⁷³Ge | +86.7 ± 1.6 | 8.2, 6.8, 10.3, 14.1 |
| Ge3 | ⁷³Ge | -10.53 ± 0.09 | 1.25, 0.89, 1.19, 1.68 |
| Ge4 | ⁷³Ge | -14.49 ± 0.07 | 0.82, 1.15, 1.80, 2.41 |
| Ge5 | ⁷³Ge | +9.06 ± 0.19 | 0.60, 0.71, 1.11, 1.50 |
| Ge6 | ⁷³Ge | +71.3 ± 1.4 | 3.3, 5.8, 8.9, 11.9 |
| La1 | ¹³⁹La | -58.5 ± 1.2 | 9.9, 7.7, 11.6 |
| La2 | ¹³⁹La | +40.2 ± 0.6 | 5.4, 5.2, 8.3 |

A contact field is the valence coupling A_tot and the core's A_1c together. The table's values are r²SCAN's, but for its last column. At F14 the field is (-0.099 + (0.006)) × 2.000 = -0.19 T. A negative field opposes the cell's net magnetic moment. Moments are those inside a sphere round each atom.

| Site | Moment (μB) | Valence part (T) | Core part (T) | Contact field (T) | Largest dipolar part (T) | Contact field in LAK (T) |
| --- | --- | --- | --- | --- | --- | --- |
| F1 | +0.000 | -0.08 | +0.00 | -0.08 ± 0.06 | +0.18 | -0.14 |
| F2 | +0.000 | +0.00 | +0.00 | +0.00 ± <0.01 | +0.04 | +0.00 |
| F3 | +0.000 | -0.05 | +0.00 | -0.05 ± 0.05 | +0.12 | -0.10 |
| F4 | +0.000 | -0.08 | +0.00 | -0.08 ± 0.05 | +0.10 | -0.13 |
| F5 | +0.000 | +0.00 | +0.00 | +0.00 ± <0.01 | +0.05 | +0.00 |
| F6 | +0.000 | -0.10 | +0.01 | -0.10 ± 0.06 | +0.17 | -0.15 |
| F7 | +0.000 | +0.00 | +0.00 | +0.00 ± <0.01 | -0.05 | +0.00 |
| F8 | +0.000 | +0.00 | +0.00 | +0.00 ± <0.01 | +0.06 | +0.00 |
| F9 | +0.000 | -0.03 | +0.00 | -0.02 ± 0.05 | +0.14 | -0.08 |
| F10 | +0.000 | -0.08 | +0.01 | -0.08 ± 0.04 | +0.14 | -0.12 |
| F11 | +0.000 | +0.00 | +0.00 | +0.00 ± <0.01 | +0.02 | +0.00 |
| F12 | +0.000 | -0.03 | +0.00 | -0.03 ± 0.05 | +0.12 | -0.07 |
| F13 | +0.000 | +0.00 | +0.00 | +0.00 ± 0.01 | +0.03 | -0.01 |
| F14 | -0.001 | -0.20 | +0.01 | -0.19 ± 0.11 | +0.27 | -0.29 |
| F15 | +0.000 | -0.09 | +0.00 | -0.08 ± 0.07 | +0.17 | -0.15 |
| F16 | +0.000 | -0.05 | +0.00 | -0.05 ± 0.04 | +0.12 | -0.10 |
| F17 | +0.000 | -0.08 | +0.00 | -0.07 ± 0.04 | +0.13 | -0.11 |
| F18 | +0.000 | -0.09 | +0.00 | -0.08 ± 0.05 | +0.12 | -0.13 |
| F19 | +0.000 | +0.00 | +0.00 | +0.00 ± 0.01 | +0.03 | -0.01 |
| F20 | +0.000 | +0.00 | +0.00 | +0.00 ± <0.01 | -0.03 | +0.00 |
| F21 | -0.001 | -0.11 | +0.01 | -0.10 ± 0.05 | -0.12 | -0.14 |
| F22 | +0.000 | +0.00 | +0.00 | +0.00 ± <0.01 | +0.03 | +0.00 |
| F23 | +0.000 | -0.09 | +0.00 | -0.09 ± 0.05 | +0.18 | -0.14 |
| F24 | +0.000 | -0.08 | +0.01 | -0.08 ± 0.04 | +0.14 | -0.12 |
| F25 | +0.000 | -0.07 | +0.00 | -0.07 ± 0.05 | +0.12 | -0.12 |
| F26 | +0.000 | -0.10 | +0.00 | -0.09 ± 0.05 | +0.15 | -0.14 |
| F27 | +0.001 | -0.17 | -0.01 | -0.17 ± 0.14 | +0.30 | -0.31 |
| F28 | +0.000 | -0.05 | +0.01 | -0.04 ± 0.02 | +0.12 | -0.06 |
| F29 | +0.000 | -0.15 | -0.01 | -0.16 ± 0.14 | +0.35 | -0.30 |
| F30 | +0.000 | +0.00 | +0.00 | +0.00 ± <0.01 | -0.02 | -0.01 |
| F31 | +0.000 | +0.00 | +0.00 | +0.00 ± <0.01 | +0.07 | +0.00 |
| F32 | +0.000 | -0.05 | +0.00 | -0.05 ± 0.05 | +0.14 | -0.10 |
| F33 | +0.000 | -0.05 | +0.00 | -0.05 ± 0.06 | +0.14 | -0.10 |
| F34 | -0.001 | -0.14 | +0.01 | -0.13 ± 0.10 | +0.15 | -0.23 |
| F35 | +0.000 | +0.00 | +0.00 | +0.00 ± <0.01 | -0.01 | -0.01 |
| F36 | +0.000 | -0.06 | +0.00 | -0.06 ± 0.06 | +0.15 | -0.12 |
| F37 | +0.000 | +0.00 | +0.00 | +0.00 ± <0.01 | +0.04 | +0.00 |
| F38 | +0.000 | -0.03 | +0.00 | -0.02 ± 0.04 | +0.11 | -0.06 |
| Ge1 | +0.000 | -0.05 | +0.00 | -0.05 ± 0.05 | -0.05 | -0.11 |
| Ge2 | +0.000 | +0.00 | +0.00 | +0.00 ± <0.01 | +0.06 | -0.01 |
| Ge3 | +0.000 | -0.05 | +0.00 | -0.05 ± 0.08 | -0.05 | -0.13 |
| Ge4 | +0.000 | -0.05 | +0.00 | -0.05 ± <0.01 | +0.05 | -0.05 |
| Ge5 | +0.000 | -0.04 | +0.00 | -0.04 ± 0.03 | +0.04 | -0.07 |
| Ge6 | +0.000 | +0.01 | +0.00 | +0.01 ± <0.01 | +0.06 | +0.01 |
| La1 | +0.000 | +0.00 | +0.00 | +0.00 ± <0.01 | +0.03 | -0.01 |
| La2 | +0.000 | +0.03 | +0.00 | +0.03 ± 0.04 | +0.03 | -0.01 |

### YbGeF7, a competing phase

Within 0.02 Å its space group is P21, and its cell of 18 atoms has these vectors in Å, which fix x, y and z: a₁ = (0.0000, -5.3009, 0.0000); a₂ = (-5.7019, 0.0000, -0.0204); a₃ = (1.5676, 0.0000, -7.6062). Each atom's number in VASP's tables for this cell (a supercell has its own), its site and its fractional coordinates are:

```
  1 F1    0.08421 0.42830 0.96970
  2 F1    0.58421 0.57170 0.03030
  3 F2    0.02807 0.05728 0.71882
  4 F2    0.52807 0.94272 0.28118
  5 F3    0.74102 0.24401 0.51293
  6 F3    0.24102 0.75599 0.48707
  7 F4    0.49855 0.01011 0.73348
  8 F4    0.99855 0.98989 0.26652
  9 F5    0.95203 0.62451 0.71090
 10 F5    0.45202 0.37549 0.28910
 11 F6    0.93131 0.45024 0.28769
 12 F6    0.43131 0.54976 0.71231
 13 F7    0.72249 0.13194 0.04176
 14 F7    0.22249 0.86806 0.95824
 15 Ge1   0.73341 0.19214 0.27824
 16 Ge1   0.23341 0.80786 0.72176
 17 Yb1   0.74716 0.33774 0.81269
 18 Yb1   0.24716 0.66226 0.18731
```

| Site | Atoms in the cell | Neighbours (within 1.2 times either atom's nearest, as they are or scaled by covalent radii, with no atom but hydrogen between; a cation among anions lists only those) |
| --- | --- | --- |
| F1 | 2 | 2 Yb at 2.12–2.17 Å |
| F2 | 2 | 1 Ge at 1.79 Å; 1 Yb at 2.20 Å |
| F3 | 2 | 1 Ge at 1.79 Å; 1 Yb at 2.28 Å |
| F4 | 2 | 1 Ge at 1.81 Å; 1 Yb at 2.27 Å |
| F5 | 2 | 1 Ge at 1.81 Å; 1 Yb at 2.23 Å |
| F6 | 2 | 1 Ge at 1.80 Å; 1 Yb at 2.29 Å |
| F7 | 2 | 1 Ge at 1.80 Å; 1 Yb at 2.32 Å |
| Ge1 | 2 | 6 F at 1.79–1.81 Å |
| Yb1 | 2 | 8 F at 2.12–2.32 Å |

The main run is in r²SCAN+U, on a 5×4×3 mesh of k-points. Its settings, its last cycles and its gradients are:

```
ENCUT = 600
LASPH = True
EDIFF = 5.4e-06
ISMEAR = 0
SIGMA = 0.03
ISPIN = 2
LDAU = True
LDAUL = -1 -1 3
LDAUU = 0.0 0.0 6.9
METAGGA = R2SCAN
LEFG = True
LHYPERFINE = True
NGYROMAG = 1 1 1

       N       E                     dE             d eps       ncg     rms          rms(c)
DAV:   3    -0.201576090535E+03    0.22447E-05   -0.89968E-07  6936   0.336E-02    0.433E-02
DAV:   4    -0.201576088651E+03    0.18840E-05   -0.98795E-07  6592   0.253E-02    0.324E-02
DAV:   5    -0.201576088945E+03   -0.29428E-06   -0.10219E-06  6600   0.151E-02
   1 F= -.20157609E+03 E0= -.20157609E+03  d E =-.153462E-24  mag=     2.0000

Electric field gradients (V/A^2)
---------------------------------------------------------------------
 ion       V_xx      V_yy      V_zz      V_xy      V_xz      V_yz
---------------------------------------------------------------------
   1     -23.547    17.954     5.594     3.752    26.318    45.399
   2     -23.547    17.954     5.594    -3.752    26.318   -45.399
   3      64.576    14.175   -78.751  -113.205     2.118   -14.597
   4      64.576    14.175   -78.751   113.205     2.118    14.597
   5     -88.049   -82.494   170.543    -0.367    -6.983     2.502
   6     -88.049   -82.494   170.543     0.367    -6.983    -2.502
   7      34.997    49.459   -84.456   115.281    20.944    14.094
   8      34.997    49.459   -84.456  -115.281    20.944   -14.094
   9       9.752    69.243   -78.995   108.964    -4.397    -4.572
  10       9.752    69.243   -78.995  -108.964    -4.397     4.572
  11      78.046    11.851   -89.897   113.884     2.178    -4.823
  12      78.046    11.851   -89.897  -113.884     2.178     4.823
  13     -67.952   -86.997   154.950     0.225   -23.220     5.317
  14     -67.952   -86.997   154.950    -0.225   -23.220    -5.317
  15       2.183     9.468   -11.651    -6.643     0.030    -0.369
  16       2.183     9.468   -11.651     6.643     0.030     0.369
  17      26.229    31.962   -58.191    48.383   -75.769    -4.994
  18      26.229    31.962   -58.191   -48.383   -75.769     4.994
```

For an error bar it is repeated in LAK+U, on a 5×4×3 mesh of k-points. Its settings, its last cycles and its gradients are:

```
ENCUT = 600
LASPH = True
EDIFF = 5.4e-06
ISMEAR = 0
SIGMA = 0.03
ISPIN = 2
LDAU = True
LDAUL = -1 -1 3
LDAUU = 0.0 0.0 6.9
METAGGA = LAK
LEFG = True
LHYPERFINE = True
NGYROMAG = 1 1 1

       N       E                     dE             d eps       ncg     rms          rms(c)
DAV:   3     0.545502089397E+02   -0.83503E-07   -0.62710E-07  6752   0.350E-02    0.400E-02
DAV:   4     0.545502088981E+02   -0.41589E-07   -0.64262E-07  6376   0.218E-02    0.253E-02
DAV:   5     0.545502088181E+02   -0.80043E-07   -0.77339E-07  6256   0.782E-03
   1 F= 0.54550209E+02 E0= 0.54550209E+02  d E =-.241266E-13  mag=     2.0000

Electric field gradients (V/A^2)
---------------------------------------------------------------------
 ion       V_xx      V_yy      V_zz      V_xy      V_xz      V_yz
---------------------------------------------------------------------
   1     -20.826    16.666     4.160     0.866    24.101    40.982
   2     -20.826    16.666     4.160    -0.866    24.101   -40.982
   3      61.488    13.332   -74.820  -106.326     1.013   -13.661
   4      61.488    13.332   -74.820   106.326     1.013    13.661
   5     -83.242   -77.483   160.724    -0.272    -6.677     2.126
   6     -83.242   -77.483   160.724     0.272    -6.677    -2.126
   7      33.732    46.382   -80.114   108.299    20.055    12.853
   8      33.732    46.382   -80.114  -108.299    20.055   -12.853
   9       8.462    66.353   -74.815   102.594    -2.897    -4.716
  10       8.462    66.353   -74.815  -102.594    -2.897     4.716
  11      75.283    10.906   -86.189   107.223     2.494    -4.066
  12      75.283    10.906   -86.189  -107.223     2.494     4.066
  13     -65.626   -81.831   147.457    -0.194   -21.332     5.105
  14     -65.626   -81.831   147.457     0.194   -21.332    -5.105
  15       2.201     9.396   -11.596    -6.732    -0.032    -0.403
  16       2.201     9.396   -11.596     6.732    -0.032     0.403
  17      20.540    36.276   -56.816    50.793   -71.200    -9.608
  18      20.540    36.276   -56.816   -50.793   -71.200     9.608
```

In r²SCAN, every nucleus was given a gyromagnetic ratio of 1 MHz/T, so a coupling in MHz, times half of the cell's moment of 2.000 μB, is a field in tesla.

```
Fermi contact (isotropic) hyperfine coupling parameter (MHz)
 -------------------------------------------------------------
  ion      A_pw      A_1PS     A_1AE     A_1c      A_tot
 -------------------------------------------------------------
   1      -0.021    -0.022    -0.205     0.009    -0.204
   2      -0.021    -0.022    -0.205     0.009    -0.203
   3      -0.010    -0.010    -0.109     0.003    -0.109
   4      -0.010    -0.010    -0.109     0.003    -0.109
   5      -0.008    -0.008    -0.077     0.003    -0.077
   6      -0.008    -0.008    -0.077     0.003    -0.077
   7      -0.011    -0.011    -0.088     0.006    -0.088
   8      -0.011    -0.011    -0.088     0.006    -0.088
   9      -0.012    -0.012    -0.071     0.007    -0.071
  10      -0.012    -0.012    -0.071     0.007    -0.071
  11      -0.008    -0.008    -0.078     0.003    -0.078
  12      -0.008    -0.008    -0.078     0.003    -0.078
  13      -0.008    -0.008    -0.052     0.004    -0.052
  14      -0.008    -0.008    -0.052     0.004    -0.052
  15       0.000     0.000    -0.155    -0.000    -0.155
  16       0.000     0.000    -0.155    -0.000    -0.155
  17      18.178    18.129   124.364   -64.230   124.413
  18      18.178    18.129   124.364   -64.230   124.413

Dipolar hyperfine coupling parameters (MHz)
 ---------------------------------------------------------------------
  ion      A_xx      A_yy      A_zz      A_xy      A_xz      A_yz
 ---------------------------------------------------------------------
   1      -0.085     0.072     0.013     0.059     0.097     0.184
   2      -0.085     0.072     0.013    -0.059     0.097    -0.184
   3       0.014     0.009    -0.023    -0.085     0.052    -0.039
   4       0.014     0.009    -0.023     0.085     0.052     0.039
   5      -0.076    -0.067     0.143    -0.007     0.003     0.011
   6      -0.076    -0.067     0.143     0.007     0.003    -0.011
   7       0.060    -0.006    -0.054     0.077     0.025     0.030
   8       0.060    -0.006    -0.054    -0.077     0.025    -0.030
   9       0.065    -0.029    -0.036     0.079    -0.061    -0.031
  10       0.065    -0.029    -0.036    -0.079    -0.061     0.031
  11      -0.027     0.038    -0.011     0.072    -0.042    -0.050
  12      -0.027     0.038    -0.011    -0.072    -0.042     0.050
  13       0.047    -0.045    -0.001     0.001    -0.088    -0.003
  14       0.047    -0.045    -0.001    -0.001    -0.088     0.003
  15       0.007    -0.009     0.001    -0.003    -0.011     0.000
  16       0.007    -0.009     0.001     0.003    -0.011    -0.000
  17      -1.422    -0.130     1.552    -0.936     1.866    -0.203
  18      -1.422    -0.130     1.552     0.936     1.866     0.203
```

In LAK, every nucleus was given a gyromagnetic ratio of 1 MHz/T, so a coupling in MHz, times half of the cell's moment of 2.000 μB, is a field in tesla.

```
Fermi contact (isotropic) hyperfine coupling parameter (MHz)
 -------------------------------------------------------------
  ion      A_pw      A_1PS     A_1AE     A_1c      A_tot
 -------------------------------------------------------------
   1      -0.031    -0.032    -0.313     0.013    -0.312
   2      -0.031    -0.032    -0.313     0.013    -0.312
   3      -0.015    -0.015    -0.163     0.005    -0.163
   4      -0.015    -0.015    -0.163     0.005    -0.163
   5      -0.015    -0.015    -0.132     0.007    -0.132
   6      -0.015    -0.015    -0.132     0.007    -0.132
   7      -0.018    -0.018    -0.141     0.009    -0.141
   8      -0.018    -0.018    -0.141     0.009    -0.141
   9      -0.019    -0.019    -0.130     0.011    -0.130
  10      -0.019    -0.019    -0.130     0.011    -0.130
  11      -0.014    -0.014    -0.126     0.006    -0.126
  12      -0.014    -0.014    -0.126     0.006    -0.126
  13      -0.011    -0.011    -0.084     0.006    -0.084
  14      -0.011    -0.011    -0.084     0.006    -0.084
  15       0.001     0.001    -0.243    -0.001    -0.243
  16       0.001     0.001    -0.243    -0.001    -0.243
  17      18.869    18.709   296.436   -63.832   296.595
  18      18.869    18.709   296.436   -63.832   296.595

Dipolar hyperfine coupling parameters (MHz)
 ---------------------------------------------------------------------
  ion      A_xx      A_yy      A_zz      A_xy      A_xz      A_yz
 ---------------------------------------------------------------------
   1      -0.082     0.063     0.019     0.050     0.098     0.174
   2      -0.082     0.063     0.019    -0.050     0.098    -0.174
   3       0.015     0.012    -0.026    -0.083     0.048    -0.033
   4       0.015     0.012    -0.026     0.083     0.048     0.033
   5      -0.071    -0.067     0.138    -0.006     0.003     0.007
   6      -0.071    -0.067     0.138     0.006     0.003    -0.007
   7       0.058    -0.005    -0.053     0.075     0.024     0.027
   8       0.058    -0.005    -0.053    -0.075     0.024    -0.027
   9       0.059    -0.026    -0.033     0.074    -0.053    -0.027
  10       0.059    -0.026    -0.033    -0.074    -0.053     0.027
  11      -0.026     0.037    -0.010     0.069    -0.043    -0.045
  12      -0.026     0.037    -0.010    -0.069    -0.043     0.045
  13       0.047    -0.042    -0.005    -0.001    -0.085    -0.003
  14       0.047    -0.042    -0.005     0.001    -0.085     0.003
  15       0.008    -0.009     0.001    -0.003    -0.011     0.001
  16       0.008    -0.009     0.001     0.003    -0.011    -0.001
  17      -1.802    -0.510     2.312    -1.341     3.103    -0.925
  18      -1.802    -0.510     2.312     1.341     3.103     0.925
```

At Ge1, atom 15 of the table, the tensor's principal values are -1.75, -11.66 and 13.41 V/Å². As 1 V/Å² is 10²⁰ V/m², Vzz = 1.341×10²¹ V/m², and η = |-0.175 − (-1.166)|/1.341 = 0.74. Its coupling is C_Q = eQVzz/h = 0.02418 × (-196) × (1.341) = -6.353 MHz.

| Site | Atoms | Vzz (10²¹ V/m²) | η |
| --- | --- | --- | --- |
| F1 | 2 | +6.248 ± 0.693 | 0.55 ± 0.09 |
| F2 | 2 | +15.585 ± 0.903 | 0.13 ± 0.01 |
| F3 | 2 | +17.076 ± 0.983 | 0.03 ± <0.01 |
| F4 | 2 | +16.021 ± 0.936 | 0.11 ± 0.01 |
| F5 | 2 | +15.262 ± 0.847 | 0.04 ± <0.01 |
| F6 | 2 | +16.355 ± 0.850 | 0.12 ± 0.01 |
| F7 | 2 | +15.746 ± 0.777 | 0.11 ± 0.01 |
| Ge1 | 2 | +1.341 ± 0.003 | 0.74 ± 0.01 |

| Site | Nucleus | C_Q (MHz) | Lines with no applied or hyperfine field (MHz) |
| --- | --- | --- | --- |
| Ge1 | ⁷³Ge | -6.35 ± 0.01 | 0.78, 0.55, 0.71, 1.01 |

A contact field is the valence coupling A_tot and the core's A_1c together. The table's values are r²SCAN's, but for its last column. At F1 the field is (-0.204 + (0.009)) × 1.000 = -0.19 T. A negative field opposes the cell's net magnetic moment. Moments are those inside a sphere round each atom.

| Site | Moment (μB) | Valence part (T) | Core part (T) | Contact field (T) | Largest dipolar part (T) | Contact field in LAK (T) |
| --- | --- | --- | --- | --- | --- | --- |
| F1 | +0.000 | -0.20 | +0.01 | -0.19 ± 0.10 | +0.26 | -0.30 |
| F2 | +0.000 | -0.11 | +0.00 | -0.11 ± 0.05 | +0.12 | -0.16 |
| F3 | +0.000 | -0.08 | +0.00 | -0.07 ± 0.05 | +0.14 | -0.12 |
| F4 | +0.000 | -0.09 | +0.01 | -0.08 ± 0.05 | +0.12 | -0.13 |
| F5 | +0.000 | -0.07 | +0.01 | -0.06 ± 0.06 | +0.14 | -0.12 |
| F6 | +0.000 | -0.08 | +0.00 | -0.07 ± 0.05 | +0.12 | -0.12 |
| F7 | +0.000 | -0.05 | +0.00 | -0.05 ± 0.03 | +0.11 | -0.08 |
| Ge1 | +0.000 | -0.15 | +0.00 | -0.15 ± 0.09 | +0.02 | -0.24 |

### LaGeF7, a competing phase

Within 0.02 Å its space group is P21/c, and its cell of 36 atoms has these vectors in Å, which fix x, y and z: a₁ = (0.0000, -5.3309, 0.0000); a₂ = (-9.1069, 0.0000, -0.0115); a₃ = (-3.1638, 0.0000, -10.6328). Each atom's number in VASP's tables for this cell (a supercell has its own), its site and its fractional coordinates are:

```
  1 F1    0.54391 0.81912 0.46701
  2 F1    0.04391 0.68088 0.03299
  3 F1    0.45609 0.18088 0.53299
  4 F1    0.95609 0.31912 0.96701
  5 F2    0.42141 0.37070 0.92244
  6 F2    0.92141 0.12930 0.57756
  7 F2    0.57859 0.62930 0.07756
  8 F2    0.07859 0.87070 0.42244
  9 F3    0.76480 0.63073 0.86521
 10 F3    0.26480 0.86926 0.63479
 11 F3    0.23520 0.36926 0.13479
 12 F3    0.73520 0.13073 0.36521
 13 F4    0.76465 0.90056 0.04692
 14 F4    0.26465 0.59944 0.45308
 15 F4    0.23535 0.09944 0.95308
 16 F4    0.73535 0.40056 0.54692
 17 F5    0.43172 0.60310 0.66510
 18 F5    0.93172 0.89690 0.83490
 19 F5    0.56828 0.39690 0.33490
 20 F5    0.06828 0.10310 0.16510
 21 F6    0.47170 0.84720 0.88142
 22 F6    0.97170 0.65279 0.61858
 23 F6    0.52830 0.15279 0.11858
 24 F6    0.02830 0.34720 0.38142
 25 F7    0.36118 0.82027 0.22104
 26 F7    0.86118 0.67973 0.27896
 27 F7    0.63882 0.17973 0.77896
 28 F7    0.13882 0.32027 0.72104
 29 Ge1   0.25632 0.73639 0.54240
 30 Ge1   0.75632 0.76361 0.95760
 31 Ge1   0.74368 0.26361 0.45760
 32 Ge1   0.24368 0.23639 0.04240
 33 La1   0.73820 0.92840 0.26128
 34 La1   0.23820 0.57160 0.23872
 35 La1   0.26180 0.07160 0.73872
 36 La1   0.76180 0.42839 0.76128
```

| Site | Atoms in the cell | Neighbours (within 1.2 times either atom's nearest, as they are or scaled by covalent radii, with no atom but hydrogen between; a cation among anions lists only those) |
| --- | --- | --- |
| F1 | 4 | 1 Ge at 1.80 Å; 1 La at 2.44 Å |
| F2 | 4 | 1 Ge at 1.80 Å; 1 La at 2.50 Å |
| F3 | 4 | 1 Ge at 1.80 Å; 1 La at 2.44 Å |
| F4 | 4 | 1 Ge at 1.80 Å; 1 La at 2.47 Å |
| F5 | 4 | 1 Ge at 1.80 Å; 1 La at 2.41 Å |
| F6 | 4 | 1 Ge at 1.80 Å; 1 La at 2.47 Å |
| F7 | 4 | 2 La at 2.31–2.34 Å |
| Ge1 | 4 | 6 F at 1.80–1.80 Å |
| La1 | 4 | 8 F at 2.31–2.50 Å |

The main run is in r²SCAN, on a 5×3×2 mesh of k-points. Its settings, its last cycles and its gradients are:

```
ENCUT = 600
LASPH = True
EDIFF = 7.2e-06
ISMEAR = 0
SIGMA = 0.03
METAGGA = R2SCAN
LEFG = True

       N       E                     dE             d eps       ncg     rms          rms(c)
DAV:  17    -0.386018158654E+03    0.31372E-04   -0.26993E-04  6656   0.112E-01    0.131E-01
DAV:  18    -0.386018167585E+03   -0.89309E-05   -0.21716E-05  4128   0.545E-02    0.150E-01
DAV:  19    -0.386018165580E+03    0.20046E-05   -0.71750E-06  3504   0.485E-02
   1 F= -.38601817E+03 E0= -.38601817E+03  d E =-.168659E-12

Electric field gradients (V/A^2)
---------------------------------------------------------------------
 ion       V_xx      V_yy      V_zz      V_xy      V_xz      V_yz
---------------------------------------------------------------------
   1     -60.345    71.217   -10.872    48.799   -31.282   -88.418
   2     -60.345    71.217   -10.872   -48.799   -31.282    88.418
   3     -60.345    71.217   -10.872    48.799   -31.282   -88.418
   4     -60.345    71.217   -10.872   -48.799   -31.282    88.418
   5     -32.325    -6.059    38.383    49.014   -70.913   -92.970
   6     -32.325    -6.059    38.383   -49.014   -70.913    92.970
   7     -32.325    -6.059    38.383    49.014   -70.913   -92.970
   8     -32.325    -6.059    38.383   -49.014   -70.913    92.970
   9      87.070   -74.457   -12.613    -7.224   105.993    -3.792
  10      87.070   -74.457   -12.613     7.224   105.993     3.792
  11      87.070   -74.457   -12.613    -7.224   105.993    -3.792
  12      87.070   -74.457   -12.613     7.224   105.993     3.792
  13      74.658   -79.320     4.662     6.427   103.386     4.203
  14      74.658   -79.320     4.662    -6.427   103.386    -4.203
  15      74.658   -79.320     4.662     6.427   103.386     4.203
  16      74.658   -79.320     4.662    -6.427   103.386    -4.203
  17     -27.213    -6.978    34.190   -59.048   -73.731    79.628
  18     -27.213    -6.978    34.190    59.048   -73.731   -79.628
  19     -27.213    -6.978    34.190   -59.048   -73.731    79.628
  20     -27.213    -6.978    34.190    59.048   -73.731   -79.628
  21     -48.567    71.828   -23.262   -60.689   -41.278    86.168
  22     -48.567    71.828   -23.262    60.689   -41.278   -86.168
  23     -48.567    71.828   -23.262   -60.689   -41.278    86.168
  24     -48.567    71.828   -23.262    60.689   -41.278   -86.168
  25      14.921    12.057   -26.978    19.771    -0.554    11.045
  26      14.921    12.057   -26.978   -19.771    -0.554   -11.045
  27      14.921    12.057   -26.978    19.771    -0.554    11.045
  28      14.921    12.057   -26.978   -19.771    -0.554   -11.045
  29      -0.746     2.035    -1.289    -1.264    -0.171     2.274
  30      -0.746     2.035    -1.289     1.264    -0.171    -2.274
  31      -0.746     2.035    -1.289    -1.264    -0.171     2.274
  32      -0.746     2.035    -1.289     1.264    -0.171    -2.274
  33     -85.147    67.021    18.126   -72.857     6.087   -35.242
  34     -85.147    67.021    18.126    72.857     6.087    35.242
  35     -85.147    67.021    18.126   -72.857     6.087   -35.242
  36     -85.147    67.021    18.126    72.857     6.087    35.242
```

For an error bar it is repeated in LAK, on a 5×3×2 mesh of k-points. Its settings, its last cycles and its gradients are:

```
ENCUT = 600
LASPH = True
EDIFF = 7.2e-06
ISMEAR = 0
SIGMA = 0.03
METAGGA = LAK
LEFG = True

       N       E                     dE             d eps       ncg     rms          rms(c)
DAV:   9     0.268146834576E+02    0.72835E-06   -0.33067E-04  7648   0.133E-01    0.536E-02
DAV:  10     0.268146290055E+02   -0.54452E-04   -0.97595E-05  5928   0.801E-02    0.362E-02
DAV:  11     0.268146299947E+02    0.98927E-06   -0.45473E-05  5056   0.647E-02
   1 F= 0.26814630E+02 E0= 0.26814630E+02  d E =-.756735E-30

Electric field gradients (V/A^2)
---------------------------------------------------------------------
 ion       V_xx      V_yy      V_zz      V_xy      V_xz      V_yz
---------------------------------------------------------------------
   1     -55.552    67.895   -12.343    45.676   -29.631   -82.897
   2     -55.552    67.895   -12.343   -45.676   -29.631    82.897
   3     -55.552    67.895   -12.343    45.676   -29.631   -82.897
   4     -55.552    67.895   -12.343   -45.676   -29.631    82.897
   5     -29.618    -6.398    36.015    46.480   -67.655   -86.825
   6     -29.618    -6.398    36.015   -46.480   -67.655    86.825
   7     -29.618    -6.398    36.015    46.480   -67.655   -86.825
   8     -29.618    -6.398    36.015   -46.480   -67.655    86.825
   9      80.830   -69.135   -11.694    -7.171    99.188    -3.680
  10      80.830   -69.135   -11.694     7.171    99.188     3.680
  11      80.830   -69.135   -11.694    -7.171    99.188    -3.680
  12      80.830   -69.135   -11.694     7.171    99.188     3.680
  13      71.730   -74.023     2.294     6.303    97.492     4.494
  14      71.730   -74.023     2.294    -6.303    97.492    -4.494
  15      71.730   -74.023     2.294     6.303    97.492     4.494
  16      71.730   -74.023     2.294    -6.303    97.492    -4.494
  17     -25.452    -7.685    33.137   -54.577   -69.134    74.276
  18     -25.452    -7.685    33.137    54.577   -69.134   -74.276
  19     -25.452    -7.685    33.137   -54.577   -69.134    74.276
  20     -25.452    -7.685    33.137    54.577   -69.134   -74.276
  21     -46.472    68.129   -21.657   -56.924   -37.731    80.698
  22     -46.472    68.129   -21.657    56.924   -37.731   -80.698
  23     -46.472    68.129   -21.657   -56.924   -37.731    80.698
  24     -46.472    68.129   -21.657    56.924   -37.731   -80.698
  25      12.396    10.637   -23.033    15.448    -0.514    10.691
  26      12.396    10.637   -23.033   -15.448    -0.514   -10.691
  27      12.396    10.637   -23.033    15.448    -0.514    10.691
  28      12.396    10.637   -23.033   -15.448    -0.514   -10.691
  29      -0.778     1.977    -1.199    -1.231    -0.187     2.134
  30      -0.778     1.977    -1.199     1.231    -0.187    -2.134
  31      -0.778     1.977    -1.199    -1.231    -0.187     2.134
  32      -0.778     1.977    -1.199     1.231    -0.187    -2.134
  33     -85.677    70.649    15.027   -75.919     6.052   -36.035
  34     -85.677    70.649    15.027    75.919     6.052    36.035
  35     -85.677    70.649    15.027   -75.919     6.052   -36.035
  36     -85.677    70.649    15.027    75.919     6.052    36.035
```

At La1, atom 33 of the table, the tensor's principal values are 5.17, 109.67 and -114.85 V/Å². As 1 V/Å² is 10²⁰ V/m², Vzz = -11.485×10²¹ V/m², and η = |0.517 − (10.967)|/11.485 = 0.91. Its coupling is C_Q = eQVzz/h = 0.02418 × (206) × (-11.485) = -57.205 MHz.

| Site | Atoms | Vzz (10²¹ V/m²) | η |
| --- | --- | --- | --- |
| F1 | 4 | +14.409 ± 0.870 | 0.07 ± 0.01 |
| F2 | 4 | +15.194 ± 0.887 | 0.08 ± <0.01 |
| F3 | 4 | +15.464 ± 1.033 | 0.03 ± <0.01 |
| F4 | 4 | +14.907 ± 0.829 | 0.07 ± 0.01 |
| F5 | 4 | +14.705 ± 0.966 | 0.07 ± <0.01 |
| F6 | 4 | +14.976 ± 0.930 | 0.06 ± 0.01 |
| F7 | 4 | +3.416 ± 0.618 | 0.80 ± 0.12 |
| Ge1 | 4 | +0.353 ± 0.014 | 0.45 ± 0.04 |
| La1 | 4 | -11.485 ± 0.213 | 0.91 ± 0.04 |

| Site | Nucleus | C_Q (MHz) | Lines with no applied or hyperfine field (MHz) |
| --- | --- | --- | --- |
| Ge1 | ⁷³Ge | -1.67 ± 0.07 | 0.14, 0.13, 0.20, 0.27 |
| La1 | ¹³⁹La | -57.2 ± 1.1 | 10.2, 7.6, 11.2 |

### LaF3, a competing phase

Within 0.02 Å its space group is P-3c1, and its cell of 24 atoms has these vectors in Å, which fix x, y and z: a₁ = (7.1498, 0.0000, 0.0000); a₂ = (-3.5749, 6.1919, 0.0000); a₃ = (0.0000, 0.0000, 7.3185). Each atom's number in VASP's tables for this cell (a supercell has its own), its site and its fractional coordinates are:

```
  1 F1    0.00000 0.00000 0.25000
  2 F1    0.00000 0.00000 0.75000
  3 F2    0.66667 0.33333 0.31926
  4 F2    0.33333 0.66667 0.18074
  5 F2    0.33333 0.66667 0.68074
  6 F2    0.66667 0.33333 0.81926
  7 F3    0.36717 0.31188 0.08156
  8 F3    0.68812 0.05529 0.08156
  9 F3    0.94471 0.63283 0.08156
 10 F3    0.31188 0.36717 0.41844
 11 F3    0.05529 0.68812 0.41844
 12 F3    0.63283 0.94471 0.41844
 13 F3    0.63283 0.68812 0.91844
 14 F3    0.31188 0.94471 0.91844
 15 F3    0.05529 0.36717 0.91844
 16 F3    0.68812 0.63283 0.58156
 17 F3    0.94471 0.31188 0.58156
 18 F3    0.36717 0.05529 0.58156
 19 La1   0.00000 0.34172 0.25000
 20 La1   0.34172 0.00000 0.25000
 21 La1   0.65828 0.65828 0.25000
 22 La1   0.00000 0.65828 0.75000
 23 La1   0.65828 0.00000 0.75000
 24 La1   0.34172 0.34172 0.75000
```

| Site | Atoms in the cell | Neighbours (within 1.2 times either atom's nearest, as they are or scaled by covalent radii, with no atom but hydrogen between; a cation among anions lists only those) |
| --- | --- | --- |
| F1 | 2 | 3 La at 2.44 Å; 6 F at 2.74 Å |
| F2 | 4 | 3 La at 2.41 Å; 9 F at 2.70–2.82 Å |
| F3 | 12 | 3 La at 2.45–2.61 Å; 8 F at 2.56–2.82 Å |
| La1 | 6 | 9 F at 2.41–2.61 Å |

The main run is in r²SCAN, on a 4×4×3 mesh of k-points. Its settings, its last cycles and its gradients are:

```
ENCUT = 600
LASPH = True
EDIFF = 4.8e-06
ISMEAR = 0
SIGMA = 0.03
METAGGA = R2SCAN
LEFG = True

       N       E                     dE             d eps       ncg     rms          rms(c)
DAV:   9    -0.341318595480E+03    0.10060E-03   -0.41298E-04  3824   0.240E-01    0.749E-02
DAV:  10    -0.341318598661E+03   -0.31813E-05   -0.74354E-05  2960   0.102E-01    0.193E-02
DAV:  11    -0.341318598923E+03   -0.26125E-06   -0.47470E-06  1656   0.594E-02
   1 F= -.34131860E+03 E0= -.34131860E+03  d E =-.907333E-11

Electric field gradients (V/A^2)
---------------------------------------------------------------------
 ion       V_xx      V_yy      V_zz      V_xy      V_xz      V_yz
---------------------------------------------------------------------
   1       9.943     9.937   -19.880    -0.005    -0.000    -0.000
   2       9.943     9.937   -19.880    -0.005    -0.000    -0.000
   3      15.340    15.335   -30.675    -0.004    -0.000    -0.000
   4      15.340    15.335   -30.675    -0.004     0.000    -0.000
   5      15.340    15.335   -30.675    -0.004    -0.000    -0.000
   6      15.340    15.335   -30.675    -0.004     0.000    -0.000
   7     -12.457     6.373     6.084     0.003    11.898    -1.765
   8       1.666    -7.753     6.087     8.151    -4.420    11.187
   9       1.662    -7.749     6.087    -8.155    -7.478    -9.422
  10       1.663    -7.747     6.084     8.155     7.478    -9.422
  11     -12.457     6.370     6.087    -0.003   -11.898    -1.765
  12       1.666    -7.753     6.087    -8.152     4.420    11.187
  13     -12.457     6.373     6.084     0.003    11.898    -1.765
  14       1.666    -7.753     6.087     8.151    -4.420    11.187
  15       1.662    -7.749     6.087    -8.155    -7.478    -9.422
  16       1.663    -7.747     6.084     8.155     7.478    -9.422
  17     -12.457     6.370     6.087    -0.003   -11.898    -1.765
  18       1.666    -7.753     6.087    -8.152     4.420    11.187
  19      -6.975    16.945    -9.970   -20.712   -14.143    -8.166
  20      28.902   -18.932    -9.969     0.002     0.000    16.331
  21      -6.974    16.942    -9.967    20.712    14.143    -8.165
  22      -6.975    16.945    -9.970   -20.712   -14.143    -8.166
  23      28.902   -18.932    -9.969     0.002     0.000    16.331
  24      -6.974    16.942    -9.967    20.712    14.143    -8.165
```

For an error bar it is repeated in LAK, on a 4×4×3 mesh of k-points. Its settings, its last cycles and its gradients are:

```
ENCUT = 600
LASPH = True
EDIFF = 4.8e-06
ISMEAR = 0
SIGMA = 0.03
METAGGA = LAK
LEFG = True

       N       E                     dE             d eps       ncg     rms          rms(c)
DAV:  23     0.805058735816E+02   -0.70589E-04   -0.10402E-03  3816   0.174E-01    0.276E-01
DAV:  24     0.805058688197E+02   -0.47619E-05   -0.90440E-05  2864   0.980E-02    0.267E-01
DAV:  25     0.805058715260E+02    0.27062E-05   -0.52764E-06  1680   0.517E-02
   1 F= 0.80505872E+02 E0= 0.80505872E+02  d E =-.191192E-29

Electric field gradients (V/A^2)
---------------------------------------------------------------------
 ion       V_xx      V_yy      V_zz      V_xy      V_xz      V_yz
---------------------------------------------------------------------
   1       6.676     6.668   -13.344    -0.007    -0.000    -0.000
   2       6.676     6.668   -13.344    -0.007    -0.000    -0.000
   3      12.898    12.895   -25.793    -0.003    -0.000    -0.000
   4      12.898    12.895   -25.793    -0.003     0.000     0.000
   5      12.898    12.895   -25.793    -0.003    -0.000    -0.000
   6      12.898    12.895   -25.793    -0.003     0.000     0.000
   7      -9.039     5.877     3.162     0.791    10.354    -0.945
   8       2.831    -5.996     3.165     6.062    -4.358     9.440
   9       1.462    -4.627     3.165    -6.854    -5.996    -8.495
  10       1.463    -4.625     3.162     6.855     5.996    -8.495
  11      -9.040     5.874     3.165    -0.791   -10.354    -0.945
  12       2.831    -5.996     3.165    -6.064     4.358     9.440
  13      -9.039     5.877     3.162     0.791    10.354    -0.945
  14       2.831    -5.996     3.165     6.062    -4.358     9.440
  15       1.462    -4.627     3.165    -6.854    -5.996    -8.495
  16       1.463    -4.625     3.162     6.855     5.996    -8.495
  17      -9.040     5.874     3.165    -0.791   -10.354    -0.945
  18       2.831    -5.996     3.165    -6.064     4.358     9.440
  19      -7.196    16.624    -9.428   -20.626   -15.098    -8.717
  20      28.531   -19.104    -9.428     0.001     0.000    17.434
  21      -7.195    16.621    -9.426    20.625    15.098    -8.717
  22      -7.196    16.624    -9.428   -20.626   -15.098    -8.717
  23      28.531   -19.104    -9.428     0.001     0.000    17.434
  24      -7.195    16.621    -9.426    20.625    15.098    -8.717
```

At La1, atom 19 of the table, the tensor's principal values are 2.48, 28.90 and -31.39 V/Å². As 1 V/Å² is 10²⁰ V/m², Vzz = -3.139×10²¹ V/m², and η = |0.248 − (2.890)|/3.139 = 0.84. Its coupling is C_Q = eQVzz/h = 0.02418 × (206) × (-3.139) = -15.633 MHz.

| Site | Atoms | Vzz (10²¹ V/m²) | η |
| --- | --- | --- | --- |
| F1 | 2 | -1.988 ± 0.654 | 0.00 ± <0.01 |
| F2 | 4 | -3.067 ± 0.488 | 0.00 ± <0.01 |
| F3 | 12 | -1.829 ± 0.327 | 0.35 ± 0.13 |
| La1 | 6 | -3.139 ± 0.097 | 0.84 ± 0.08 |

| Site | Nucleus | C_Q (MHz) | Lines with no applied or hyperfine field (MHz) |
| --- | --- | --- | --- |
| La1 | ¹³⁹La | -15.63 ± 0.48 | 2.63, 2.05, 3.10 |

### Ge, a competing phase

Within 0.02 Å its space group is Fd-3m, and its cell of 2 atoms has these vectors in Å, which fix x, y and z: a₁ = (0.0000, 2.8276, 2.8276); a₂ = (2.8276, 0.0000, 2.8276); a₃ = (2.8276, 2.8276, 0.0000). Each atom's number in VASP's tables for this cell (a supercell has its own), its site and its fractional coordinates are:

```
  1 Ge1   0.50000 0.50000 0.50000
  2 Ge1   0.75000 0.75000 0.75000
```

| Site | Atoms in the cell | Neighbours (within 1.2 times either atom's nearest, as they are or scaled by covalent radii, with no atom but hydrogen between; a cation among anions lists only those) |
| --- | --- | --- |
| Ge1 | 2 | 4 Ge at 2.45 Å |

The main run is in r²SCAN, on a 7×7×7 mesh of k-points. Its settings, its last cycles and its gradients are:

```
ENCUT = 600
LASPH = True
EDIFF = 4e-07
ISMEAR = 0
SIGMA = 0.03
METAGGA = R2SCAN
LEFG = True

       N       E                     dE             d eps       ncg     rms          rms(c)
DAV:   6    -0.277367890812E+02    0.81485E-06   -0.64784E-06  2016   0.378E-02    0.358E-03
DAV:   7    -0.277367876548E+02    0.14264E-05   -0.21130E-07  1360   0.649E-03    0.164E-03
DAV:   8    -0.277367874384E+02    0.21643E-06   -0.48471E-08  1168   0.397E-03
   1 F= -.27736787E+02 E0= -.27736787E+02  d E =-.986117E-22

Electric field gradients (V/A^2)
---------------------------------------------------------------------
 ion       V_xx      V_yy      V_zz      V_xy      V_xz      V_yz
---------------------------------------------------------------------
   1       0.000     0.000    -0.000     0.005     0.005     0.005
   2       0.000     0.000    -0.000     0.005     0.005     0.005
```

For an error bar it is repeated in LAK, on a 7×7×7 mesh of k-points. Its settings, its last cycles and its gradients are:

```
ENCUT = 600
LASPH = True
EDIFF = 4e-07
ISMEAR = 0
SIGMA = 0.03
METAGGA = LAK
LEFG = True

       N       E                     dE             d eps       ncg     rms          rms(c)
DAV:   9     0.249024998379E+02    0.32099E-04   -0.33148E-07  1344   0.414E-03    0.416E-04
DAV:  10     0.249024960450E+02   -0.37929E-05   -0.68556E-08   928   0.352E-03    0.291E-04
DAV:  11     0.249024959592E+02   -0.85794E-07   -0.22139E-08   880   0.144E-03
   1 F= 0.24902496E+02 E0= 0.24902496E+02  d E =-.832312E-18

Electric field gradients (V/A^2)
---------------------------------------------------------------------
 ion       V_xx      V_yy      V_zz      V_xy      V_xz      V_yz
---------------------------------------------------------------------
   1       0.000     0.000    -0.000     0.005     0.005     0.005
   2       0.000     0.000    -0.000     0.005     0.005     0.005
```

Every gradient is under 0.005×10²¹ V/m², which is the numerical noise.

| Site | Atoms | Vzz (10²¹ V/m²) | η |
| --- | --- | --- | --- |
| Ge1 | 2 | +0.001 ± <0.001 | none |

### Mössbauer parameters from our DFT code

A Mössbauer spectrum senses three things at a nucleus. The electrons' density there moves the centre of the lines, which is the isomer shift. An electric field gradient splits them through the nucleus's quadrupole moment, and a magnetic field splits them through its magnetic moment.

The VASP runs don't give the electrons' total density at a nucleus, so a second plane-wave program, our DFT code, was given the same cell and atomic positions for F2-1, YbGeF7, LaGeF7 and Ge. It was set to use r²SCAN and HSE06, a cutoff of 500 eV, Gaussian smearing and no spin–orbit coupling, with the atoms held still. Its PAW datasets are its own defaults, not VASP's. It was given no Hubbard U, since a value found for VASP doesn't carry over to it, so for F2-1 and YbGeF7 the two programs also differ in that. Spins in F2-1 and YbGeF7 were collinear and started from the same moments as in VASP's runs for the field gradients.

Our DFT code returns values at every nucleus. Those at Ge, which this study treats as a Mössbauer element, are listed below, rounded and with the atoms numbered as in VASP's tables. The column 'density' is the electrons' density at the nucleus in e/Å³. The column 'spin' is the density of spin-up minus spin-down electrons there, inner shells included, in the same unit, and 'moment' is the atom's spin moment in μB. The last six columns are the Cartesian components of the electric field gradient in 10²¹ V/m².

```
F2-1, r²SCAN, 3×3×2 k-points, smearing of 0.03 eV
warnings on these values: gradients_without_spin_orbit
atom site       density      spin  moment       xx       yy       zz       xy       xz       yz
  39 Ge1     210002.240   -0.0082   0.000   -3.730    1.575    2.155    0.692   -0.488    0.233
  40 Ge2     210120.511    0.0578   0.000   -5.907    2.026    3.882  -10.557   -6.767  -11.641
  41 Ge3     210001.990    0.0003   0.000   -1.936    2.253   -0.317   -0.128    0.020    0.287
  42 Ge4     210002.741   -0.0089   0.000    3.043   -1.341   -1.702   -0.430   -0.793    0.405
  43 Ge5     210002.077   -0.0027   0.000    0.973    0.809   -1.782   -0.128    0.914    0.377
  44 Ge6     210122.320    0.1958   0.001   -0.199    5.487   -5.287   -4.570   -9.949   -7.179

F2-1, HSE06, 2×2×1 k-points, smearing of 0.03 eV
warnings on these values: gradients_without_spin_orbit, stability_check_not_made
atom site       density      spin  moment       xx       yy       zz       xy       xz       yz
  39 Ge1     209935.460    0.0021   0.000   -3.920    1.668    2.252    0.729   -0.528    0.279
  40 Ge2     210056.318   -0.0052   0.000   -5.946    2.030    3.915  -10.711   -6.818  -11.719
  41 Ge3     209935.297    0.0094   0.000   -2.019    2.361   -0.342   -0.121    0.016    0.316
  42 Ge4     209936.040   -0.0026   0.000    3.229   -1.409   -1.820   -0.442   -0.837    0.420
  43 Ge5     209935.398    0.0023   0.000    1.041    0.848   -1.889   -0.129    0.952    0.421
  44 Ge6     210058.631   -0.0006   0.000   -0.250    5.576   -5.325   -4.611  -10.074   -7.330
```

```
YbGeF7, r²SCAN, 4×3×3 k-points, smearing of 0.03 eV
warnings on these values: gradients_without_spin_orbit
atom site       density      spin  moment       xx       yy       zz       xy       xz       yz
  15 Ge1     210001.361   -0.0272   0.000    0.255    1.049   -1.304   -0.701   -0.019   -0.038
  16 Ge1     210001.361   -0.0272   0.000    0.255    1.049   -1.304    0.701   -0.019    0.038

YbGeF7, HSE06, 4×3×3 k-points, smearing of 0.03 eV
warnings on these values: gradients_without_spin_orbit, stability_check_not_made
atom site       density      spin  moment       xx       yy       zz       xy       xz       yz
  15 Ge1     209934.672   -0.0088   0.000    0.280    1.094   -1.374   -0.750   -0.060   -0.044
  16 Ge1     209934.672   -0.0088   0.000    0.280    1.094   -1.374    0.750   -0.060    0.044
```

```
LaGeF7, r²SCAN, 4×2×2 k-points, smearing of 0.03 eV
warnings on these values: gradients_without_spin_orbit
atom site       density       xx       yy       zz       xy       xz       yz
  29 Ge1     210002.337   -0.107    0.223   -0.116   -0.135   -0.026    0.246
  30 Ge1     210002.337   -0.107    0.223   -0.116    0.135   -0.026   -0.246
  31 Ge1     210002.337   -0.107    0.223   -0.116   -0.135   -0.026    0.246
  32 Ge1     210002.337   -0.107    0.223   -0.116    0.135   -0.026   -0.246

LaGeF7, HSE06, 4×2×2 k-points, smearing of 0.03 eV
warnings on these values: gradients_without_spin_orbit
atom site       density       xx       yy       zz       xy       xz       yz
  29 Ge1     209935.624   -0.122    0.229   -0.107   -0.140   -0.017    0.261
  30 Ge1     209935.624   -0.122    0.229   -0.107    0.140   -0.017   -0.261
  31 Ge1     209935.624   -0.122    0.229   -0.107   -0.140   -0.017    0.261
  32 Ge1     209935.624   -0.122    0.229   -0.107    0.140   -0.017   -0.261
```

```
Ge, r²SCAN, 6×6×6 k-points, smearing of 0.03 eV
warnings on these values: none
atom site       density       xx       yy       zz       xy       xz       yz
   1 Ge1     210064.650    0.000    0.000    0.000    0.000    0.000    0.000
   2 Ge1     210064.650    0.000    0.000    0.000    0.000    0.000    0.000

Ge, HSE06, 6×6×6 k-points, smearing of 0.03 eV
warnings on these values: none
atom site       density       xx       yy       zz       xy       xz       yz
   1 Ge1     209998.110    0.000    0.000    0.000    0.000    0.000    0.000
   2 Ge1     209998.110    0.000    0.000    0.000    0.000    0.000    0.000
```

The warning gradients_without_spin_orbit means that spin–orbit coupling, which was left out, can change the field gradients at and near heavy atoms. The warning stability_check_not_made means that the run didn't test whether a lower electronic state lies close to the one that it found.

Where a site has several atoms, its value is their mean. Where r²SCAN gives a and HSE06 gives b, the result is (a + b)/2 ± |a − b|/2. That ± shows how much the choice of functional matters, together with the k-mesh where the two runs' meshes differ. It leaves out any error that both runs share, such as from the structure or from the atoms' vibrations.

The isomer shift between two sites of one isotope is δ = α Δρ, where Δρ is the difference between the electrons' densities at their nuclei. The factor α depends on how the nucleus's size changes when it is excited, and can have either sign. These runs don't give α, so no shift is stated in mm/s, and whether a spectrometer would resolve two sites is left open. The ratios between one element's differences in density are still those between its differences in isomer shift. A measured line also moves with the atoms' vibrations (the second-order Doppler shift), which isn't included.

Nearly all of the density at a nucleus comes from the innermost shells, which bonding hardly changes, and its total depends on the functional. So a difference is only taken within one functional, from a calculated site that serves as the element's zero. The zero for Ge is Ge1 of YbGeF7. There r²SCAN's total minus HSE06's is 210001.361 − 209934.672 = +66.689 e/Å³.

| Phase | Site | Atoms | r²SCAN | HSE06 | Density difference Δρ (e/Å³) |
| --- | --- | --- | --- | --- | --- |
| F2-1 | Ge1 | 1 | 210002.240 − 210001.361 = +0.879 | 209935.460 − 209934.672 = +0.788 | +0.83 ± 0.05 |
| F2-1 | Ge2 | 1 | 210120.511 − 210001.361 = +119.150 | 210056.318 − 209934.672 = +121.646 | +120.40 ± 1.25 |
| F2-1 | Ge3 | 1 | 210001.990 − 210001.361 = +0.629 | 209935.297 − 209934.672 = +0.625 | +0.63 ± <0.01 |
| F2-1 | Ge4 | 1 | 210002.741 − 210001.361 = +1.380 | 209936.040 − 209934.672 = +1.368 | +1.37 ± 0.01 |
| F2-1 | Ge5 | 1 | 210002.077 − 210001.361 = +0.716 | 209935.398 − 209934.672 = +0.726 | +0.72 ± 0.01 |
| F2-1 | Ge6 | 1 | 210122.320 − 210001.361 = +120.959 | 210058.631 − 209934.672 = +123.959 | +122.46 ± 1.50 |
| YbGeF7 | Ge1 | 2 | 210001.361 − 210001.361 = +0.000 | 209934.672 − 209934.672 = +0.000 | 0 (by definition) |
| LaGeF7 | Ge1 | 4 | 210002.337 − 210001.361 = +0.976 | 209935.624 − 209934.672 = +0.952 | +0.96 ± 0.01 |
| Ge | Ge1 | 2 | 210064.650 − 210001.361 = +63.289 | 209998.110 − 209934.672 = +63.438 | +63.36 ± 0.07 |

Among the sites of Ge in F2-1, Ge3 and Ge6 lie farthest apart in density, and so in isomer shift. Their difference is 210001.990 − 210122.320 = -120.330 e/Å³ in r²SCAN and 209935.297 − 210058.631 = -123.334 e/Å³ in HSE06, or -121.83 ± 1.50 e/Å³. Between F2-1 and a competing phase, the two sites of Ge in the table that an isomer shift would separate least are Ge1 of F2-1 and Ge1 of LaGeF7. Their difference is 210002.240 − 210002.337 = -0.097 e/Å³ in r²SCAN and 209935.460 − 209935.624 = -0.164 e/Å³ in HSE06, or -0.13 ± 0.03 e/Å³.

The field gradient sets the quadrupole splitting, and our DFT code's is a second program's value to set beside VASP's. Each atom's tensor above is diagonalised by itself, and the site's eigenvalues are named so that |Vzz| ≥ |Vyy| ≥ |Vxx|. The asymmetry is η = (Vxx − Vyy)/Vzz. It is left out where |Vzz| is under 0.05 × 10²¹ V/m², since it is then a ratio of two nearly vanishing numbers. The eigenvalues are in 10²¹ V/m².

| Phase | Site | Functional | Vxx | Vyy | Vzz | η |
| --- | --- | --- | --- | --- | --- | --- |
| F2-1 | Ge1 | r²SCAN | +1.615 | +2.247 | -3.863 | (1.615 − 2.247)/(-3.863) = 0.164 |
| F2-1 | Ge1 | HSE06 | +1.690 | +2.373 | -4.063 | (1.690 − 2.373)/(-4.063) = 0.168 |
| F2-1 | Ge2 | r²SCAN | +4.841 | +14.964 | -19.804 | (4.841 − 14.964)/(-19.804) = 0.511 |
| F2-1 | Ge2 | HSE06 | +4.925 | +15.080 | -20.006 | (4.925 − 15.080)/(-20.006) = 0.508 |
| F2-1 | Ge3 | r²SCAN | -0.348 | -1.940 | +2.288 | (-0.348 − (-1.940))/2.288 = 0.696 |
| F2-1 | Ge3 | HSE06 | -0.378 | -2.023 | +2.401 | (-0.378 − (-2.023))/2.401 = 0.685 |
| F2-1 | Ge4 | r²SCAN | -1.217 | -2.007 | +3.225 | (-1.217 − (-2.007))/3.225 = 0.245 |
| F2-1 | Ge4 | HSE06 | -1.286 | -2.131 | +3.417 | (-1.286 − (-2.131))/3.417 = 0.247 |
| F2-1 | Ge5 | r²SCAN | +0.863 | +1.249 | -2.112 | (0.863 − 1.249)/(-2.112) = 0.183 |
| F2-1 | Ge5 | HSE06 | +0.911 | +1.323 | -2.234 | (0.911 − 1.323)/(-2.234) = 0.184 |
| F2-1 | Ge6 | r²SCAN | +7.187 | +9.124 | -16.310 | (7.187 − 9.124)/(-16.310) = 0.119 |
| F2-1 | Ge6 | HSE06 | +7.222 | +9.317 | -16.538 | (7.222 − 9.317)/(-16.538) = 0.127 |
| YbGeF7 | Ge1 | r²SCAN | -0.153 | -1.305 | +1.458 | (-0.153 − (-1.305))/1.458 = 0.790 |
| YbGeF7 | Ge1 | HSE06 | -0.162 | -1.379 | +1.540 | (-0.162 − (-1.379))/1.540 = 0.790 |
| LaGeF7 | Ge1 | r²SCAN | -0.129 | -0.258 | +0.387 | (-0.129 − (-0.258))/0.387 = 0.333 |
| LaGeF7 | Ge1 | HSE06 | -0.133 | -0.272 | +0.404 | (-0.133 − (-0.272))/0.404 = 0.344 |
| Ge | Ge1 | r²SCAN | +0.000 | +0.000 | +0.000 | none |
| Ge | Ge1 | HSE06 | +0.000 | +0.000 | +0.000 | none |

Taken together, the runs give these gradients.

| Phase | Site | Atoms | Vzz (10²¹ V/m²) | η |
| --- | --- | --- | --- | --- |
| F2-1 | Ge1 | 1 | -3.96 ± 0.10 | 0.17 ± <0.01 |
| F2-1 | Ge2 | 1 | -19.91 ± 0.10 | 0.51 ± <0.01 |
| F2-1 | Ge3 | 1 | +2.34 ± 0.06 | 0.69 ± 0.01 |
| F2-1 | Ge4 | 1 | +3.32 ± 0.10 | 0.25 ± <0.01 |
| F2-1 | Ge5 | 1 | -2.17 ± 0.06 | 0.18 ± <0.01 |
| F2-1 | Ge6 | 1 | -16.42 ± 0.11 | 0.12 ± <0.01 |
| YbGeF7 | Ge1 | 2 | +1.50 ± 0.04 | 0.79 ± <0.01 |
| LaGeF7 | Ge1 | 4 | +0.40 ± 0.01 | 0.34 ± 0.01 |
| Ge | Ge1 | 2 | +0.00 ± <0.01 | none |

A spin density s at the nucleus makes the Fermi contact field B = (2/3) μ₀ μB s, which splits the lines magnetically while the spins are ordered. With SciPy's physical constants, 1 e/Å³ gives (2/3) × 1.25664×10⁻⁶ T m/A × 9.27401×10⁻²⁴ A m² × 10³⁰ m⁻³ = 7.769 T. No site here shows a moment of at least 0.5 μB on each atom in every run to give its field a direction, so only the size of s is used, and the field is written with no sign.

| Phase | Site | Atoms | Cell's starting spins | r²SCAN | HSE06 | Contact field (T) |
| --- | --- | --- | --- | --- | --- | --- |
| F2-1 | Ge1 | 1 | parallel | 7.769 × 0.0082 = 0.06 | 7.769 × 0.0021 = 0.02 | 0.0 ± <0.1 |
| F2-1 | Ge2 | 1 | parallel | 7.769 × 0.0578 = 0.45 | 7.769 × 0.0052 = 0.04 | 0.2 ± 0.2 |
| F2-1 | Ge3 | 1 | parallel | 7.769 × 0.0003 = 0.00 | 7.769 × 0.0094 = 0.07 | 0.0 ± <0.1 |
| F2-1 | Ge4 | 1 | parallel | 7.769 × 0.0089 = 0.07 | 7.769 × 0.0026 = 0.02 | 0.0 ± <0.1 |
| F2-1 | Ge5 | 1 | parallel | 7.769 × 0.0027 = 0.02 | 7.769 × 0.0023 = 0.02 | 0.0 ± <0.1 |
| F2-1 | Ge6 | 1 | parallel | 7.769 × 0.1958 = 1.52 | 7.769 × 0.0006 = 0.00 | 0.8 ± 0.8 |
| YbGeF7 | Ge1 | 2 | parallel | 7.769 × 0.0272 = 0.21 | 7.769 × 0.0088 = 0.07 | 0.1 ± 0.1 |

This is only the contact part of the hyperfine field. A measured splitting also holds the orbital and dipolar parts, which aren't included here. There is no row for LaGeF7 and Ge, which ran without spin.

### Pictures

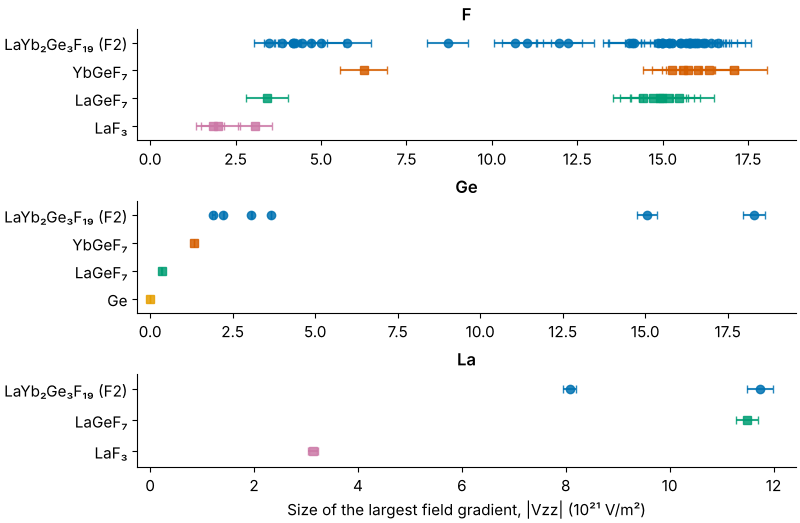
The size of the largest principal field gradient, |Vzz|, at each site of LaYb2Ge3F19 (F2), as circles, and of its competing phases, as squares, in VASP's r²SCAN+U. A bar is the change to LAK. Each element has its own scale.


Each is the whole time from the start to the converged result. Like runs can differ several times over from one machine to another.

```
Our DFT code, r²SCAN, densities at the nuclei, LaYb2Ge3F19 (F2-1), 50 atoms, 500 eV, 3×3×2 k-points: 16.9 min on 16 virtual CPU cores (Intel(R) Xeon(R) Processor @ 2.30GHz)
Our DFT code, HSE06, densities at the nuclei, LaYb2Ge3F19 (F2-1), 50 atoms, 500 eV, 2×2×1 k-points: 100.0 min on 16 virtual CPU cores (Intel(R) Xeon(R) Processor @ 2.30GHz)
Our DFT code, r²SCAN, densities at the nuclei, YbGeF7, 18 atoms, 500 eV, 4×3×3 k-points: 1.9 min on 16 virtual CPU cores (Intel(R) Xeon(R) Processor @ 2.30GHz)
Our DFT code, HSE06, densities at the nuclei, YbGeF7, 18 atoms, 500 eV, 4×3×3 k-points: 8.3 min on 16 virtual CPU cores (Intel(R) Xeon(R) Processor @ 2.30GHz)
Our DFT code, r²SCAN, densities at the nuclei, LaGeF7, 36 atoms, 500 eV, 4×2×2 k-points: 0.18 min on 16 virtual CPU cores (Intel(R) Xeon(R) Processor)
Our DFT code, HSE06, densities at the nuclei, LaGeF7, 36 atoms, 500 eV, 4×2×2 k-points: 3.7 min on 16 virtual CPU cores (Intel(R) Xeon(R) Processor)
Our DFT code, r²SCAN, densities at the nuclei, Ge, 2 atoms, 500 eV, 6×6×6 k-points: 0.02 min on 16 virtual CPU cores (Intel(R) Xeon(R) Processor @ 2.30GHz)
Our DFT code, HSE06, densities at the nuclei, Ge, 2 atoms, 500 eV, 6×6×6 k-points: 0.07 min on 16 virtual CPU cores (Intel(R) Xeon(R) Processor)
```

Further known sources of error: the PAW files or their frozen cores.

## Core-level photoemission of LaYb2Ge3F19, polymorph F2

A core electron's binding energy is the cost of taking it out, and has two parts. The first is the depth of its level in the ground state, which follows the electrostatic potential at the atom. The second is the energy that the other electrons gain as they screen the hole. The second's change between crystals can outweigh the first's, so both are calculated. What the hole adds to the depth is E(hole) − E(ground) + the level in that supercell + the images' correction, or in a metal less the Fermi level in place of that correction. Softer PAW files move the zero of all levels, so a supercell's level differs from that in the crystal's own cell.

The depths come from the crystal's own cell, in r²SCAN at a cutoff of 500 eV, on the structure that r²SCAN+rVV10 relaxed. They are repeated in LAK, a meta-GGA of another design, for an error bar. A level includes exchange and correlation, and feels the potential over its own shell, so its shifts differ from shell to shell, and from those of the electrostatic potential at the core. The holes are made one at a time in supercells, in the same functional at 450 eV with the atoms held, and with softer PAW files for the atoms that only screen. They are made on sites that are picked to differ in depth and in neighbours, and each other site takes the screening of the one that is most like it in both.

Every energy with a hole holds a constant of that atom's PAW file, so the sums below aren't binding energies, and only their differences between crystals or sites have meaning. Each crystal's energies are counted from its own valence top, or from its Fermi level if it has no gap. A spectrometer counts from the Fermi level, whose place in a gap depends on the sample, so a measurement would shift all of one insulator's lines together, and their spacings are the safer test. Spin–orbit partners, multiplets and satellites aren't calculated.

Ordering of polymorph F2: F2-1, P1, 50 atoms, standing for orderings with 100% of the polymorph's weight at 300 K. In these runs Yb's 4f shell is frozen in the core, without spin or empty levels, as Yb³⁺ in F2-1 and Yb³⁺ in YbGeF7.

For reference, YbGeF7, LaGeF7, LaF3 and Ge are relaxed in the same way and put through the same calculation. They made up the lowest mixture of competing phases at 0 K in the learned potential of the structure search. DFT may favour another mixture, so a sample that split could hold other phases, with other spectra.

### LaYb2Ge3F19, polymorph F2, ordering F2-1

Within 0.02 Å its space group is P1, and its cell of 50 atoms has these vectors in Å, which fix x, y and z: a₁ = (7.8532, 0.0150, 0.0220); a₂ = (1.4165, 7.7732, 0.0036); a₃ = (3.5083, -0.3222, 11.0769). Each atom's number in VASP's tables for this cell (a supercell has its own), its site and its fractional coordinates are:

(This output is printed above, under “Field gradients and hyperfine fields at the nuclei of LaYb2Ge3F19, polymorph F2”.)

(This table is printed above, under “Field gradients and hyperfine fields at the nuclei of LaYb2Ge3F19, polymorph F2”.)

The ground state in r²SCAN, on a 3×3×2 mesh, where the highest filled level is at 0.2125 and the lowest empty one at 5.5250 eV. Its core levels, by atom, are:

```
       N       E                     dE             d eps       ncg     rms          rms(c)
DAV:  15    -0.580141300535E+03   -0.29275E-05   -0.12566E-05  3040   0.408E-02
   1 F= -.58014130E+03 E0= -.58014130E+03  d E =-.649987E-16

the core state eigenenergies are
   1-  1s   -668.3019
   2-  1s   -668.0748
   3-  1s   -668.1577
   4-  1s   -667.0162
   5-  1s   -668.0241
   6-  1s   -667.4956
   7-  1s   -668.2042
   8-  1s   -668.4203
   9-  1s   -668.3765
  10-  1s   -668.1209
  11-  1s   -668.6723
  12-  1s   -668.2908
  13-  1s   -668.5409
  14-  1s   -667.6230
  15-  1s   -666.7266
  16-  1s   -667.9649
  17-  1s   -668.3634
  18-  1s   -668.4653
  19-  1s   -668.3902
  20-  1s   -668.0178
  21-  1s   -667.4985
  22-  1s   -668.0214
  23-  1s   -667.2829
  24-  1s   -668.1343
  25-  1s   -668.2903
  26-  1s   -667.9819
  27-  1s   -667.3644
  28-  1s   -668.5419
  29-  1s   -667.4510
  30-  1s   -668.1510
  31-  1s   -667.7794
  32-  1s   -668.3551
  33-  1s   -668.2831
  34-  1s   -667.2732
  35-  1s   -668.1573
  36-  1s   -668.5128
  37-  1s   -668.5603
  38-  1s   -668.3249
  39-  1s -11023.3603  2s  -1388.4947  2p  -1216.7671  3s   -172.5215  3p   -118.8670
       3d    -30.3996
  40-  1s -11022.6344  2s  -1387.9237  2p  -1216.2033  3s   -171.3663  3p   -117.7075
       3d    -29.2708
  41-  1s -11023.5196  2s  -1388.6624  2p  -1216.9330  3s   -172.7264  3p   -119.0735
       3d    -30.6122
  42-  1s -11023.0028  2s  -1388.1478  2p  -1216.4184  3s   -172.2078  3p   -118.5549
       3d    -30.0941
  43-  1s -11023.3777  2s  -1388.5233  2p  -1216.7935  3s   -172.5963  3p   -118.9439
       3d    -30.4845
  44-  1s -11022.9052  2s  -1388.1887  2p  -1216.4698  3s   -171.5971  3p   -117.9371
       3d    -29.4969
  45-  1s -38872.5362  2s  -6211.1834  2p  -5572.9133  3s  -1334.3447  3p  -1129.3699
       3d   -835.3340  4s   -268.2883  4p   -200.9965  4d   -103.1381
  46-  1s -38872.1470  2s  -6210.7999  2p  -5572.5293  3s  -1333.9630  3p  -1128.9882
       3d   -834.9524  4s   -267.8952  4p   -200.6017  4d   -102.7401
  47-  1s -61400.5256  2s -10439.9698  2p  -9208.9231  3s  -2370.2702  3p  -1997.8766
       3d  -1545.6148  4s   -476.1879  4p   -353.0031  4d   -190.3446  4f    -10.6208
       5s    -55.7432
  48-  1s -61401.3610  2s -10440.7932  2p  -9209.7480  3s  -2371.0704  3p  -1998.6768
       3d  -1546.4180  4s   -476.9508  4p   -353.7623  4d   -191.0986  4f    -11.3439
       5s    -56.4072
  49-  1s -61400.6758  2s -10440.1178  2p  -9209.0713  3s  -2370.4149  3p  -1998.0213
       3d  -1545.7599  4s   -476.3275  4p   -353.1421  4d   -190.4828  4f    -10.7548
       5s    -55.8694
  50-  1s -61400.9633  2s -10440.3966  2p  -9209.3511  3s  -2370.6776  3p  -1998.2840
       3d  -1546.0247  4s   -476.5644  4p   -353.3764  4d   -190.7136  4f    -10.9643
       5s    -56.0386
```

The ground state in LAK, on a 3×3×2 mesh, where the highest filled level is at 0.4046 and the lowest empty one at 5.7109 eV. Its core levels, by atom, are:

```
       N       E                     dE             d eps       ncg     rms          rms(c)
DAV:  31     0.133689395975E+03   -0.98812E-05   -0.12618E-05  2864   0.448E-02
   1 F= 0.13368940E+03 E0= 0.13368940E+03  d E =-.567449E-11

the core state eigenenergies are
   1-  1s   -669.2257
   2-  1s   -668.9684
   3-  1s   -669.0790
   4-  1s   -667.9651
   5-  1s   -668.9386
   6-  1s   -668.4393
   7-  1s   -669.1266
   8-  1s   -669.2877
   9-  1s   -669.3135
  10-  1s   -669.0234
  11-  1s   -669.5992
  12-  1s   -669.2146
  13-  1s   -669.4631
  14-  1s   -668.5828
  15-  1s   -667.6610
  16-  1s   -668.8811
  17-  1s   -669.2923
  18-  1s   -669.3940
  19-  1s   -669.3174
  20-  1s   -668.9441
  21-  1s   -668.4146
  22-  1s   -668.9483
  23-  1s   -668.2076
  24-  1s   -669.0583
  25-  1s   -669.2215
  26-  1s   -668.9071
  27-  1s   -668.3164
  28-  1s   -669.4346
  29-  1s   -668.4011
  30-  1s   -669.0796
  31-  1s   -668.7144
  32-  1s   -669.2843
  33-  1s   -669.1823
  34-  1s   -668.2147
  35-  1s   -669.0878
  36-  1s   -669.4384
  37-  1s   -669.4781
  38-  1s   -669.2585
  39-  1s -11036.5667  2s  -1395.1713  2p  -1224.1954  3s   -175.8283  3p   -121.8294
       3d    -32.4359
  40-  1s -11035.5688  2s  -1394.3260  2p  -1223.3622  3s   -174.4712  3p   -120.4814
       3d    -31.1657
  41-  1s -11036.7213  2s  -1395.3339  2p  -1224.3562  3s   -176.0266  3p   -122.0292
       3d    -32.6414
  42-  1s -11036.2001  2s  -1394.8151  2p  -1223.8374  3s   -175.5050  3p   -121.5077
       3d    -32.1207
  43-  1s -11036.5749  2s  -1395.1904  2p  -1224.2122  3s   -175.8926  3p   -121.8956
       3d    -32.5096
  44-  1s -11035.8258  2s  -1394.5784  2p  -1223.6160  3s   -174.6926  3p   -120.7022
       3d    -31.3847
  45-  1s -38899.0748  2s  -6226.3947  2p  -5589.3554  3s  -1340.3860  3p  -1135.6612
       3d   -842.5973  4s   -271.5389  4p   -204.1308  4d   -105.8264
  46-  1s -38898.6841  2s  -6226.0103  2p  -5588.9705  3s  -1340.0044  3p  -1135.2794
       3d   -842.2156  4s   -271.1494  4p   -203.7401  4d   -105.4339
  47-  1s -61432.0782  2s -10458.9348  2p  -9229.5800  3s  -2378.3722  3p  -2006.4035
       3d  -1555.3997  4s   -480.1312  4p   -356.9112  4d   -194.1281  4f    -13.1746
       5s    -56.4912
  48-  1s -61432.9192  2s -10459.7626  2p  -9230.4096  3s  -2379.1757  3p  -2007.2070
       3d  -1556.2063  4s   -480.8959  4p   -357.6720  4d   -194.8833  4f    -13.8956
       5s    -57.1398
  49-  1s -61432.2210  2s -10459.0752  2p  -9229.7206  3s  -2378.5093  3p  -2006.5406
       3d  -1555.5372  4s   -480.2632  4p   -357.0426  4d   -194.2587  4f    -13.3007
       5s    -56.6079
  50-  1s -61432.5190  2s -10459.3641  2p  -9230.0107  3s  -2378.7820  3p  -2006.8132
       3d  -1555.8119  4s   -480.5098  4p   -357.2866  4d   -194.4989  4f    -13.5178
       5s    -56.7770
```

A level's depth is the highest filled level less its own energy:

| Site | Shell | Depth in r²SCAN (eV) | Depth in LAK (eV) |
| --- | --- | --- | --- |
| F1 | 1s | 668.514 | 669.630 |
| F2 | 1s | 668.287 | 669.373 |
| F3 | 1s | 668.370 | 669.484 |
| F4 | 1s | 667.229 | 668.370 |
| F5 | 1s | 668.237 | 669.343 |
| F6 | 1s | 667.708 | 668.844 |
| F7 | 1s | 668.417 | 669.531 |
| F8 | 1s | 668.633 | 669.692 |
| F9 | 1s | 668.589 | 669.718 |
| F10 | 1s | 668.333 | 669.428 |
| F11 | 1s | 668.885 | 670.004 |
| F12 | 1s | 668.503 | 669.619 |
| F13 | 1s | 668.753 | 669.868 |
| F14 | 1s | 667.836 | 668.987 |
| F15 | 1s | 666.939 | 668.066 |
| F16 | 1s | 668.177 | 669.286 |
| F17 | 1s | 668.576 | 669.697 |
| F18 | 1s | 668.678 | 669.799 |
| F19 | 1s | 668.603 | 669.722 |
| F20 | 1s | 668.230 | 669.349 |
| F21 | 1s | 667.711 | 668.819 |
| F22 | 1s | 668.234 | 669.353 |
| F23 | 1s | 667.495 | 668.612 |
| F24 | 1s | 668.347 | 669.463 |
| F25 | 1s | 668.503 | 669.626 |
| F26 | 1s | 668.194 | 669.312 |
| F27 | 1s | 667.577 | 668.721 |
| F28 | 1s | 668.754 | 669.839 |
| F29 | 1s | 667.663 | 668.806 |
| F30 | 1s | 668.363 | 669.484 |
| F31 | 1s | 667.992 | 669.119 |
| F32 | 1s | 668.568 | 669.689 |
| F33 | 1s | 668.496 | 669.587 |
| F34 | 1s | 667.486 | 668.619 |
| F35 | 1s | 668.370 | 669.492 |
| F36 | 1s | 668.725 | 669.843 |
| F37 | 1s | 668.773 | 669.883 |
| F38 | 1s | 668.537 | 669.663 |
| Ge1 | 3d | 30.612 | 32.840 |
| Ge2 | 3d | 29.483 | 31.570 |
| Ge3 | 3d | 30.825 | 33.046 |
| Ge4 | 3d | 30.307 | 32.525 |
| Ge5 | 3d | 30.697 | 32.914 |
| Ge6 | 3d | 29.709 | 31.789 |
| La1 | 3d | 835.546 | 843.002 |
| La2 | 3d | 835.165 | 842.620 |
| Yb1 | 3d | 1545.827 | 1555.804 |
| Yb2 | 3d | 1546.630 | 1556.611 |
| Yb3 | 3d | 1545.972 | 1555.942 |
| Yb4 | 3d | 1546.237 | 1556.216 |

Its holes are made in a supercell of 100 atoms, in which a hole's images lie at least 10.1 Å away. The electron leaves the cell, whose charge a uniform background cancels.

The charge's images are screened by the electrons' permittivity, which r²SCAN gives, for independent particles and at zero frequency, as:

```
  frequency dependent      REAL DIELECTRIC FUNCTION (independent particle, no local field effects) density-density
     E(ev)        X           Y           Z
  ------------------------------------------------
    0.000000    2.346711    2.368126    2.343453
```

Only the diagonal is shown and used.

With it, Ewald's sum for a point charge in this supercell gives 0.785 eV, which the images have taken off the hole's energy and is added back.

A hole in F5's 1s shell, on a 2×2×2 mesh. The settings with the hole are below, and then the last cycles without it and with it.

```
ENCUT = 450
LREAL = Auto
NBANDS = 363
ISMEAR = 0
SIGMA = 0.03
METAGGA = R2SCAN
ICORELEVEL = 2
CLNT = 1
CLN = 1
CLL = 0
CLZ = 1
NELECT = 696.0

       N       E                     dE             d eps       ncg     rms          rms(c)
DAV:  10    -0.116038565444E+04   -0.17212E-03   -0.28294E-04  4725   0.661E-02    0.639E-02
DAV:  11    -0.116038562717E+04    0.27271E-04   -0.49007E-04  6315   0.640E-02
   1 F= -.11603856E+04 E0= -.11603856E+04  d E =-.943343E-30
the core state eigenenergies are
   1-  1s   -668.9066

       N       E                     dE             d eps       ncg     rms          rms(c)
DAV:  14    -0.133690063016E+04   -0.33999E-04   -0.17709E-03  9285   0.134E-01    0.817E-02
DAV:  15    -0.133690060270E+04    0.27456E-04   -0.90485E-04  7170   0.864E-02
   1 F= -.13369006E+04 E0= -.13369006E+04  d E =-.108518E-27
```

VASP's list of core levels for the supercell without the hole has it at -668.9066 eV. So the hole adds (-1336.901) − (-1160.386) + (-668.907) + 0.785 = -844.637 eV to the level's depth.

A hole in F6's 1s shell, on a 2×2×2 mesh. The settings with the hole are below, and then the last cycles without it and with it.

```
ENCUT = 450
LREAL = Auto
NBANDS = 363
ISMEAR = 0
SIGMA = 0.03
METAGGA = R2SCAN
ICORELEVEL = 2
CLNT = 1
CLN = 1
CLL = 0
CLZ = 1
NELECT = 696.0

       N       E                     dE             d eps       ncg     rms          rms(c)
DAV:  13    -0.116036800238E+04    0.13416E-03   -0.33705E-04  4335   0.469E-02    0.504E-02
DAV:  14    -0.116036801036E+04   -0.79777E-05   -0.60651E-05  4080   0.345E-02
   1 F= -.11603680E+04 E0= -.11603680E+04  d E =-.531201E-31
the core state eigenenergies are
   1-  1s   -668.3528

       N       E                     dE             d eps       ncg     rms          rms(c)
DAV:  16    -0.133762375565E+04    0.39779E-03   -0.24940E-03  6795   0.883E-02    0.178E-01
DAV:  17    -0.133762378752E+04   -0.31869E-04   -0.21589E-04  4830   0.279E-02
   1 F= -.13376238E+04 E0= -.13376238E+04  d E =-.135823E-25
```

VASP's list of core levels for the supercell without the hole has it at -668.3528 eV. So the hole adds (-1337.624) − (-1160.368) + (-668.353) + 0.785 = -844.824 eV to the level's depth.

A hole in F8's 1s shell, on a 2×2×2 mesh. The settings with the hole are below, and then the last cycles without it and with it.

```
ENCUT = 450
LREAL = Auto
NBANDS = 363
ISMEAR = 0
SIGMA = 0.03
METAGGA = R2SCAN
ICORELEVEL = 2
CLNT = 1
CLN = 1
CLL = 0
CLZ = 1
NELECT = 696.0

       N       E                     dE             d eps       ncg     rms          rms(c)
DAV:  15    -0.116037015582E+04    0.20122E-03   -0.98134E-04  6735   0.503E-02    0.300E-02
DAV:  16    -0.116037011694E+04    0.38877E-04   -0.41210E-04  5655   0.341E-02
   1 F= -.11603701E+04 E0= -.11603701E+04  d E =-.221482E-29
the core state eigenenergies are
   1-  1s   -669.2918

       N       E                     dE             d eps       ncg     rms          rms(c)
DAV:  15    -0.133709696282E+04   -0.51289E-04   -0.58280E-03  8265   0.157E-01    0.625E-02
DAV:  16    -0.133709692513E+04    0.37695E-04   -0.29770E-04  5055   0.455E-02
   1 F= -.13370969E+04 E0= -.13370969E+04  d E =-.706725E-20
```

VASP's list of core levels for the supercell without the hole has it at -669.2918 eV. So the hole adds (-1337.097) − (-1160.370) + (-669.292) + 0.785 = -845.234 eV to the level's depth.

A hole in F11's 1s shell, on a 2×2×2 mesh. The settings with the hole are below, and then the last cycles without it and with it.

```
ENCUT = 450
LREAL = Auto
NBANDS = 363
ISMEAR = 0
SIGMA = 0.03
METAGGA = R2SCAN
ICORELEVEL = 2
CLNT = 1
CLN = 1
CLL = 0
CLZ = 1
NELECT = 696.0

       N       E                     dE             d eps       ncg     rms          rms(c)
DAV:  11    -0.116038237744E+04    0.11949E-03   -0.31641E-04  4500   0.589E-02    0.475E-02
DAV:  12    -0.116038237712E+04    0.31694E-06   -0.10689E-04  3720   0.434E-02
   1 F= -.11603824E+04 E0= -.11603824E+04  d E =-.768065E-30
the core state eigenenergies are
   1-  1s   -669.5541

       N       E                     dE             d eps       ncg     rms          rms(c)
DAV:  13    -0.133631075649E+04    0.13523E-03   -0.16088E-03  8160   0.116E-01    0.869E-02
DAV:  14    -0.133631069851E+04    0.57983E-04   -0.89945E-04  7485   0.988E-02
   1 F= -.13363107E+04 E0= -.13363107E+04  d E =-.588141E-23
```

VASP's list of core levels for the supercell without the hole has it at -669.5541 eV. So the hole adds (-1336.311) − (-1160.382) + (-669.554) + 0.785 = -844.698 eV to the level's depth.

A hole in F15's 1s shell, on a 2×2×2 mesh. The settings with the hole are below, and then the last cycles without it and with it.

```
ENCUT = 450
LREAL = Auto
NBANDS = 363
ISMEAR = 0
SIGMA = 0.03
METAGGA = R2SCAN
ICORELEVEL = 2
CLNT = 1
CLN = 1
CLL = 0
CLZ = 1
NELECT = 696.0

       N       E                     dE             d eps       ncg     rms          rms(c)
DAV:   9    -0.116036967156E+04    0.18229E-03   -0.10890E-03  6930   0.810E-02    0.918E-02
DAV:  10    -0.116036967844E+04   -0.68863E-05   -0.24636E-04  4440   0.601E-02
   1 F= -.11603697E+04 E0= -.11603697E+04  d E =-.234837E-31
the core state eigenenergies are
   1-  1s   -667.5856

       N       E                     dE             d eps       ncg     rms          rms(c)
DAV:  12    -0.133833851724E+04   -0.71674E-04   -0.25233E-03  8520   0.123E-01    0.121E-01
DAV:  13    -0.133833842715E+04    0.90084E-04   -0.31284E-04  4860   0.609E-02
   1 F= -.13383384E+04 E0= -.13383384E+04  d E =-.197789E-23
```

VASP's list of core levels for the supercell without the hole has it at -667.5856 eV. So the hole adds (-1338.338) − (-1160.370) + (-667.586) + 0.785 = -844.770 eV to the level's depth.

A hole in F25's 1s shell, on a 2×2×2 mesh. The settings with the hole are below, and then the last cycles without it and with it.

```
ENCUT = 450
LREAL = Auto
NBANDS = 363
ISMEAR = 0
SIGMA = 0.03
METAGGA = R2SCAN
ICORELEVEL = 2
CLNT = 1
CLN = 1
CLL = 0
CLZ = 1
NELECT = 696.0

       N       E                     dE             d eps       ncg     rms          rms(c)
DAV:  11    -0.116037647825E+04   -0.39559E-03   -0.20417E-03  9960   0.100E-01    0.902E-02
DAV:  12    -0.116037650230E+04   -0.24048E-04   -0.19146E-04  4185   0.439E-02
   1 F= -.11603765E+04 E0= -.11603765E+04  d E =-.102560E-30
the core state eigenenergies are
   1-  1s   -669.1727

       N       E                     dE             d eps       ncg     rms          rms(c)
DAV:  12    -0.133649598346E+04    0.49531E-04   -0.30308E-03  7950   0.151E-01    0.116E-01
DAV:  13    -0.133649596720E+04    0.16255E-04   -0.42739E-04  5865   0.596E-02
   1 F= -.13364960E+04 E0= -.13364960E+04  d E =-.971903E-11
```

VASP's list of core levels for the supercell without the hole has it at -669.1727 eV. So the hole adds (-1336.496) − (-1160.377) + (-669.173) + 0.785 = -844.507 eV to the level's depth.

A hole in F27's 1s shell, on a 2×2×2 mesh. The settings with the hole are below, and then the last cycles without it and with it.

```
ENCUT = 450
LREAL = Auto
NBANDS = 363
ISMEAR = 0
SIGMA = 0.03
METAGGA = R2SCAN
ICORELEVEL = 2
CLNT = 1
CLN = 1
CLL = 0
CLZ = 1
NELECT = 696.0

       N       E                     dE             d eps       ncg     rms          rms(c)
DAV:  21    -0.116036943827E+04   -0.15669E-03   -0.30733E-04  4650   0.364E-02    0.840E-02
DAV:  22    -0.116036936036E+04    0.77909E-04   -0.68331E-05  4080   0.242E-02
   1 F= -.11603694E+04 E0= -.11603694E+04  d E =-.105871E-29
the core state eigenenergies are
   1-  1s   -668.2286

       N       E                     dE             d eps       ncg     rms          rms(c)
DAV:  17    -0.133754066805E+04    0.16383E-03   -0.15412E-03  8400   0.124E-01    0.409E-02
DAV:  18    -0.133754066196E+04    0.60874E-05   -0.23023E-04  4365   0.491E-02
   1 F= -.13375407E+04 E0= -.13375407E+04  d E =-.167961E-33
```

VASP's list of core levels for the supercell without the hole has it at -668.2286 eV. So the hole adds (-1337.541) − (-1160.369) + (-668.229) + 0.785 = -844.615 eV to the level's depth.

A hole in F35's 1s shell, on a 2×2×2 mesh. The settings with the hole are below, and then the last cycles without it and with it.

```
ENCUT = 450
LREAL = Auto
NBANDS = 363
ISMEAR = 0
SIGMA = 0.03
METAGGA = R2SCAN
ICORELEVEL = 2
CLNT = 1
CLN = 1
CLL = 0
CLZ = 1
NELECT = 696.0

       N       E                     dE             d eps       ncg     rms          rms(c)
DAV:  11    -0.116038339204E+04    0.15929E-03   -0.54561E-04  5580   0.586E-02    0.519E-02
DAV:  12    -0.116038338001E+04    0.12035E-04   -0.85529E-05  3990   0.362E-02
   1 F= -.11603834E+04 E0= -.11603834E+04  d E =-.153154E-29
the core state eigenenergies are
   1-  1s   -669.0292

       N       E                     dE             d eps       ncg     rms          rms(c)
DAV:  13    -0.133670051443E+04    0.24952E-03   -0.33753E-03  8310   0.168E-01    0.101E-01
DAV:  14    -0.133670043055E+04    0.83880E-04   -0.91703E-04  7215   0.101E-01
   1 F= -.13367004E+04 E0= -.13367004E+04  d E =-.341743E-12
```

VASP's list of core levels for the supercell without the hole has it at -669.0292 eV. So the hole adds (-1336.700) − (-1160.383) + (-669.029) + 0.785 = -844.562 eV to the level's depth.

A hole in Ge1's 3d shell, on a 2×2×2 mesh. The settings with the hole are below, and then the last cycles without it and with it.

```
ENCUT = 450
LREAL = Auto
NBANDS = 363
ISMEAR = 0
SIGMA = 0.03
METAGGA = R2SCAN
ICORELEVEL = 2
CLNT = 2
CLN = 3
CLL = 2
CLZ = 1
NELECT = 696.0

       N       E                     dE             d eps       ncg     rms          rms(c)
DAV:   9    -0.116041496386E+04   -0.12277E-02   -0.37735E-03  9784   0.164E-01    0.116E-01
DAV:  10    -0.116041486872E+04    0.95137E-04   -0.32310E-04  3808   0.632E-02
   1 F= -.11604149E+04 E0= -.11604149E+04  d E =-.947579E-25
the core state eigenenergies are
  77-  1s -11023.9822  2s  -1389.1201  2p  -1217.3920  3s   -173.1549  3p   -119.5008
       3d    -31.0353

       N       E                     dE             d eps       ncg     rms          rms(c)
DAV:  12    -0.117194028407E+04   -0.35099E-03   -0.61832E-03  9000   0.184E-01    0.286E-01
DAV:  13    -0.117194029715E+04   -0.13085E-04   -0.42093E-04  5072   0.593E-02
   1 F= -.11719403E+04 E0= -.11719403E+04  d E =-.244359E-31
```

VASP's list of core levels for the supercell without the hole has it at -31.0353 eV. So the hole adds (-1171.940) − (-1160.415) + (-31.035) + 0.785 = -41.776 eV to the level's depth.

A hole in Ge2's 3d shell, on a 2×2×2 mesh. The settings with the hole are below, and then the last cycles without it and with it.

```
ENCUT = 450
LREAL = Auto
NBANDS = 363
ISMEAR = 0
SIGMA = 0.03
METAGGA = R2SCAN
ICORELEVEL = 2
CLNT = 2
CLN = 3
CLL = 2
CLZ = 1
NELECT = 696.0

       N       E                     dE             d eps       ncg     rms          rms(c)
DAV:   9    -0.116040106464E+04   -0.11041E-02   -0.33621E-03  9240   0.151E-01    0.107E-01
DAV:  10    -0.116040097545E+04    0.89194E-04   -0.24811E-04  3648   0.614E-02
   1 F= -.11604010E+04 E0= -.11604010E+04  d E =-.914488E-21
the core state eigenenergies are
  77-  1s -11023.2325  2s  -1388.5224  2p  -1216.8019  3s   -171.9669  3p   -118.3082
       3d    -29.8720

       N       E                     dE             d eps       ncg     rms          rms(c)
DAV:  12    -0.117232534165E+04   -0.45028E-04   -0.14752E-03  8976   0.108E-01    0.194E-01
DAV:  13    -0.117232527221E+04    0.69448E-04   -0.94662E-05  3584   0.507E-02
   1 F= -.11723253E+04 E0= -.11723253E+04  d E =-.747803E-18
```

VASP's list of core levels for the supercell without the hole has it at -29.8720 eV. So the hole adds (-1172.325) − (-1160.401) + (-29.872) + 0.785 = -41.012 eV to the level's depth.

A hole in Ge3's 3d shell, on a 2×2×2 mesh. The settings with the hole are below, and then the last cycles without it and with it.

```
ENCUT = 450
LREAL = Auto
NBANDS = 363
ISMEAR = 0
SIGMA = 0.03
METAGGA = R2SCAN
ICORELEVEL = 2
CLNT = 2
CLN = 3
CLL = 2
CLZ = 1
NELECT = 696.0

       N       E                     dE             d eps       ncg     rms          rms(c)
DAV:   9    -0.116041599529E+04   -0.11864E-02   -0.36865E-03  9728   0.162E-01    0.108E-01
DAV:  10    -0.116041590947E+04    0.85824E-04   -0.29255E-04  3800   0.603E-02
   1 F= -.11604159E+04 E0= -.11604159E+04  d E =-.703574E-23
the core state eigenenergies are
  77-  1s -11024.1449  2s  -1389.2914  2p  -1217.5615  3s   -173.3638  3p   -119.7113
       3d    -31.2521

       N       E                     dE             d eps       ncg     rms          rms(c)
DAV:  14    -0.117173154803E+04    0.48598E-03   -0.28649E-03  7544   0.161E-01    0.878E-02
DAV:  15    -0.117173152756E+04    0.20472E-04   -0.69563E-04  5584   0.879E-02
   1 F= -.11717315E+04 E0= -.11717315E+04  d E =-.445694E-22
```

VASP's list of core levels for the supercell without the hole has it at -31.2521 eV. So the hole adds (-1171.732) − (-1160.416) + (-31.252) + 0.785 = -41.783 eV to the level's depth.

A hole in Ge4's 3d shell, on a 2×2×2 mesh. The settings with the hole are below, and then the last cycles without it and with it.

```
ENCUT = 450
LREAL = Auto
NBANDS = 363
ISMEAR = 0
SIGMA = 0.03
METAGGA = R2SCAN
ICORELEVEL = 2
CLNT = 2
CLN = 3
CLL = 2
CLZ = 1
NELECT = 696.0

       N       E                     dE             d eps       ncg     rms          rms(c)
DAV:   9    -0.116041564066E+04   -0.12139E-02   -0.34968E-03  9640   0.160E-01    0.112E-01
DAV:  10    -0.116041555266E+04    0.88001E-04   -0.30400E-04  3760   0.650E-02
   1 F= -.11604156E+04 E0= -.11604156E+04  d E =-.893974E-21
the core state eigenenergies are
  77-  1s -11023.6285  2s  -1388.7771  2p  -1217.0472  3s   -172.8452  3p   -119.1927
       3d    -30.7339

       N       E                     dE             d eps       ncg     rms          rms(c)
DAV:  16    -0.117229598257E+04    0.14072E-03   -0.17069E-03  6856   0.117E-01    0.471E-02
DAV:  17    -0.117229595541E+04    0.27155E-04   -0.19019E-04  3976   0.633E-02
   1 F= -.11722960E+04 E0= -.11722960E+04  d E =-.231708E-18
```

VASP's list of core levels for the supercell without the hole has it at -30.7339 eV. So the hole adds (-1172.296) − (-1160.416) + (-30.734) + 0.785 = -41.830 eV to the level's depth.

The hole in La1 gave nothing, since the electrons didn't settle.

The hole in La2 gave nothing, since the electrons didn't settle.

A hole in Yb1's 3d shell, on a 2×2×2 mesh. The settings with the hole are below, and then the last cycles without it and with it.

```
ENCUT = 450
LREAL = Auto
NBANDS = 363
ISMEAR = 0
SIGMA = 0.03
METAGGA = R2SCAN
ICORELEVEL = 2
CLNT = 4
CLN = 3
CLL = 2
CLZ = 1
NELECT = 696.0

       N       E                     dE             d eps       ncg     rms          rms(c)
DAV:   9    -0.116039488322E+04   -0.11135E-02   -0.34950E-03  9568   0.152E-01    0.110E-01
DAV:  10    -0.116039478785E+04    0.95379E-04   -0.28347E-04  3704   0.614E-02
   1 F= -.11603948E+04 E0= -.11603948E+04  d E =-.109397E-22
the core state eigenenergies are
  93-  1s -61401.1294  2s -10440.5730  2p  -9209.5262  3s  -2370.8725  3p  -1998.4789
       3d  -1546.2172  4s   -476.7890  4p   -353.6041  4d   -190.9454  4f    -11.2210
       5s    -56.3413

       N       E                     dE             d eps       ncg     rms          rms(c)
DAV:  15    -0.114404222915E+04    0.76335E-04   -0.10219E-03  5360   0.934E-02    0.387E-02
DAV:  16    -0.114404217562E+04    0.53530E-04   -0.83726E-04  4984   0.921E-02
   1 F= -.11440422E+04 E0= -.11440422E+04  d E =-.438277E-35
```

VASP's list of core levels for the supercell without the hole has it at -1546.2172 eV. So the hole adds (-1144.042) − (-1160.395) + (-1546.217) + 0.785 = -1529.080 eV to the level's depth.

A hole in Yb2's 3d shell, on a 2×2×2 mesh. The settings with the hole are below, and then the last cycles without it and with it.

```
ENCUT = 450
LREAL = Auto
NBANDS = 363
ISMEAR = 0
SIGMA = 0.03
METAGGA = R2SCAN
ICORELEVEL = 2
CLNT = 4
CLN = 3
CLL = 2
CLZ = 1
NELECT = 696.0

       N       E                     dE             d eps       ncg     rms          rms(c)
DAV:   9    -0.116039488322E+04   -0.11135E-02   -0.34950E-03  9568   0.152E-01    0.110E-01
DAV:  10    -0.116039478785E+04    0.95379E-04   -0.28347E-04  3704   0.614E-02
   1 F= -.11603948E+04 E0= -.11603948E+04  d E =-.109397E-22
the core state eigenenergies are
  93-  1s -61401.9563  2s -10441.3879  2p  -9210.3428  3s  -2371.6642  3p  -1999.2706
       3d  -1547.0120  4s   -477.5432  4p   -354.3546  4d   -191.6908  4f    -11.9353
       5s    -56.9962

       N       E                     dE             d eps       ncg     rms          rms(c)
DAV:  14    -0.114321656161E+04    0.59704E-04   -0.12924E-03  8256   0.111E-01    0.109E-01
DAV:  15    -0.114321653580E+04    0.25806E-04   -0.29101E-04  4220   0.642E-02
   1 F= -.11432165E+04 E0= -.11432165E+04  d E =-.124195E-16
```

VASP's list of core levels for the supercell without the hole has it at -1547.0120 eV. So the hole adds (-1143.217) − (-1160.395) + (-1547.012) + 0.785 = -1529.049 eV to the level's depth.

A hole in Yb4's 3d shell, on a 2×2×2 mesh. The settings with the hole are below, and then the last cycles without it and with it.

```
ENCUT = 450
LREAL = Auto
NBANDS = 363
ISMEAR = 0
SIGMA = 0.03
METAGGA = R2SCAN
ICORELEVEL = 2
CLNT = 4
CLN = 3
CLL = 2
CLZ = 1
NELECT = 696.0

       N       E                     dE             d eps       ncg     rms          rms(c)
DAV:   9    -0.116039488322E+04   -0.11135E-02   -0.34950E-03  9568   0.152E-01    0.110E-01
DAV:  10    -0.116039478785E+04    0.95379E-04   -0.28347E-04  3704   0.614E-02
   1 F= -.11603948E+04 E0= -.11603948E+04  d E =-.109397E-22
the core state eigenenergies are
  93-  1s -61401.5632  2s -10440.9959  2p  -9209.9505  3s  -2371.2761  3p  -1998.8825
       3d  -1546.6233  4s   -477.1615  4p   -353.9735  4d   -191.3104  4f    -11.5605
       5s    -56.6325

       N       E                     dE             d eps       ncg     rms          rms(c)
DAV:  12    -0.114361426121E+04   -0.82028E-04   -0.59201E-03  8616   0.216E-01    0.128E-01
DAV:  13    -0.114361423038E+04    0.30837E-04   -0.65536E-04  5224   0.804E-02
   1 F= -.11436142E+04 E0= -.11436142E+04  d E =-.176861E-25
```

VASP's list of core levels for the supercell without the hole has it at -1546.6233 eV. So the hole adds (-1143.614) − (-1160.395) + (-1546.623) + 0.785 = -1529.058 eV to the level's depth.

| Site | Depth (eV) | Hole taken from | What it adds (eV) | Sum (eV) |
| --- | --- | --- | --- | --- |
| F1 | 668.514 | F25 | -844.507 | -175.993 |
| F2 | 668.287 | F5 | -844.637 | -176.350 |
| F3 | 668.370 | F25 | -844.507 | -176.137 |
| F4 | 667.229 | F15 | -844.770 | -177.541 |
| F5 | 668.237 | F5 | -844.637 | -176.400 |
| F6 | 667.708 | F6 | -844.824 | -177.116 |
| F7 | 668.417 | F35 | -844.562 | -176.145 |
| F8 | 668.633 | F8 | -845.234 | -176.601 |
| F9 | 668.589 | F25 | -844.507 | -175.918 |
| F10 | 668.333 | F25 | -844.507 | -176.174 |
| F11 | 668.885 | F11 | -844.698 | -175.813 |
| F12 | 668.503 | F25 | -844.507 | -176.004 |
| F13 | 668.753 | F11 | -844.698 | -175.944 |
| F14 | 667.836 | F27 | -844.615 | -176.780 |
| F15 | 666.939 | F15 | -844.770 | -177.831 |
| F16 | 668.177 | F25 | -844.507 | -176.330 |
| F17 | 668.576 | F25 | -844.507 | -175.932 |
| F18 | 668.678 | F25 | -844.507 | -175.830 |
| F19 | 668.603 | F35 | -844.562 | -175.959 |
| F20 | 668.230 | F5 | -844.637 | -176.407 |
| F21 | 667.711 | F6 | -844.824 | -177.113 |
| F22 | 668.234 | F5 | -844.637 | -176.403 |
| F23 | 667.495 | F6 | -844.824 | -177.328 |
| F24 | 668.347 | F25 | -844.507 | -176.161 |
| F25 | 668.503 | F25 | -844.507 | -176.005 |
| F26 | 668.194 | F25 | -844.507 | -176.313 |
| F27 | 667.577 | F27 | -844.615 | -177.038 |
| F28 | 668.754 | F11 | -844.698 | -175.943 |
| F29 | 667.663 | F27 | -844.615 | -176.952 |
| F30 | 668.363 | F35 | -844.562 | -176.198 |
| F31 | 667.992 | F5 | -844.637 | -176.645 |
| F32 | 668.568 | F25 | -844.507 | -175.940 |
| F33 | 668.496 | F25 | -844.507 | -176.012 |
| F34 | 667.486 | F27 | -844.615 | -177.129 |
| F35 | 668.370 | F35 | -844.562 | -176.192 |
| F36 | 668.725 | F25 | -844.507 | -175.782 |
| F37 | 668.773 | F11 | -844.698 | -175.925 |
| F38 | 668.537 | F25 | -844.507 | -175.970 |
| Ge1 | 30.612 | Ge1 | -41.776 | -11.164 |
| Ge2 | 29.483 | Ge2 | -41.012 | -11.528 |
| Ge3 | 30.825 | Ge3 | -41.783 | -10.958 |
| Ge4 | 30.307 | Ge4 | -41.830 | -11.523 |
| Ge5 | 30.697 | Ge1 | -41.776 | -11.079 |
| Ge6 | 29.709 | Ge2 | -41.012 | -11.302 |
| Yb1 | 1545.827 | Yb1 | -1529.080 | 16.747 |
| Yb2 | 1546.630 | Yb2 | -1529.049 | 17.581 |
| Yb3 | 1545.972 | Yb1 | -1529.080 | 16.893 |
| Yb4 | 1546.237 | Yb4 | -1529.058 | 17.179 |

### YbGeF7, a competing phase

Within 0.02 Å its space group is P21, and its cell of 18 atoms has these vectors in Å, which fix x, y and z: a₁ = (0.0000, -5.3009, 0.0000); a₂ = (-5.7019, 0.0000, -0.0204); a₃ = (1.5676, 0.0000, -7.6062). Each atom's number in VASP's tables for this cell (a supercell has its own), its site and its fractional coordinates are:

(This output is printed above, under “Field gradients and hyperfine fields at the nuclei of LaYb2Ge3F19, polymorph F2”.)

(This table is printed above, under “Field gradients and hyperfine fields at the nuclei of LaYb2Ge3F19, polymorph F2”.)

The ground state in r²SCAN, on a 5×4×3 mesh, where the highest filled level is at -2.1587 and the lowest empty one at 4.6659 eV. Its core levels, by atom, are:

```
       N       E                     dE             d eps       ncg     rms          rms(c)
DAV:  13    -0.207043456645E+03   -0.71884E-06   -0.21507E-07  2100   0.476E-03
   1 F= -.20704346E+03 E0= -.20704346E+03  d E =-.178935E-27

the core state eigenenergies are
   1-  1s   -667.8555
   2-  1s   -667.8555
   3-  1s   -668.9637
   4-  1s   -668.9637
   5-  1s   -668.7700
   6-  1s   -668.7700
   7-  1s   -669.0178
   8-  1s   -669.0178
   9-  1s   -668.9860
  10-  1s   -668.9860
  11-  1s   -669.0215
  12-  1s   -669.0215
  13-  1s   -668.8842
  14-  1s   -668.8842
  15-  1s -11024.0934  2s  -1389.2260  2p  -1217.4982  3s   -173.2627  3p   -119.6085
       3d    -31.1412
  16-  1s -11024.0934  2s  -1389.2260  2p  -1217.4982  3s   -173.2627  3p   -119.6085
       3d    -31.1412
  17-  1s -61401.7321  2s -10441.1670  2p  -9210.1215  3s  -2371.4487  3p  -1999.0551
       3d  -1546.7958  4s   -477.3362  4p   -354.1484  4d   -191.4858  4f    -11.7374
       5s    -56.8119
  18-  1s -61401.7321  2s -10441.1670  2p  -9210.1215  3s  -2371.4487  3p  -1999.0551
       3d  -1546.7958  4s   -477.3362  4p   -354.1484  4d   -191.4858  4f    -11.7374
       5s    -56.8119
```

The ground state in LAK, on a 5×4×3 mesh, where the highest filled level is at -2.1347 and the lowest empty one at 4.7832 eV. Its core levels, by atom, are:

```
       N       E                     dE             d eps       ncg     rms          rms(c)
DAV:  17     0.500773522215E+02    0.10981E-05   -0.26288E-08  2100   0.167E-03
   1 F= 0.50077352E+02 E0= 0.50077352E+02  d E =-.191256E-24

the core state eigenenergies are
   1-  1s   -668.7778
   2-  1s   -668.7778
   3-  1s   -669.8789
   4-  1s   -669.8789
   5-  1s   -669.6835
   6-  1s   -669.6835
   7-  1s   -669.9388
   8-  1s   -669.9388
   9-  1s   -669.9039
  10-  1s   -669.9039
  11-  1s   -669.9384
  12-  1s   -669.9384
  13-  1s   -669.8022
  14-  1s   -669.8022
  15-  1s -11037.3145  2s  -1395.9164  2p  -1224.9404  3s   -176.5805  3p   -122.5817
       3d    -33.1875
  16-  1s -11037.3145  2s  -1395.9164  2p  -1224.9404  3s   -176.5805  3p   -122.5817
       3d    -33.1875
  17-  1s -61433.3026  2s -10460.1485  2p  -9230.7952  3s  -2379.5656  3p  -2007.5969
       3d  -1556.5957  4s   -481.2922  4p   -358.0689  4d   -195.2811  4f    -14.2997
       5s    -57.5562
  18-  1s -61433.3026  2s -10460.1485  2p  -9230.7952  3s  -2379.5656  3p  -2007.5969
       3d  -1556.5957  4s   -481.2922  4p   -358.0689  4d   -195.2811  4f    -14.2997
       5s    -57.5562
```

A level's depth is the highest filled level less its own energy:

| Site | Shell | Depth in r²SCAN (eV) | Depth in LAK (eV) |
| --- | --- | --- | --- |
| F1 | 1s | 665.697 | 666.643 |
| F2 | 1s | 666.805 | 667.744 |
| F3 | 1s | 666.611 | 667.549 |
| F4 | 1s | 666.859 | 667.804 |
| F5 | 1s | 666.827 | 667.769 |
| F6 | 1s | 666.863 | 667.804 |
| F7 | 1s | 666.726 | 667.668 |
| Ge1 | 3d | 28.983 | 31.053 |
| Yb1 | 3d | 1544.637 | 1554.461 |

Its holes are made in a supercell of 72 atoms, in which a hole's images lie at least 10.2 Å away. The electron leaves the cell, whose charge a uniform background cancels.

The charge's images are screened by the electrons' permittivity, which r²SCAN gives, for independent particles and at zero frequency, as:

```
  frequency dependent      REAL DIELECTRIC FUNCTION (independent particle, no local field effects) density-density
     E(ev)        X           Y           Z
  ------------------------------------------------
    0.000000    2.164328    2.165317    2.194689
```

Only the diagonal is shown and used.

With it, Ewald's sum for a point charge in this supercell gives 0.976 eV, which the images have taken off the hole's energy and is added back.

A hole in F1's 1s shell, on a 3×3×2 mesh. The settings with the hole are below, and then the last cycles without it and with it.

```
ENCUT = 450
LREAL = Auto
NBANDS = 259
ISMEAR = 0
SIGMA = 0.03
METAGGA = R2SCAN
ICORELEVEL = 2
CLNT = 1
CLN = 1
CLL = 0
CLZ = 1
NELECT = 496.0

       N       E                     dE             d eps       ncg     rms          rms(c)
DAV:   6    -0.827451575725E+03    0.26300E-02   -0.97914E-03  5589   0.220E-01    0.208E-01
DAV:   7    -0.827451552957E+03    0.22769E-04   -0.69702E-04  5157   0.930E-02
   1 F= -.82745155E+03 E0= -.82745155E+03  d E =-.118494E-27
the core state eigenenergies are
   1-  1s   -668.6872

       N       E                     dE             d eps       ncg     rms          rms(c)
DAV:  12    -0.100424540415E+04    0.42922E-03   -0.23898E-03  5841   0.157E-01    0.102E-01
DAV:  13    -0.100424535091E+04    0.53241E-04   -0.26649E-04  4140   0.505E-02
   1 F= -.10042454E+04 E0= -.10042454E+04  d E =-.105843E-11
```

VASP's list of core levels for the supercell without the hole has it at -668.6872 eV. So the hole adds (-1004.245) − (-827.452) + (-668.687) + 0.976 = -844.505 eV to the level's depth.

A hole in F6's 1s shell, on a 3×3×2 mesh. The settings with the hole are below, and then the last cycles without it and with it.

```
ENCUT = 450
LREAL = Auto
NBANDS = 259
ISMEAR = 0
SIGMA = 0.03
METAGGA = R2SCAN
ICORELEVEL = 2
CLNT = 1
CLN = 1
CLL = 0
CLZ = 1
NELECT = 496.0

       N       E                     dE             d eps       ncg     rms          rms(c)
DAV:   6    -0.827468435325E+03    0.22321E-02   -0.83567E-03  5715   0.222E-01    0.206E-01
DAV:   7    -0.827468380516E+03    0.54809E-04   -0.70001E-04  5121   0.964E-02
   1 F= -.82746838E+03 E0= -.82746838E+03  d E =-.759563E-28
the core state eigenenergies are
   1-  1s   -669.8635

       N       E                     dE             d eps       ncg     rms          rms(c)
DAV:  13    -0.100302812218E+04    0.22997E-04   -0.10873E-03  5283   0.136E-01    0.609E-02
DAV:  14    -0.100302807281E+04    0.49369E-04   -0.17554E-04  3681   0.482E-02
   1 F= -.10030281E+04 E0= -.10030281E+04  d E =-.135697E-19
```

VASP's list of core levels for the supercell without the hole has it at -669.8635 eV. So the hole adds (-1003.028) − (-827.468) + (-669.864) + 0.976 = -844.448 eV to the level's depth.

A hole in Ge1's 3d shell, on a 3×3×2 mesh. The settings with the hole are below, and then the last cycles without it and with it.

```
ENCUT = 450
LREAL = Auto
NBANDS = 259
ISMEAR = 0
SIGMA = 0.03
METAGGA = R2SCAN
ICORELEVEL = 2
CLNT = 2
CLN = 3
CLL = 2
CLZ = 1
NELECT = 496.0

       N       E                     dE             d eps       ncg     rms          rms(c)
DAV:   7    -0.827502934506E+03    0.95629E-04   -0.89961E-04  4864   0.104E-01    0.105E-01
DAV:   8    -0.827502907645E+03    0.26861E-04   -0.43801E-04  4600   0.509E-02
   1 F= -.82750291E+03 E0= -.82750291E+03  d E =-.115121E-26
the core state eigenenergies are
  57-  1s -11024.6926  2s  -1389.8278  2p  -1218.0996  3s   -173.8695  3p   -120.2155
       3d    -31.7496

       N       E                     dE             d eps       ncg     rms          rms(c)
DAV:  12    -0.838410241032E+03    0.18333E-04   -0.30956E-03  5888   0.210E-01    0.697E-02
DAV:  13    -0.838410211468E+03    0.29564E-04   -0.57903E-04  5168   0.702E-02
   1 F= -.83841021E+03 E0= -.83841021E+03  d E =-.339367E-15
```

VASP's list of core levels for the supercell without the hole has it at -31.7496 eV. So the hole adds (-838.410) − (-827.503) + (-31.750) + 0.976 = -41.681 eV to the level's depth.

A hole in Yb1's 3d shell, on a 3×3×2 mesh. The settings with the hole are below, and then the last cycles without it and with it.

```
ENCUT = 450
LREAL = Auto
NBANDS = 259
ISMEAR = 0
SIGMA = 0.03
METAGGA = R2SCAN
ICORELEVEL = 2
CLNT = 3
CLN = 3
CLL = 2
CLZ = 1
NELECT = 496.0

       N       E                     dE             d eps       ncg     rms          rms(c)
DAV:   7    -0.827482211478E+03    0.60623E-04   -0.80960E-04  4832   0.985E-02    0.103E-01
DAV:   8    -0.827482169074E+03    0.42404E-04   -0.49419E-04  4760   0.523E-02
   1 F= -.82748217E+03 E0= -.82748217E+03  d E =-.279484E-27
the core state eigenenergies are
  65-  1s -61402.2804  2s -10441.7154  2p  -9210.6699  3s  -2371.9971  3p  -1999.6035
       3d  -1547.3442  4s   -477.8847  4p   -354.6969  4d   -192.0343  4f    -12.2860
       5s    -57.3604

       N       E                     dE             d eps       ncg     rms          rms(c)
DAV:  16    -0.810018249573E+03    0.19830E-04   -0.72592E-04  5440   0.983E-02    0.183E-01
DAV:  17    -0.810018211554E+03    0.38019E-04   -0.10117E-04  3120   0.480E-02
   1 F= -.81001821E+03 E0= -.81001821E+03  d E =-.511488E-15
```

VASP's list of core levels for the supercell without the hole has it at -1547.3442 eV. So the hole adds (-810.018) − (-827.482) + (-1547.344) + 0.976 = -1528.905 eV to the level's depth.

| Site | Depth (eV) | Hole taken from | What it adds (eV) | Sum (eV) |
| --- | --- | --- | --- | --- |
| F1 | 665.697 | F1 | -844.505 | -178.809 |
| F2 | 666.805 | F6 | -844.448 | -177.643 |
| F3 | 666.611 | F6 | -844.448 | -177.836 |
| F4 | 666.859 | F6 | -844.448 | -177.589 |
| F5 | 666.827 | F6 | -844.448 | -177.620 |
| F6 | 666.863 | F6 | -844.448 | -177.585 |
| F7 | 666.726 | F6 | -844.448 | -177.722 |
| Ge1 | 28.983 | Ge1 | -41.681 | -12.699 |
| Yb1 | 1544.637 | Yb1 | -1528.905 | 15.732 |

### LaGeF7, a competing phase

Within 0.02 Å its space group is P21/c, and its cell of 36 atoms has these vectors in Å, which fix x, y and z: a₁ = (0.0000, -5.3309, 0.0000); a₂ = (-9.1069, 0.0000, -0.0115); a₃ = (-3.1638, 0.0000, -10.6328). Each atom's number in VASP's tables for this cell (a supercell has its own), its site and its fractional coordinates are:

(This output is printed above, under “Field gradients and hyperfine fields at the nuclei of LaYb2Ge3F19, polymorph F2”.)

(This table is printed above, under “Field gradients and hyperfine fields at the nuclei of LaYb2Ge3F19, polymorph F2”.)

The ground state in r²SCAN, on a 5×3×2 mesh, where the highest filled level is at -0.9612 and the lowest empty one at 6.3352 eV. Its core levels, by atom, are:

```
       N       E                     dE             d eps       ncg     rms          rms(c)
DAV:  25    -0.386047555239E+03   -0.36803E-05   -0.49243E-06  2760   0.337E-02
   1 F= -.38604756E+03 E0= -.38604756E+03  d E =-.158103E-13

the core state eigenenergies are
   1-  1s   -667.4894
   2-  1s   -667.4894
   3-  1s   -667.4894
   4-  1s   -667.4894
   5-  1s   -667.4365
   6-  1s   -667.4365
   7-  1s   -667.4365
   8-  1s   -667.4365
   9-  1s   -667.4437
  10-  1s   -667.4437
  11-  1s   -667.4437
  12-  1s   -667.4437
  13-  1s   -667.4061
  14-  1s   -667.4061
  15-  1s   -667.4061
  16-  1s   -667.4061
  17-  1s   -667.5176
  18-  1s   -667.5176
  19-  1s   -667.5176
  20-  1s   -667.5176
  21-  1s   -667.4492
  22-  1s   -667.4492
  23-  1s   -667.4492
  24-  1s   -667.4492
  25-  1s   -666.5780
  26-  1s   -666.5780
  27-  1s   -666.5780
  28-  1s   -666.5780
  29-  1s -11022.4579  2s  -1387.6034  2p  -1215.8737  3s   -171.6688  3p   -118.0160
       3d    -29.5560
  30-  1s -11022.4579  2s  -1387.6034  2p  -1215.8737  3s   -171.6688  3p   -118.0160
       3d    -29.5560
  31-  1s -11022.4579  2s  -1387.6034  2p  -1215.8737  3s   -171.6688  3p   -118.0160
       3d    -29.5560
  32-  1s -11022.4579  2s  -1387.6034  2p  -1215.8737  3s   -171.6688  3p   -118.0160
       3d    -29.5560
  33-  1s -38871.7450  2s  -6210.3928  2p  -5572.1229  3s  -1333.5499  3p  -1128.5751
       3d   -834.5398  4s   -267.4799  4p   -200.1865  4d   -102.3251
  34-  1s -38871.7450  2s  -6210.3928  2p  -5572.1229  3s  -1333.5499  3p  -1128.5751
       3d   -834.5398  4s   -267.4799  4p   -200.1865  4d   -102.3251
  35-  1s -38871.7450  2s  -6210.3928  2p  -5572.1229  3s  -1333.5499  3p  -1128.5751
       3d   -834.5398  4s   -267.4799  4p   -200.1865  4d   -102.3251
  36-  1s -38871.7450  2s  -6210.3928  2p  -5572.1229  3s  -1333.5499  3p  -1128.5751
       3d   -834.5398  4s   -267.4799  4p   -200.1865  4d   -102.3251
```

The ground state in LAK, on a 5×3×2 mesh, where the highest filled level is at -0.9098 and the lowest empty one at 6.5492 eV. Its core levels, by atom, are:

```
       N       E                     dE             d eps       ncg     rms          rms(c)
DAV:  18     0.269655645272E+02   -0.29175E-05   -0.40107E-06  3120   0.272E-02
   1 F= 0.26965565E+02 E0= 0.26965565E+02  d E =-.601030E-29

the core state eigenenergies are
   1-  1s   -668.4055
   2-  1s   -668.4055
   3-  1s   -668.4055
   4-  1s   -668.4055
   5-  1s   -668.3549
   6-  1s   -668.3549
   7-  1s   -668.3549
   8-  1s   -668.3549
   9-  1s   -668.3604
  10-  1s   -668.3604
  11-  1s   -668.3604
  12-  1s   -668.3604
  13-  1s   -668.3197
  14-  1s   -668.3197
  15-  1s   -668.3197
  16-  1s   -668.3197
  17-  1s   -668.4260
  18-  1s   -668.4260
  19-  1s   -668.4260
  20-  1s   -668.4260
  21-  1s   -668.3622
  22-  1s   -668.3622
  23-  1s   -668.3622
  24-  1s   -668.3622
  25-  1s   -667.4414
  26-  1s   -667.4414
  27-  1s   -667.4414
  28-  1s   -667.4414
  29-  1s -11035.6694  2s  -1394.2837  2p  -1223.3059  3s   -174.9769  3p   -120.9796
       3d    -31.5925
  30-  1s -11035.6694  2s  -1394.2837  2p  -1223.3059  3s   -174.9769  3p   -120.9797
       3d    -31.5925
  31-  1s -11035.6694  2s  -1394.2837  2p  -1223.3059  3s   -174.9769  3p   -120.9797
       3d    -31.5925
  32-  1s -11035.6694  2s  -1394.2837  2p  -1223.3059  3s   -174.9769  3p   -120.9796
       3d    -31.5925
  33-  1s -38898.3306  2s  -6225.6473  2p  -5588.6087  3s  -1339.6287  3p  -1134.9039
       3d   -841.8412  4s   -270.7606  4p   -203.3504  4d   -105.0421
  34-  1s -38898.3306  2s  -6225.6473  2p  -5588.6087  3s  -1339.6287  3p  -1134.9039
       3d   -841.8412  4s   -270.7606  4p   -203.3504  4d   -105.0421
  35-  1s -38898.3306  2s  -6225.6473  2p  -5588.6087  3s  -1339.6287  3p  -1134.9039
       3d   -841.8412  4s   -270.7606  4p   -203.3504  4d   -105.0421
  36-  1s -38898.3306  2s  -6225.6473  2p  -5588.6087  3s  -1339.6287  3p  -1134.9039
       3d   -841.8412  4s   -270.7606  4p   -203.3504  4d   -105.0421
```

A level's depth is the highest filled level less its own energy:

| Site | Shell | Depth in r²SCAN (eV) | Depth in LAK (eV) |
| --- | --- | --- | --- |
| F1 | 1s | 666.528 | 667.496 |
| F2 | 1s | 666.475 | 667.445 |
| F3 | 1s | 666.483 | 667.451 |
| F4 | 1s | 666.445 | 667.410 |
| F5 | 1s | 666.556 | 667.516 |
| F6 | 1s | 666.488 | 667.452 |
| F7 | 1s | 665.617 | 666.532 |
| Ge1 | 3d | 28.595 | 30.683 |
| La1 | 3d | 833.579 | 840.931 |

Its holes are made in a supercell of 72 atoms, in which a hole's images lie at least 10.6 Å away. The electron leaves the cell, whose charge a uniform background cancels.

The charge's images are screened by the electrons' permittivity, which r²SCAN gives, for independent particles and at zero frequency, as:

```
  frequency dependent      REAL DIELECTRIC FUNCTION (independent particle, no local field effects) density-density
     E(ev)        X           Y           Z          XY          YZ          ZX
  --------------------------------------------------------------------------------------------------------------
    0.000000    2.268951    2.216535    2.216445    0.000000    0.000000    0.003125
```

With it, Ewald's sum for a point charge in this supercell gives 0.914 eV, which the images have taken off the hole's energy and is added back.

A hole in F5's 1s shell, on a 2×2×2 mesh. The settings with the hole are below, and then the last cycles without it and with it.

```
ENCUT = 450
LREAL = Auto
NBANDS = 267
ISMEAR = 0
SIGMA = 0.03
METAGGA = R2SCAN
ICORELEVEL = 2
CLNT = 1
CLN = 1
CLL = 0
CLZ = 1
NELECT = 512.0

       N       E                     dE             d eps       ncg     rms          rms(c)
DAV:   9    -0.773226881380E+03   -0.13839E-03   -0.24213E-03  6400   0.128E-01    0.548E-02
DAV:  10    -0.773226892632E+03   -0.11253E-04   -0.24762E-04  2719   0.679E-02
   1 F= -.77322689E+03 E0= -.77322689E+03  d E =-.468334E-28
the core state eigenenergies are
   1-  1s   -668.4906

       N       E                     dE             d eps       ncg     rms          rms(c)
DAV:  14    -0.950201132480E+03    0.68847E-03   -0.87782E-03  6904   0.232E-01    0.585E-02
DAV:  15    -0.950201198544E+03   -0.66065E-04   -0.59590E-04  4736   0.735E-02
   1 F= -.95020120E+03 E0= -.95020120E+03  d E =-.379105E-13
```

VASP's list of core levels for the supercell without the hole has it at -668.4906 eV. So the hole adds (-950.201) − (-773.227) + (-668.491) + 0.914 = -844.551 eV to the level's depth.

A hole in F7's 1s shell, on a 2×2×2 mesh. The settings with the hole are below, and then the last cycles without it and with it.

```
ENCUT = 450
LREAL = Auto
NBANDS = 267
ISMEAR = 0
SIGMA = 0.03
METAGGA = R2SCAN
ICORELEVEL = 2
CLNT = 1
CLN = 1
CLL = 0
CLZ = 1
NELECT = 512.0

       N       E                     dE             d eps       ncg     rms          rms(c)
DAV:   9    -0.773215760619E+03   -0.57701E-04   -0.10036E-03  5600   0.116E-01    0.250E-02
DAV:  10    -0.773215733707E+03    0.26912E-04   -0.83062E-05  2536   0.523E-02
   1 F= -.77321573E+03 E0= -.77321573E+03  d E =-.105764E-27
the core state eigenenergies are
   1-  1s   -667.5101

       N       E                     dE             d eps       ncg     rms          rms(c)
DAV:  15    -0.951513759443E+03    0.28525E-04   -0.13457E-03  6005   0.126E-01    0.492E-02
DAV:  16    -0.951513710271E+03    0.49172E-04   -0.16091E-04  2941   0.719E-02
   1 F= -.95151371E+03 E0= -.95151371E+03  d E =-.627370E-28
```

VASP's list of core levels for the supercell without the hole has it at -667.5101 eV. So the hole adds (-951.514) − (-773.216) + (-667.510) + 0.914 = -844.894 eV to the level's depth.

A hole in Ge1's 3d shell, on a 2×2×2 mesh. The settings with the hole are below, and then the last cycles without it and with it.

```
ENCUT = 450
LREAL = Auto
NBANDS = 267
ISMEAR = 0
SIGMA = 0.03
METAGGA = R2SCAN
ICORELEVEL = 2
CLNT = 2
CLN = 3
CLL = 2
CLZ = 1
NELECT = 512.0

       N       E                     dE             d eps       ncg     rms          rms(c)
DAV:  14    -0.773262389160E+03   -0.14782E-03   -0.88263E-04  4040   0.826E-02    0.458E-02
DAV:  15    -0.773262426905E+03   -0.37745E-04   -0.27266E-04  2592   0.523E-02
   1 F= -.77326243E+03 E0= -.77326243E+03  d E =-.332047E-27
the core state eigenenergies are
  57-  1s -11023.1878  2s  -1388.3368  2p  -1216.6067  3s   -172.4101  3p   -118.7578
       3d    -30.2997

       N       E                     dE             d eps       ncg     rms          rms(c)
DAV:  17    -0.785624013796E+03   -0.94097E-04   -0.10513E-03  4864   0.102E-01    0.331E-02
DAV:  18    -0.785624006094E+03    0.77022E-05   -0.15102E-04  2632   0.565E-02
   1 F= -.78562401E+03 E0= -.78562401E+03  d E =-.746572E-19
```

VASP's list of core levels for the supercell without the hole has it at -30.2997 eV. So the hole adds (-785.624) − (-773.262) + (-30.300) + 0.914 = -41.747 eV to the level's depth.

The hole in La1 gave nothing, since the electrons didn't settle.

| Site | Depth (eV) | Hole taken from | What it adds (eV) | Sum (eV) |
| --- | --- | --- | --- | --- |
| F1 | 666.528 | F5 | -844.551 | -178.023 |
| F2 | 666.475 | F5 | -844.551 | -178.076 |
| F3 | 666.483 | F5 | -844.551 | -178.069 |
| F4 | 666.445 | F5 | -844.551 | -178.106 |
| F5 | 666.556 | F5 | -844.551 | -177.995 |
| F6 | 666.488 | F5 | -844.551 | -178.063 |
| F7 | 665.617 | F7 | -844.894 | -179.277 |
| Ge1 | 28.595 | Ge1 | -41.747 | -13.153 |

### LaF3, a competing phase

Within 0.02 Å its space group is P-3c1, and its cell of 24 atoms has these vectors in Å, which fix x, y and z: a₁ = (7.1498, 0.0000, 0.0000); a₂ = (-3.5749, 6.1919, 0.0000); a₃ = (0.0000, 0.0000, 7.3185). Each atom's number in VASP's tables for this cell (a supercell has its own), its site and its fractional coordinates are:

(This output is printed above, under “Field gradients and hyperfine fields at the nuclei of LaYb2Ge3F19, polymorph F2”.)

(This table is printed above, under “Field gradients and hyperfine fields at the nuclei of LaYb2Ge3F19, polymorph F2”.)

The ground state in r²SCAN, on a 4×4×3 mesh, where the highest filled level is at 3.0801 and the lowest empty one at 10.2208 eV. Its core levels, by atom, are:

```
       N       E                     dE             d eps       ncg     rms          rms(c)
DAV:  15    -0.341377653740E+03    0.40268E-05   -0.78206E-06  1672   0.670E-02
   1 F= -.34137765E+03 E0= -.34137765E+03  d E =-.457322E-27

the core state eigenenergies are
   1-  1s   -663.2870
   2-  1s   -663.2870
   3-  1s   -663.3207
   4-  1s   -663.3207
   5-  1s   -663.3207
   6-  1s   -663.3207
   7-  1s   -662.9768
   8-  1s   -662.9768
   9-  1s   -662.9768
  10-  1s   -662.9768
  11-  1s   -662.9768
  12-  1s   -662.9768
  13-  1s   -662.9768
  14-  1s   -662.9768
  15-  1s   -662.9768
  16-  1s   -662.9768
  17-  1s   -662.9768
  18-  1s   -662.9768
  19-  1s -38867.8830  2s  -6206.5271  2p  -5568.2576  3s  -1329.6810  3p  -1124.7062
       3d   -830.6712  4s   -263.6063  4p   -196.3124  4d    -98.4497
  20-  1s -38867.8830  2s  -6206.5271  2p  -5568.2576  3s  -1329.6810  3p  -1124.7062
       3d   -830.6712  4s   -263.6063  4p   -196.3124  4d    -98.4497
  21-  1s -38867.8830  2s  -6206.5271  2p  -5568.2576  3s  -1329.6810  3p  -1124.7062
       3d   -830.6712  4s   -263.6063  4p   -196.3124  4d    -98.4497
  22-  1s -38867.8830  2s  -6206.5271  2p  -5568.2576  3s  -1329.6810  3p  -1124.7062
       3d   -830.6712  4s   -263.6063  4p   -196.3124  4d    -98.4497
  23-  1s -38867.8830  2s  -6206.5271  2p  -5568.2576  3s  -1329.6810  3p  -1124.7062
       3d   -830.6712  4s   -263.6063  4p   -196.3124  4d    -98.4497
  24-  1s -38867.8830  2s  -6206.5271  2p  -5568.2576  3s  -1329.6810  3p  -1124.7062
       3d   -830.6712  4s   -263.6063  4p   -196.3124  4d    -98.4497
```

The ground state in LAK, on a 4×4×3 mesh, where the highest filled level is at 3.1723 and the lowest empty one at 10.6912 eV. Its core levels, by atom, are:

```
       N       E                     dE             d eps       ncg     rms          rms(c)
DAV:  18     0.801771674535E+02   -0.25392E-05   -0.30420E-06  1656   0.488E-02
   1 F= 0.80177167E+02 E0= 0.80177167E+02  d E =-.117558E-11

the core state eigenenergies are
   1-  1s   -664.1028
   2-  1s   -664.1028
   3-  1s   -664.1227
   4-  1s   -664.1227
   5-  1s   -664.1227
   6-  1s   -664.1227
   7-  1s   -663.7881
   8-  1s   -663.7881
   9-  1s   -663.7881
  10-  1s   -663.7881
  11-  1s   -663.7881
  12-  1s   -663.7881
  13-  1s   -663.7881
  14-  1s   -663.7881
  15-  1s   -663.7881
  16-  1s   -663.7881
  17-  1s   -663.7881
  18-  1s   -663.7881
  19-  1s -38894.4207  2s  -6221.7353  2p  -5584.6969  3s  -1335.7163  3p  -1130.9914
       3d   -837.9288  4s   -266.8479  4p   -199.4375  4d   -101.1287
  20-  1s -38894.4207  2s  -6221.7353  2p  -5584.6969  3s  -1335.7163  3p  -1130.9914
       3d   -837.9288  4s   -266.8479  4p   -199.4375  4d   -101.1287
  21-  1s -38894.4207  2s  -6221.7353  2p  -5584.6969  3s  -1335.7163  3p  -1130.9915
       3d   -837.9288  4s   -266.8480  4p   -199.4375  4d   -101.1287
  22-  1s -38894.4207  2s  -6221.7353  2p  -5584.6969  3s  -1335.7163  3p  -1130.9914
       3d   -837.9288  4s   -266.8479  4p   -199.4375  4d   -101.1287
  23-  1s -38894.4207  2s  -6221.7353  2p  -5584.6969  3s  -1335.7163  3p  -1130.9914
       3d   -837.9288  4s   -266.8479  4p   -199.4375  4d   -101.1287
  24-  1s -38894.4207  2s  -6221.7353  2p  -5584.6969  3s  -1335.7163  3p  -1130.9915
       3d   -837.9288  4s   -266.8480  4p   -199.4375  4d   -101.1287
```

A level's depth is the highest filled level less its own energy:

| Site | Shell | Depth in r²SCAN (eV) | Depth in LAK (eV) |
| --- | --- | --- | --- |
| F1 | 1s | 666.367 | 667.275 |
| F2 | 1s | 666.401 | 667.295 |
| F3 | 1s | 666.057 | 666.960 |
| La1 | 3d | 833.751 | 841.101 |

Its holes are made in a supercell of 72 atoms, in which a hole's images lie at least 10.2 Å away. The electron leaves the cell, whose charge a uniform background cancels.

The charge's images are screened by the electrons' permittivity, which r²SCAN gives, for independent particles and at zero frequency, as:

```
  frequency dependent      REAL DIELECTRIC FUNCTION (independent particle, no local field effects) density-density
     E(ev)        X           Y           Z          XY          YZ          ZX
  --------------------------------------------------------------------------------------------------------------
    0.000000    2.772445    2.772445    2.763485    0.000000    0.000000   -0.000000
```

With it, Ewald's sum for a point charge in this supercell gives 0.751 eV, which the images have taken off the hole's energy and is added back.

A hole in F2's 1s shell, on a 2×2×2 mesh. The settings with the hole are below, and then the last cycles without it and with it.

```
ENCUT = 450
LREAL = Auto
NBANDS = 299
ISMEAR = 0
SIGMA = 0.03
METAGGA = R2SCAN
ICORELEVEL = 2
CLNT = 1
CLN = 1
CLL = 0
CLZ = 1
NELECT = 576.0

       N       E                     dE             d eps       ncg     rms          rms(c)
DAV:  62    -0.102886266970E+04    0.13830E-03   -0.26884E-04  1672   0.666E-02    0.690E-02
DAV:  63    -0.102886262744E+04    0.42264E-04   -0.49361E-05  1344   0.477E-02
   1 F= -.10288626E+04 E0= -.10288626E+04  d E =-.477545E-14
the core state eigenenergies are
   1-  1s   -664.5727

       N       E                     dE             d eps       ncg     rms          rms(c)
DAV:  17    -0.121016158666E+04    0.11702E-03   -0.11986E-03  2768   0.113E-01    0.185E-02
DAV:  18    -0.121016159314E+04   -0.64833E-05   -0.20606E-04  1600   0.576E-02
   1 F= -.12101616E+04 E0= -.12101616E+04  d E =-.593430E-13
```

VASP's list of core levels for the supercell without the hole has it at -664.5727 eV. So the hole adds (-1210.162) − (-1028.863) + (-664.573) + 0.751 = -845.120 eV to the level's depth.

A hole in F3's 1s shell, on a 2×2×2 mesh. The settings with the hole are below, and then the last cycles without it and with it.

```
ENCUT = 450
LREAL = Auto
NBANDS = 299
ISMEAR = 0
SIGMA = 0.03
METAGGA = R2SCAN
ICORELEVEL = 2
CLNT = 1
CLN = 1
CLL = 0
CLZ = 1
NELECT = 576.0

       N       E                     dE             d eps       ncg     rms          rms(c)
DAV:  37    -0.102885412843E+04    0.34770E-03   -0.23373E-03  6016   0.131E-01    0.554E-02
DAV:  38    -0.102885413591E+04   -0.74862E-05   -0.45661E-04  3944   0.703E-02
   1 F= -.10288541E+04 E0= -.10288541E+04  d E =-.850395E-14
the core state eigenenergies are
   1-  1s   -664.2315

       N       E                     dE             d eps       ncg     rms          rms(c)
DAV:  55    -0.121050672510E+04    0.29602E-05   -0.72087E-04  4488   0.730E-02    0.371E-02
DAV:  56    -0.121050673858E+04   -0.13482E-04   -0.14421E-04  3064   0.571E-02
   1 F= -.12105067E+04 E0= -.12105067E+04  d E =-.459121E-32
```

VASP's list of core levels for the supercell without the hole has it at -664.2315 eV. So the hole adds (-1210.507) − (-1028.854) + (-664.231) + 0.751 = -845.133 eV to the level's depth.

The hole in La1 gave nothing, since the electrons didn't settle.

| Site | Depth (eV) | Hole taken from | What it adds (eV) | Sum (eV) |
| --- | --- | --- | --- | --- |
| F1 | 666.367 | F2 | -845.120 | -178.753 |
| F2 | 666.401 | F2 | -845.120 | -178.720 |
| F3 | 666.057 | F3 | -845.133 | -179.076 |

### Ge, a competing phase

Within 0.02 Å its space group is Fd-3m, and its cell of 2 atoms has these vectors in Å, which fix x, y and z: a₁ = (0.0000, 2.8276, 2.8276); a₂ = (2.8276, 0.0000, 2.8276); a₃ = (2.8276, 2.8276, 0.0000). Each atom's number in VASP's tables for this cell (a supercell has its own), its site and its fractional coordinates are:

```
  1 Ge1   0.50000 0.50000 0.50000
  2 Ge1   0.75000 0.75000 0.75000
```

| Site | Atoms in the cell | Neighbours (within 1.2 times either atom's nearest, as they are or scaled by covalent radii, with no atom but hydrogen between; a cation among anions lists only those) |
| --- | --- | --- |
| Ge1 | 2 | 4 Ge at 2.45 Å |

The ground state in r²SCAN, on a 7×7×7 mesh, where the highest filled level is at 3.5613 and the lowest empty one at 4.0616 eV. Its core levels, by atom, are:

```
       N       E                     dE             d eps       ncg     rms          rms(c)
DAV:   6    -0.277140371884E+02    0.58732E-07   -0.12584E-08   848   0.607E-04
   1 F= -.27714037E+02 E0= -.27714037E+02  d E =-.183201E-24

the core state eigenenergies are
   1-  1s -11020.9366  2s  -1386.3563  2p  -1214.6219  3s   -169.8475  3p   -116.1886
       3d    -27.7966
   2-  1s -11020.9366  2s  -1386.3563  2p  -1214.6219  3s   -169.8475  3p   -116.1886
       3d    -27.7966
```

The ground state in LAK, on a 7×7×7 mesh, where the highest filled level is at 3.8183 and the lowest empty one at 4.6572 eV. Its core levels, by atom, are:

```
       N       E                     dE             d eps       ncg     rms          rms(c)
DAV:   7     0.249813997093E+02   -0.20683E-06   -0.49732E-07   880   0.296E-03
   1 F= 0.24981400E+02 E0= 0.24981400E+02  d E =-.290859E-25

the core state eigenenergies are
   1-  1s -11033.5917  2s  -1392.4600  2p  -1221.4874  3s   -172.6537  3p   -118.6593
       3d    -29.3757
   2-  1s -11033.5917  2s  -1392.4600  2p  -1221.4874  3s   -172.6537  3p   -118.6593
       3d    -29.3757
```

A level's depth is the highest filled level less its own energy:

| Site | Shell | Depth in r²SCAN (eV) | Depth in LAK (eV) |
| --- | --- | --- | --- |
| Ge1 | 3d | 31.358 | 33.194 |

Its holes are made in a supercell of 26 atoms, in which a hole's images lie at least 8.9 Å away. The electron leaves the cell, whose charge a uniform background cancels.

The charge's images are screened by the electrons' permittivity, which r²SCAN gives, for independent particles and at zero frequency, as:

```
  frequency dependent      REAL DIELECTRIC FUNCTION (independent particle, no local field effects) density-density
     E(ev)        X           Y           Z          XY          YZ          ZX
  --------------------------------------------------------------------------------------------------------------
    0.000000   27.900586   27.900586   27.900586   -0.000000    0.000000   -0.000000
```

With it, Ewald's sum for a point charge in this supercell gives 0.089 eV, which the images have taken off the hole's energy and is added back.

A hole in Ge1's 3d shell, on a 3×3×3 mesh. The settings with the hole are below, and then the last cycles without it and with it.

```
ENCUT = 450
LREAL = Auto
NBANDS = 60
ISMEAR = 0
SIGMA = 0.03
METAGGA = R2SCAN
ICORELEVEL = 2
CLNT = 1
CLN = 3
CLL = 2
CLZ = 1
NELECT = 104.0

       N       E                     dE             d eps       ncg     rms          rms(c)
DAV:   4    -0.360401137989E+03   -0.23487E-04   -0.11294E-04   856   0.423E-02    0.257E-02
DAV:   5    -0.360401131311E+03    0.66778E-05   -0.15128E-05   528   0.211E-02
   1 F= -.36040113E+03 E0= -.36040113E+03  d E =-.379278E-15
the core state eigenenergies are
   1-  1s -11020.9391  2s  -1386.3590  2p  -1214.6245  3s   -169.8504  3p   -116.1916
       3d    -27.7998

       N       E                     dE             d eps       ncg     rms          rms(c)
DAV:  11    -0.376471145631E+03    0.27418E-04   -0.17884E-04   776   0.528E-02    0.129E-02
DAV:  12    -0.376471152650E+03   -0.70182E-05   -0.11376E-04   808   0.298E-02
   1 F= -.37647115E+03 E0= -.37647115E+03  d E =-.983299E-15
```

VASP's list of core levels for the supercell without the hole has it at -27.7998 eV. So the hole adds (-376.471) − (-360.401) + (-27.800) + 0.089 = -43.781 eV to the level's depth.

| Site | Depth (eV) | Hole taken from | What it adds (eV) | Sum (eV) |
| --- | --- | --- | --- | --- |
| Ge1 | 31.358 | Ge1 | -43.781 | -12.423 |

### Shifts

The mean of F's sums in YbGeF7, weighted by atoms, is -177.829 eV. So F1's line lies at -175.993 − (-177.829) = +1.84 eV from it. The column without the hole is the same difference of the depths alone, and the error bar is how much that changes in LAK.

| Element | Reference | Mean of its sums (eV) |
| --- | --- | --- |
| F | YbGeF7 | -177.829 |
| Ge | YbGeF7 | -12.699 |
| Yb | YbGeF7 | 15.732 |

| Line | Phase | Site | Atoms | Reference | Shift (eV) | That shell's level, without the hole (eV) | Own hole |
| --- | --- | --- | --- | --- | --- | --- | --- |
| F 1s | F2-1 | F1 | 1 | YbGeF7 | +1.84 ± 0.17 | +1.89 | no |
| F 1s | F2-1 | F2 | 1 | YbGeF7 | +1.48 ± 0.14 | +1.66 | no |
| F 1s | F2-1 | F3 | 1 | YbGeF7 | +1.69 ± 0.17 | +1.74 | no |
| F 1s | F2-1 | F4 | 1 | YbGeF7 | +0.29 ± 0.20 | +0.60 | no |
| F 1s | F2-1 | F5 | 1 | YbGeF7 | +1.43 ± 0.16 | +1.61 | yes |
| F 1s | F2-1 | F6 | 1 | YbGeF7 | +0.71 ± 0.19 | +1.08 | yes |
| F 1s | F2-1 | F7 | 1 | YbGeF7 | +1.68 ± 0.17 | +1.79 | no |
| F 1s | F2-1 | F8 | 1 | YbGeF7 | +1.23 ± 0.12 | +2.01 | yes |
| F 1s | F2-1 | F9 | 1 | YbGeF7 | +1.91 ± 0.19 | +1.96 | no |
| F 1s | F2-1 | F10 | 1 | YbGeF7 | +1.66 ± 0.15 | +1.71 | no |
| F 1s | F2-1 | F11 | 1 | YbGeF7 | +2.02 ± 0.18 | +2.26 | yes |
| F 1s | F2-1 | F12 | 1 | YbGeF7 | +1.82 ± 0.17 | +1.88 | no |
| F 1s | F2-1 | F13 | 1 | YbGeF7 | +1.88 ± 0.17 | +2.13 | no |
| F 1s | F2-1 | F14 | 1 | YbGeF7 | +1.05 ± 0.21 | +1.21 | no |
| F 1s | F2-1 | F15 | 1 | YbGeF7 | +0.00 ± 0.18 | +0.31 | yes |
| F 1s | F2-1 | F16 | 1 | YbGeF7 | +1.50 ± 0.17 | +1.55 | no |
| F 1s | F2-1 | F17 | 1 | YbGeF7 | +1.90 ± 0.18 | +1.95 | no |
| F 1s | F2-1 | F18 | 1 | YbGeF7 | +2.00 ± 0.18 | +2.05 | no |
| F 1s | F2-1 | F19 | 1 | YbGeF7 | +1.87 ± 0.18 | +1.98 | no |
| F 1s | F2-1 | F20 | 1 | YbGeF7 | +1.42 ± 0.18 | +1.60 | no |
| F 1s | F2-1 | F21 | 1 | YbGeF7 | +0.72 ± 0.17 | +1.08 | no |
| F 1s | F2-1 | F22 | 1 | YbGeF7 | +1.43 ± 0.18 | +1.61 | no |
| F 1s | F2-1 | F23 | 1 | YbGeF7 | +0.50 ± 0.17 | +0.87 | no |
| F 1s | F2-1 | F24 | 1 | YbGeF7 | +1.67 ± 0.17 | +1.72 | no |
| F 1s | F2-1 | F25 | 1 | YbGeF7 | +1.82 ± 0.18 | +1.88 | yes |
| F 1s | F2-1 | F26 | 1 | YbGeF7 | +1.52 ± 0.18 | +1.57 | no |
| F 1s | F2-1 | F27 | 1 | YbGeF7 | +0.79 ± 0.20 | +0.95 | yes |
| F 1s | F2-1 | F28 | 1 | YbGeF7 | +1.89 ± 0.14 | +2.13 | no |
| F 1s | F2-1 | F29 | 1 | YbGeF7 | +0.88 ± 0.20 | +1.04 | no |
| F 1s | F2-1 | F30 | 1 | YbGeF7 | +1.63 ± 0.18 | +1.74 | no |
| F 1s | F2-1 | F31 | 1 | YbGeF7 | +1.18 ± 0.19 | +1.37 | no |
| F 1s | F2-1 | F32 | 1 | YbGeF7 | +1.89 ± 0.18 | +1.94 | no |
| F 1s | F2-1 | F33 | 1 | YbGeF7 | +1.82 ± 0.15 | +1.87 | no |
| F 1s | F2-1 | F34 | 1 | YbGeF7 | +0.70 ± 0.19 | +0.86 | no |
| F 1s | F2-1 | F35 | 1 | YbGeF7 | +1.64 ± 0.18 | +1.74 | yes |
| F 1s | F2-1 | F36 | 1 | YbGeF7 | +2.05 ± 0.18 | +2.10 | no |
| F 1s | F2-1 | F37 | 1 | YbGeF7 | +1.90 ± 0.17 | +2.15 | no |
| F 1s | F2-1 | F38 | 1 | YbGeF7 | +1.86 ± 0.18 | +1.91 | no |
| F 1s | YbGeF7 | F1 | 2 | YbGeF7 | -0.98 ± <0.01 | -0.93 | yes |
| F 1s | YbGeF7 | F2 | 2 | YbGeF7 | +0.19 ± <0.01 | +0.18 | no |
| F 1s | YbGeF7 | F3 | 2 | YbGeF7 | -0.01 ± <0.01 | -0.02 | no |
| F 1s | YbGeF7 | F4 | 2 | YbGeF7 | +0.24 ± <0.01 | +0.23 | no |
| F 1s | YbGeF7 | F5 | 2 | YbGeF7 | +0.21 ± <0.01 | +0.20 | no |
| F 1s | YbGeF7 | F6 | 2 | YbGeF7 | +0.24 ± <0.01 | +0.24 | yes |
| F 1s | YbGeF7 | F7 | 2 | YbGeF7 | +0.11 ± <0.01 | +0.10 | no |
| F 1s | LaGeF7 | F1 | 4 | YbGeF7 | -0.19 ± 0.03 | -0.10 | no |
| F 1s | LaGeF7 | F2 | 4 | YbGeF7 | -0.25 ± 0.03 | -0.15 | no |
| F 1s | LaGeF7 | F3 | 4 | YbGeF7 | -0.24 ± 0.03 | -0.14 | no |
| F 1s | LaGeF7 | F4 | 4 | YbGeF7 | -0.28 ± 0.02 | -0.18 | no |
| F 1s | LaGeF7 | F5 | 4 | YbGeF7 | -0.17 ± 0.02 | -0.07 | yes |
| F 1s | LaGeF7 | F6 | 4 | YbGeF7 | -0.23 ± 0.02 | -0.14 | no |
| F 1s | LaGeF7 | F7 | 4 | YbGeF7 | -1.45 ± 0.03 | -1.01 | yes |
| F 1s | LaF3 | F1 | 2 | YbGeF7 | -0.92 ± 0.03 | -0.26 | no |
| F 1s | LaF3 | F2 | 4 | YbGeF7 | -0.89 ± 0.05 | -0.23 | yes |
| F 1s | LaF3 | F3 | 12 | YbGeF7 | -1.25 ± 0.04 | -0.57 | yes |
| Ge 3d | F2-1 | Ge1 | 1 | YbGeF7 | +1.53 ± 0.16 | +1.63 | yes |
| Ge 3d | F2-1 | Ge2 | 1 | YbGeF7 | +1.17 ± 0.02 | +0.50 | yes |
| Ge 3d | F2-1 | Ge3 | 1 | YbGeF7 | +1.74 ± 0.15 | +1.84 | yes |
| Ge 3d | F2-1 | Ge4 | 1 | YbGeF7 | +1.18 ± 0.15 | +1.32 | yes |
| Ge 3d | F2-1 | Ge5 | 1 | YbGeF7 | +1.62 ± 0.15 | +1.71 | no |
| Ge 3d | F2-1 | Ge6 | 1 | YbGeF7 | +1.40 ± 0.01 | +0.73 | no |
| Ge 3d | LaGeF7 | Ge1 | 4 | YbGeF7 | -0.45 ± 0.02 | -0.39 | yes |
| Ge 3d | Ge | Ge1 | 2 | YbGeF7 | +0.28 ± 0.23 | +2.38 | yes |
| Yb 3d | F2-1 | Yb1 | 1 | YbGeF7 | +1.02 ± 0.15 | +1.19 | yes |
| Yb 3d | F2-1 | Yb2 | 1 | YbGeF7 | +1.85 ± 0.16 | +1.99 | yes |
| Yb 3d | F2-1 | Yb3 | 1 | YbGeF7 | +1.16 ± 0.15 | +1.34 | no |
| Yb 3d | F2-1 | Yb4 | 1 | YbGeF7 | +1.45 ± 0.16 | +1.60 | yes |

The spacing of two elements' lines needs no valence top, and no correction for images while both holes stay compact, so its change from a competing phase is the surer mark. Its error bar is how much the same change, taken from the depths alone, differs in LAK.

| Lines | Phase | Competing phase | Difference of the mean sums (eV) | The same in the competing phase (eV) | Change (eV) |
| --- | --- | --- | --- | --- | --- |
| Ge 3d − F 1s | F2-1 | YbGeF7 | 165.116 | 165.130 | -0.01 ± 0.07 |
| Ge 3d − F 1s | F2-1 | LaGeF7 | 165.116 | 165.077 | +0.04 ± 0.07 |
| Yb 3d − F 1s | F2-1 | YbGeF7 | 193.475 | 193.561 | -0.09 ± 0.02 |
| Yb 3d − Ge 3d | F2-1 | YbGeF7 | 28.359 | 28.431 | -0.07 ± 0.05 |

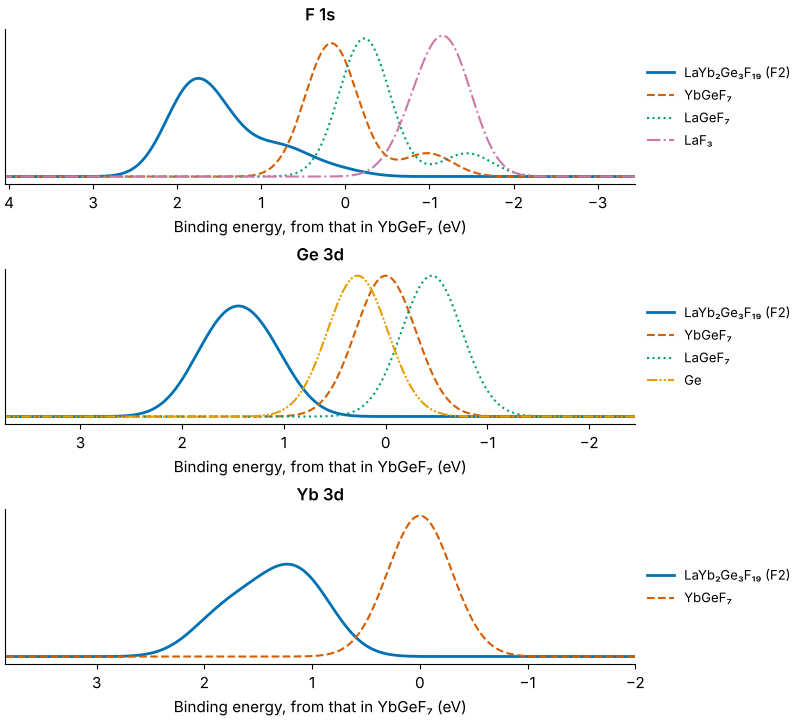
The core-level photoemission lines of LaYb2Ge3F19 (F2) and of its competing phases, with a core hole, in r²SCAN. Each crystal's energies are counted from its own valence top, or Fermi level if it has no gap, so unless both are metals, an offset between two crystals' lines includes the difference between those zeros. Each panel's zero is the mean line of the phase that its axis names. Lines are drawn 0.7 eV wide, without spin–orbit partners or satellites.


Each is the whole time from the start to the converged result. Like runs can differ several times over from one machine to another.

```
```

Further known sources of error: the form of the fit or interpolation; a numerical error that none of the above covers.

## Valence photoemission of LaYb2Ge3F19, polymorph F2

An X-ray ejects a valence electron from close to a nucleus, where its orbital is much as in the free atom. So the spectrum is the density of filled states, with each element's s, p, d and f parts weighted by that atomic shell's cross-section: I(E) = Σ (σ/s) × D(E), with s the share that is explained below. The weights fall at different rates as the photons harden, so two photon energies tell the orbitals apart.

The states are from r²SCAN+U, at a cutoff of 500 eV, on the structure that r²SCAN+rVV10 relaxed, and are repeated in LAK, a meta-GGA of another design, for an error bar. Their energies are Kohn–Sham levels, which put localised bands at too small a binding energy. Spin–orbit splitting, satellites, lifetimes and the angle of emission are left out. Spectra are broadened to 0.6 eV at half height.

A cross-section is for a whole electron, while D(E) counts only the part of each state that lies inside the atoms' spheres. So each cross-section is divided by the share of the free atom's orbital that lies inside the same sphere. That is rough where the share is small, as for a cation's empty outer shells.

Nothing bound by more than 34 eV is shown.

Ordering of polymorph F2: F2-1, P1, 50 atoms, standing for orderings with 100% of the polymorph's weight at 300 K. In r²SCAN's runs for the field gradients the mean size of Yb's moment, which a full 4f shell (Yb²⁺) lacks and one hole in it (Yb³⁺) gives, is 0.99 μB in F2-1 and 0.99 μB in YbGeF7.

Spins in F2-1 are parallel (ferromagnetic), the lowest order found in this cell, though all that were tried are within 1 meV a cell; in YbGeF7 are parallel (ferromagnetic), as relaxed, which need not be the lowest order. U − J is 6.9 eV on Yb (set by HSE06's gap), in r²SCAN and LAK alike. The orbitals' filling isn't controlled, so a shell that can be filled in several ways need not be in the lowest, or in the same one in every run.

For reference, YbGeF7, LaGeF7, LaF3 and Ge are relaxed in the same way and put through the same calculation. They made up the lowest mixture of competing phases at 0 K in the learned potential of the structure search. DFT may favour another mixture, so a sample that split could hold other phases, with other spectra.

The cross-sections are calculated for free atoms in their ground configurations, in the Hartree–Fock–Slater model, without relativity. For each electron of a shell l they are σ = (4π²αω/3)[l R(l − 1)² + (l + 1) R(l + 1)²]/(2l + 1), with R the radial dipole integral to the continuum. Each orbital is given the cross-section of the element's outermost shell of that kind. Where the filled s or p shell beneath is in the valence too, states within 6 eV of that deep band's peak are given the deep shell's cross-section instead. A d or f part with no such shell in the valence is mostly the neighbours' tails, and gets no weight.

| Shell | Level in the free atom (eV) | Barns per electron at 1.5 keV | Barns per electron at 6 keV | Radius set for the sphere (Å) | Share inside it |
| --- | --- | --- | --- | --- | --- |
| F 2s | -35.9 | 1400 | 29.8 | 0.85 | 0.908 |
| F 2p | -17.0 | 126 | 0.679 | 0.85 | 0.846 |
| Ge 4s | -14.4 | 744 | 42.5 | 1.2 | 0.66 |
| Ge 4p | -6.4 | 382 | 9.03 | 1.2 | 0.387 |
| Ge 3d | -39.4 | 1880 | 9.91 | 1.2 | 0.997 |
| La 6s | -4.9 | 174 | 12.1 | 1.45 | 0.0986 |
| La 5s | -40.6 | 1670 | 116 | 1.45 | 0.973 |
| La 6p | -2.9 | 84.7 | 4.27 | 1.45 | 0.0311 |
| La 5p | -26.4 | 1570 | 79.1 | 1.45 | 0.934 |
| La 5d | -6.2 | 723 | 12.9 | 1.45 | 0.64 |
| Yb 6s | -5.2 | 172 | 13 | 1.45 | 0.158 |
| Yb 6p | -2.9 | 70.9 | 4.5 | 1.45 | 0.0371 |
| Yb 5p | -30.8 | 2000 | 127 | 1.45 | 0.977 |
| Yb 5d | -3.9 | 696 | 19.3 | 1.45 | 0.612 |
| Yb 4f | -16.0 | 5740 | 30.1 | 1.45 | 0.998 |
| La 4f | -15.7 | 967 | 3.35 | 1.45 | 0.992 |

### LaYb2Ge3F19, polymorph F2, ordering F2-1

In r²SCAN+U, on a 4×4×3 mesh, the highest filled level is at 0.5276 eV. The settings and the last cycles are below, and then, as a sample of VASP's projections, those of the highest filled band of spin up at the first k-point. The atoms are 38 F, 6 Ge, 2 La, 4 Yb, in that order.

```
ENCUT = 500
ISMEAR = 0
SIGMA = 0.03
ISPIN = 2
LDAU = True
LDAUL = -1 -1 -1 3
LDAUU = 0.0 0.0 0.0 6.9
METAGGA = R2SCAN
LORBIT = 1
RWIGS = 0.85 1.2 1.45 1.45

       N       E                     dE             d eps       ncg     rms          rms(c)
DAV:   4    -0.569235471771E+03   -0.12630E-05   -0.29478E-05 21648   0.109E-01    0.104E-01
DAV:   5    -0.569235475119E+03   -0.33485E-05   -0.26871E-05 20640   0.535E-02
   1 F= -.56923548E+03 E0= -.56923548E+03  d E =-.571454E-25  mag=     4.0000

band   236 # energy    0.50086162 # occ.  1.00000000
ion      s     py     pz     px    dxy    dyz    dz2    dxz  x2-y2  fy3x2   fxyz   fyz2    fz3   fxz2   fzx2    fx3    tot
    1  0.000  0.000  0.000  0.000  0.000  0.000  0.000  0.000  0.000  0.000  0.000  0.000  0.000  0.000  0.000  0.000  0.000
    2  0.001  0.034  0.017  0.007  0.000  0.000  0.000  0.000  0.000  0.000  0.000  0.000  0.000  0.000  0.000  0.000  0.060
    3  0.000  0.000  0.000  0.000  0.000  0.000  0.000  0.000  0.000  0.000  0.000  0.000  0.000  0.000  0.000  0.000  0.000
    4  0.000  0.008  0.000  0.002  0.000  0.000  0.000  0.000  0.000  0.000  0.000  0.000  0.000  0.000  0.000  0.000  0.011
    5  0.000  0.000  0.000  0.000  0.000  0.000  0.000  0.000  0.000  0.000  0.000  0.000  0.000  0.000  0.000  0.000  0.000
    6  0.000  0.001  0.001  0.003  0.000  0.000  0.000  0.000  0.000  0.000  0.000  0.000  0.000  0.000  0.000  0.000  0.005
    7  0.000  0.000  0.000  0.000  0.000  0.000  0.000  0.000  0.000  0.000  0.000  0.000  0.000  0.000  0.000  0.000  0.000
    8  0.000  0.070  0.002  0.013  0.000  0.000  0.000  0.000  0.000  0.000  0.000  0.000  0.000  0.000  0.000  0.000  0.086
    9  0.000  0.000  0.000  0.000  0.000  0.000  0.000  0.000  0.000  0.000  0.000  0.000  0.000  0.000  0.000  0.000  0.000
   10  0.001  0.007  0.002  0.038  0.000  0.000  0.000  0.000  0.000  0.000  0.000  0.000  0.000  0.000  0.000  0.000  0.048
   11  0.000  0.000  0.004  0.000  0.000  0.000  0.000  0.000  0.000  0.000  0.000  0.000  0.000  0.000  0.000  0.000  0.005
   12  0.000  0.000  0.000  0.000  0.000  0.000  0.000  0.000  0.000  0.000  0.000  0.000  0.000  0.000  0.000  0.000  0.000
   13  0.000  0.000  0.000  0.000  0.000  0.000  0.000  0.000  0.000  0.000  0.000  0.000  0.000  0.000  0.000  0.000  0.000
   14  0.000  0.001  0.001  0.000  0.000  0.000  0.000  0.000  0.000  0.000  0.000  0.000  0.000  0.000  0.000  0.000  0.002
   15  0.000  0.000  0.001  0.000  0.000  0.000  0.000  0.000  0.000  0.000  0.000  0.000  0.000  0.000  0.000  0.000  0.001
   16  0.000  0.000  0.000  0.000  0.000  0.000  0.000  0.000  0.000  0.000  0.000  0.000  0.000  0.000  0.000  0.000  0.001
   17  0.000  0.000  0.000  0.000  0.000  0.000  0.000  0.000  0.000  0.000  0.000  0.000  0.000  0.000  0.000  0.000  0.000
   18  0.000  0.000  0.000  0.000  0.000  0.000  0.000  0.000  0.000  0.000  0.000  0.000  0.000  0.000  0.000  0.000  0.000
   19  0.000  0.000  0.000  0.000  0.000  0.000  0.000  0.000  0.000  0.000  0.000  0.000  0.000  0.000  0.000  0.000  0.000
   20  0.000  0.000  0.000  0.000  0.000  0.000  0.000  0.000  0.000  0.000  0.000  0.000  0.000  0.000  0.000  0.000  0.000
   21  0.000  0.000  0.001  0.000  0.000  0.000  0.000  0.000  0.000  0.000  0.000  0.000  0.000  0.000  0.000  0.000  0.001
   22  0.000  0.001  0.001  0.001  0.000  0.000  0.000  0.000  0.000  0.000  0.000  0.000  0.000  0.000  0.000  0.000  0.003
   23  0.000  0.000  0.002  0.000  0.000  0.000  0.000  0.000  0.000  0.000  0.000  0.000  0.000  0.000  0.000  0.000  0.002
   24  0.000  0.000  0.000  0.000  0.000  0.000  0.000  0.000  0.000  0.000  0.000  0.000  0.000  0.000  0.000  0.000  0.000
   25  0.000  0.000  0.000  0.000  0.000  0.000  0.000  0.000  0.000  0.000  0.000  0.000  0.000  0.000  0.000  0.000  0.000
   26  0.000  0.000  0.000  0.000  0.000  0.000  0.000  0.000  0.000  0.000  0.000  0.000  0.000  0.000  0.000  0.000  0.000
   27  0.000  0.000  0.000  0.000  0.000  0.000  0.000  0.000  0.000  0.000  0.000  0.000  0.000  0.000  0.000  0.000  0.000
   28  0.001  0.001  0.022  0.000  0.000  0.000  0.000  0.000  0.000  0.000  0.000  0.000  0.000  0.000  0.000  0.000  0.024
   29  0.000  0.001  0.001  0.009  0.000  0.000  0.000  0.000  0.000  0.000  0.000  0.000  0.000  0.000  0.000  0.000  0.011
   30  0.000  0.000  0.000  0.000  0.000  0.000  0.000  0.000  0.000  0.000  0.000  0.000  0.000  0.000  0.000  0.000  0.000
   31  0.001  0.012  0.004  0.002  0.000  0.000  0.000  0.000  0.000  0.000  0.000  0.000  0.000  0.000  0.000  0.000  0.019
   32  0.000  0.000  0.000  0.000  0.000  0.000  0.000  0.000  0.000  0.000  0.000  0.000  0.000  0.000  0.000  0.000  0.000
   33  0.001  0.000  0.009  0.022  0.000  0.000  0.000  0.000  0.000  0.000  0.000  0.000  0.000  0.000  0.000  0.000  0.033
   34  0.000  0.001  0.000  0.000  0.000  0.000  0.000  0.000  0.000  0.000  0.000  0.000  0.000  0.000  0.000  0.000  0.002
   35  0.000  0.000  0.001  0.000  0.000  0.000  0.000  0.000  0.000  0.000  0.000  0.000  0.000  0.000  0.000  0.000  0.001
   36  0.000  0.000  0.000  0.000  0.000  0.000  0.000  0.000  0.000  0.000  0.000  0.000  0.000  0.000  0.000  0.000  0.000
   37  0.000  0.000  0.000  0.000  0.000  0.000  0.000  0.000  0.000  0.000  0.000  0.000  0.000  0.000  0.000  0.000  0.000
   38  0.000  0.001  0.000  0.000  0.000  0.000  0.000  0.000  0.000  0.000  0.000  0.000  0.000  0.000  0.000  0.000  0.001
   39  0.000  0.000  0.000  0.000  0.000  0.000  0.000  0.000  0.000  0.000  0.000  0.000  0.000  0.000  0.000  0.000  0.000
   40  0.169  0.020  0.007  0.024  0.000  0.000  0.000  0.000  0.000  0.000  0.000  0.001  0.000  0.000  0.000  0.000  0.222
   41  0.000  0.000  0.000  0.000  0.000  0.000  0.000  0.000  0.000  0.000  0.000  0.000  0.000  0.000  0.000  0.000  0.000
   42  0.000  0.000  0.001  0.000  0.000  0.000  0.001  0.000  0.000  0.000  0.000  0.000  0.000  0.000  0.000  0.000  0.002
   43  0.000  0.000  0.000  0.000  0.000  0.000  0.000  0.000  0.000  0.000  0.000  0.000  0.000  0.000  0.000  0.000  0.000
   44  0.105  0.009  0.024  0.008  0.000  0.000  0.000  0.000  0.000  0.000  0.000  0.000  0.000  0.000  0.000  0.000  0.148
   45  0.000  0.000  0.000  0.000  0.000  0.000  0.000  0.000  0.000  0.000  0.000  0.000  0.000  0.000  0.000  0.000  0.000
   46  0.000  0.000  0.000  0.001  0.000  0.000  0.000  0.001  0.000  0.000  0.000  0.000  0.000  0.000  0.000  0.000  0.002
   47  0.000  0.000  0.000  0.000  0.001  0.000  0.001  0.000  0.000  0.000  0.000  0.000  0.000  0.000  0.000  0.000  0.003
   48  0.000  0.000  0.000  0.000  0.000  0.000  0.000  0.000  0.000  0.000  0.000  0.000  0.000  0.000  0.000  0.000  0.001
   49  0.000  0.000  0.000  0.000  0.001  0.000  0.000  0.000  0.000  0.000  0.000  0.000  0.000  0.000  0.000  0.000  0.002
   50  0.000  0.000  0.000  0.000  0.000  0.000  0.000  0.000  0.000  0.000  0.000  0.000  0.000  0.000  0.000  0.000  0.000
tot    0.280  0.172  0.101  0.134  0.002  0.001  0.002  0.001  0.001  0.000  0.000  0.001  0.001  0.001  0.000  0.001  0.697
```

In LAK+U, on a 4×4×3 mesh, the highest filled level is at 0.7224 eV. The settings and the last cycles are below, and then, as a sample of VASP's projections, those of the highest filled band of spin up at the first k-point. The atoms are 38 F, 6 Ge, 2 La, 4 Yb, in that order.

```
ENCUT = 500
ISMEAR = 0
SIGMA = 0.03
ISPIN = 2
LDAU = True
LDAUL = -1 -1 -1 3
LDAUU = 0.0 0.0 0.0 6.9
METAGGA = LAK
LORBIT = 1
RWIGS = 0.85 1.2 1.45 1.45

       N       E                     dE             d eps       ncg     rms          rms(c)
DAV:   4     0.142226956528E+03   -0.12179E-05   -0.11442E-05 21030   0.425E-02    0.316E-01
DAV:   5     0.142226951655E+03   -0.48736E-05   -0.59619E-05 23325   0.481E-01
   1 F= 0.14222695E+03 E0= 0.14222695E+03  d E =-.219352E-27  mag=     4.0000

band   236 # energy    0.69532529 # occ.  1.00000000
ion      s     py     pz     px    dxy    dyz    dz2    dxz  x2-y2  fy3x2   fxyz   fyz2    fz3   fxz2   fzx2    fx3    tot
    1  0.000  0.000  0.000  0.000  0.000  0.000  0.000  0.000  0.000  0.000  0.000  0.000  0.000  0.000  0.000  0.000  0.000
    2  0.001  0.032  0.016  0.007  0.000  0.000  0.000  0.000  0.000  0.000  0.000  0.000  0.000  0.000  0.000  0.000  0.056
    3  0.000  0.000  0.000  0.000  0.000  0.000  0.000  0.000  0.000  0.000  0.000  0.000  0.000  0.000  0.000  0.000  0.000
    4  0.000  0.008  0.000  0.002  0.000  0.000  0.000  0.000  0.000  0.000  0.000  0.000  0.000  0.000  0.000  0.000  0.010
    5  0.000  0.000  0.000  0.000  0.000  0.000  0.000  0.000  0.000  0.000  0.000  0.000  0.000  0.000  0.000  0.000  0.000
    6  0.000  0.001  0.001  0.003  0.000  0.000  0.000  0.000  0.000  0.000  0.000  0.000  0.000  0.000  0.000  0.000  0.005
    7  0.000  0.000  0.000  0.000  0.000  0.000  0.000  0.000  0.000  0.000  0.000  0.000  0.000  0.000  0.000  0.000  0.000
    8  0.000  0.068  0.002  0.012  0.000  0.000  0.000  0.000  0.000  0.000  0.000  0.000  0.000  0.000  0.000  0.000  0.083
    9  0.000  0.000  0.000  0.000  0.000  0.000  0.000  0.000  0.000  0.000  0.000  0.000  0.000  0.000  0.000  0.000  0.000
   10  0.001  0.006  0.002  0.035  0.000  0.000  0.000  0.000  0.000  0.000  0.000  0.000  0.000  0.000  0.000  0.000  0.044
   11  0.000  0.000  0.004  0.000  0.000  0.000  0.000  0.000  0.000  0.000  0.000  0.000  0.000  0.000  0.000  0.000  0.005
   12  0.000  0.000  0.000  0.000  0.000  0.000  0.000  0.000  0.000  0.000  0.000  0.000  0.000  0.000  0.000  0.000  0.000
   13  0.000  0.000  0.000  0.000  0.000  0.000  0.000  0.000  0.000  0.000  0.000  0.000  0.000  0.000  0.000  0.000  0.000
   14  0.000  0.001  0.001  0.000  0.000  0.000  0.000  0.000  0.000  0.000  0.000  0.000  0.000  0.000  0.000  0.000  0.002
   15  0.000  0.000  0.001  0.000  0.000  0.000  0.000  0.000  0.000  0.000  0.000  0.000  0.000  0.000  0.000  0.000  0.001
   16  0.000  0.000  0.000  0.000  0.000  0.000  0.000  0.000  0.000  0.000  0.000  0.000  0.000  0.000  0.000  0.000  0.001
   17  0.000  0.000  0.000  0.000  0.000  0.000  0.000  0.000  0.000  0.000  0.000  0.000  0.000  0.000  0.000  0.000  0.000
   18  0.000  0.000  0.000  0.000  0.000  0.000  0.000  0.000  0.000  0.000  0.000  0.000  0.000  0.000  0.000  0.000  0.000
   19  0.000  0.000  0.000  0.000  0.000  0.000  0.000  0.000  0.000  0.000  0.000  0.000  0.000  0.000  0.000  0.000  0.000
   20  0.000  0.000  0.000  0.000  0.000  0.000  0.000  0.000  0.000  0.000  0.000  0.000  0.000  0.000  0.000  0.000  0.000
   21  0.000  0.000  0.001  0.000  0.000  0.000  0.000  0.000  0.000  0.000  0.000  0.000  0.000  0.000  0.000  0.000  0.001
   22  0.000  0.001  0.001  0.001  0.000  0.000  0.000  0.000  0.000  0.000  0.000  0.000  0.000  0.000  0.000  0.000  0.003
   23  0.000  0.000  0.002  0.000  0.000  0.000  0.000  0.000  0.000  0.000  0.000  0.000  0.000  0.000  0.000  0.000  0.002
   24  0.000  0.000  0.000  0.000  0.000  0.000  0.000  0.000  0.000  0.000  0.000  0.000  0.000  0.000  0.000  0.000  0.000
   25  0.000  0.000  0.000  0.000  0.000  0.000  0.000  0.000  0.000  0.000  0.000  0.000  0.000  0.000  0.000  0.000  0.000
   26  0.000  0.000  0.000  0.000  0.000  0.000  0.000  0.000  0.000  0.000  0.000  0.000  0.000  0.000  0.000  0.000  0.000
   27  0.000  0.000  0.000  0.000  0.000  0.000  0.000  0.000  0.000  0.000  0.000  0.000  0.000  0.000  0.000  0.000  0.000
   28  0.001  0.001  0.021  0.000  0.000  0.000  0.000  0.000  0.000  0.000  0.000  0.000  0.000  0.000  0.000  0.000  0.023
   29  0.000  0.001  0.001  0.009  0.000  0.000  0.000  0.000  0.000  0.000  0.000  0.000  0.000  0.000  0.000  0.000  0.011
   30  0.000  0.000  0.000  0.000  0.000  0.000  0.000  0.000  0.000  0.000  0.000  0.000  0.000  0.000  0.000  0.000  0.000
   31  0.001  0.012  0.003  0.001  0.000  0.000  0.000  0.000  0.000  0.000  0.000  0.000  0.000  0.000  0.000  0.000  0.017
   32  0.000  0.000  0.000  0.000  0.000  0.000  0.000  0.000  0.000  0.000  0.000  0.000  0.000  0.000  0.000  0.000  0.000
   33  0.001  0.000  0.008  0.022  0.000  0.000  0.000  0.000  0.000  0.000  0.000  0.000  0.000  0.000  0.000  0.000  0.031
   34  0.000  0.001  0.000  0.000  0.000  0.000  0.000  0.000  0.000  0.000  0.000  0.000  0.000  0.000  0.000  0.000  0.002
   35  0.000  0.000  0.001  0.000  0.000  0.000  0.000  0.000  0.000  0.000  0.000  0.000  0.000  0.000  0.000  0.000  0.001
   36  0.000  0.000  0.000  0.000  0.000  0.000  0.000  0.000  0.000  0.000  0.000  0.000  0.000  0.000  0.000  0.000  0.000
   37  0.000  0.000  0.000  0.000  0.000  0.000  0.000  0.000  0.000  0.000  0.000  0.000  0.000  0.000  0.000  0.000  0.000
   38  0.000  0.001  0.000  0.000  0.000  0.000  0.000  0.000  0.000  0.000  0.000  0.000  0.000  0.000  0.000  0.000  0.001
   39  0.000  0.000  0.000  0.000  0.000  0.000  0.000  0.000  0.000  0.000  0.000  0.000  0.000  0.000  0.000  0.000  0.000
   40  0.171  0.020  0.007  0.024  0.000  0.000  0.000  0.000  0.000  0.000  0.000  0.001  0.000  0.000  0.000  0.000  0.224
   41  0.000  0.000  0.000  0.000  0.000  0.000  0.000  0.000  0.000  0.000  0.000  0.000  0.000  0.000  0.000  0.000  0.000
   42  0.000  0.000  0.001  0.000  0.000  0.000  0.001  0.000  0.000  0.000  0.000  0.000  0.000  0.000  0.000  0.000  0.002
   43  0.000  0.000  0.000  0.000  0.000  0.000  0.000  0.000  0.000  0.000  0.000  0.000  0.000  0.000  0.000  0.000  0.000
   44  0.110  0.009  0.024  0.009  0.000  0.000  0.000  0.000  0.000  0.000  0.000  0.000  0.000  0.000  0.000  0.000  0.153
   45  0.000  0.000  0.000  0.000  0.000  0.000  0.000  0.000  0.000  0.000  0.000  0.000  0.000  0.000  0.000  0.000  0.000
   46  0.000  0.000  0.000  0.001  0.000  0.000  0.000  0.001  0.000  0.000  0.000  0.000  0.000  0.000  0.000  0.000  0.002
   47  0.000  0.000  0.000  0.000  0.001  0.000  0.000  0.000  0.000  0.000  0.000  0.000  0.000  0.000  0.000  0.000  0.003
   48  0.000  0.000  0.000  0.000  0.000  0.000  0.000  0.000  0.000  0.000  0.000  0.000  0.000  0.000  0.000  0.000  0.001
   49  0.000  0.000  0.000  0.000  0.001  0.000  0.000  0.000  0.000  0.000  0.000  0.000  0.000  0.000  0.000  0.000  0.002
   50  0.000  0.000  0.000  0.000  0.000  0.000  0.000  0.000  0.000  0.000  0.000  0.000  0.000  0.000  0.000  0.000  0.000
tot    0.286  0.165  0.098  0.129  0.002  0.001  0.001  0.001  0.001  0.000  0.000  0.001  0.001  0.001  0.000  0.001  0.687
```

The filled states of r²SCAN+U, per eV and atom, summed from VASP's projections with a Gaussian of standard deviation 0.15 eV, and the two spectra in barns per eV and atom, are below. Rows with next to no filled states are left out.

| Binding energy (eV) | F s | F p | Ge s | Ge p | Ge d | Ge f | La s | La p | La d | Yb s | Yb p | Yb d | Yb f | At 1.5 keV | At 6 keV |
| --- | --- | --- | --- | --- | --- | --- | --- | --- | --- | --- | --- | --- | --- | --- | --- |
| -0.2 | 0.000 | 0.006 | 0.005 | 0.002 | 0.000 | 0.000 | 0.000 | 0.000 | 0.000 | 0.000 | 0.000 | 0.000 | 0.000 | 15.1 | 0.656 |
| 0.0 | 0.000 | 0.026 | 0.022 | 0.008 | 0.000 | 0.000 | 0.000 | 0.000 | 0.000 | 0.000 | 0.000 | 0.000 | 0.000 | 28.1 | 1.21 |
| 0.2 | 0.000 | 0.027 | 0.022 | 0.008 | 0.000 | 0.000 | 0.000 | 0.000 | 0.000 | 0.000 | 0.000 | 0.000 | 0.000 | 34.1 | 1.47 |
| 0.4 | 0.000 | 0.021 | 0.016 | 0.005 | 0.000 | 0.000 | 0.000 | 0.000 | 0.000 | 0.000 | 0.000 | 0.000 | 0.000 | 34.6 | 1.48 |
| 0.6 | 0.001 | 0.035 | 0.026 | 0.007 | 0.000 | 0.000 | 0.000 | 0.000 | 0.000 | 0.000 | 0.000 | 0.000 | 0.000 | 32.2 | 1.37 |
| 0.8 | 0.000 | 0.017 | 0.012 | 0.003 | 0.000 | 0.000 | 0.000 | 0.000 | 0.000 | 0.000 | 0.000 | 0.000 | 0.000 | 22 | 0.93 |
| 1.0 | 0.000 | 0.002 | 0.001 | 0.000 | 0.000 | 0.000 | 0.000 | 0.000 | 0.000 | 0.000 | 0.000 | 0.000 | 0.000 | 10.6 | 0.394 |
| 1.2 | 0.000 | 0.005 | 0.000 | 0.000 | 0.000 | 0.000 | 0.000 | 0.000 | 0.000 | 0.000 | 0.000 | 0.000 | 0.000 | 11.1 | 0.165 |
| 1.4 | 0.000 | 0.069 | 0.000 | 0.000 | 0.000 | 0.000 | 0.000 | 0.000 | 0.000 | 0.000 | 0.000 | 0.000 | 0.001 | 30.9 | 0.283 |
| 1.6 | 0.000 | 0.244 | 0.000 | 0.000 | 0.000 | 0.000 | 0.000 | 0.001 | 0.001 | 0.000 | 0.000 | 0.001 | 0.003 | 73.5 | 0.67 |
| 1.8 | 0.000 | 0.454 | 0.001 | 0.000 | 0.000 | 0.000 | 0.000 | 0.002 | 0.001 | 0.000 | 0.001 | 0.002 | 0.007 | 140 | 1.3 |
| 2.0 | 0.000 | 0.819 | 0.001 | 0.001 | 0.001 | 0.001 | 0.000 | 0.004 | 0.002 | 0.000 | 0.002 | 0.004 | 0.014 | 224 | 2.09 |
| 2.2 | 0.001 | 1.079 | 0.001 | 0.001 | 0.001 | 0.002 | 0.000 | 0.005 | 0.003 | 0.001 | 0.003 | 0.005 | 0.021 | 302 | 2.78 |
| 2.4 | 0.001 | 1.204 | 0.001 | 0.001 | 0.002 | 0.003 | 0.000 | 0.004 | 0.002 | 0.001 | 0.004 | 0.006 | 0.027 | 356 | 3.22 |
| 2.6 | 0.001 | 1.211 | 0.001 | 0.002 | 0.003 | 0.004 | 0.000 | 0.004 | 0.002 | 0.001 | 0.004 | 0.008 | 0.029 | 386 | 3.51 |
| 2.8 | 0.001 | 1.149 | 0.001 | 0.002 | 0.004 | 0.006 | 0.000 | 0.005 | 0.002 | 0.001 | 0.005 | 0.009 | 0.031 | 406 | 3.78 |
| 3.0 | 0.001 | 1.047 | 0.001 | 0.002 | 0.005 | 0.006 | 0.000 | 0.005 | 0.002 | 0.001 | 0.005 | 0.010 | 0.035 | 443 | 4.11 |
| 3.2 | 0.002 | 0.973 | 0.001 | 0.002 | 0.008 | 0.006 | 0.000 | 0.005 | 0.003 | 0.002 | 0.006 | 0.011 | 0.047 | 537 | 4.71 |
| 3.4 | 0.002 | 0.903 | 0.001 | 0.003 | 0.010 | 0.005 | 0.001 | 0.005 | 0.003 | 0.002 | 0.006 | 0.013 | 0.073 | 751 | 5.92 |
| 3.6 | 0.002 | 0.827 | 0.001 | 0.003 | 0.014 | 0.004 | 0.001 | 0.004 | 0.004 | 0.002 | 0.006 | 0.015 | 0.151 | 1100 | 7.79 |
| 3.8 | 0.002 | 0.791 | 0.001 | 0.003 | 0.018 | 0.003 | 0.001 | 0.004 | 0.005 | 0.002 | 0.005 | 0.016 | 0.246 | 1440 | 9.57 |
| 4.0 | 0.002 | 0.774 | 0.001 | 0.004 | 0.020 | 0.002 | 0.001 | 0.004 | 0.005 | 0.003 | 0.005 | 0.017 | 0.267 | 1570 | 10.2 |
| 4.2 | 0.002 | 0.713 | 0.001 | 0.004 | 0.019 | 0.001 | 0.001 | 0.003 | 0.005 | 0.004 | 0.004 | 0.019 | 0.221 | 1470 | 9.51 |
| 4.4 | 0.001 | 0.633 | 0.001 | 0.005 | 0.017 | 0.001 | 0.000 | 0.002 | 0.004 | 0.005 | 0.003 | 0.016 | 0.174 | 1420 | 9.02 |
| 4.6 | 0.001 | 0.490 | 0.001 | 0.006 | 0.012 | 0.000 | 0.000 | 0.001 | 0.003 | 0.004 | 0.002 | 0.011 | 0.190 | 1890 | 11.2 |
| 4.8 | 0.001 | 0.307 | 0.001 | 0.008 | 0.007 | 0.000 | 0.000 | 0.001 | 0.002 | 0.002 | 0.001 | 0.006 | 0.481 | 3070 | 17.1 |
| 5.0 | 0.001 | 0.239 | 0.001 | 0.012 | 0.004 | 0.000 | 0.000 | 0.001 | 0.001 | 0.002 | 0.001 | 0.004 | 0.915 | 4190 | 22.8 |
| 5.2 | 0.001 | 0.182 | 0.001 | 0.013 | 0.003 | 0.000 | 0.000 | 0.001 | 0.001 | 0.001 | 0.001 | 0.003 | 0.827 | 4200 | 22.8 |
| 5.4 | 0.002 | 0.142 | 0.000 | 0.017 | 0.001 | 0.000 | 0.000 | 0.001 | 0.001 | 0.001 | 0.001 | 0.002 | 0.524 | 3240 | 17.9 |
| 5.6 | 0.004 | 0.210 | 0.000 | 0.033 | 0.001 | 0.001 | 0.000 | 0.002 | 0.002 | 0.000 | 0.001 | 0.001 | 0.351 | 2090 | 12.2 |
| 5.8 | 0.005 | 0.273 | 0.000 | 0.046 | 0.000 | 0.001 | 0.000 | 0.003 | 0.002 | 0.001 | 0.001 | 0.003 | 0.119 | 1140 | 7.65 |
| 6.0 | 0.007 | 0.359 | 0.000 | 0.061 | 0.000 | 0.002 | 0.000 | 0.003 | 0.002 | 0.002 | 0.002 | 0.005 | 0.042 | 607 | 5.06 |
| 6.2 | 0.005 | 0.323 | 0.001 | 0.054 | 0.000 | 0.002 | 0.000 | 0.002 | 0.002 | 0.002 | 0.002 | 0.005 | 0.042 | 454 | 4.09 |
| 6.4 | 0.003 | 0.191 | 0.001 | 0.032 | 0.000 | 0.001 | 0.000 | 0.001 | 0.001 | 0.002 | 0.001 | 0.003 | 0.067 | 499 | 3.82 |
| 6.6 | 0.001 | 0.065 | 0.001 | 0.010 | 0.000 | 0.000 | 0.000 | 0.000 | 0.000 | 0.001 | 0.000 | 0.001 | 0.118 | 550 | 3.62 |
| 6.8 | 0.000 | 0.017 | 0.003 | 0.002 | 0.000 | 0.000 | 0.000 | 0.000 | 0.000 | 0.000 | 0.000 | 0.000 | 0.084 | 493 | 3.27 |
| 7.0 | 0.002 | 0.036 | 0.018 | 0.002 | 0.000 | 0.000 | 0.000 | 0.000 | 0.000 | 0.000 | 0.000 | 0.001 | 0.055 | 370 | 2.9 |
| 7.2 | 0.002 | 0.041 | 0.021 | 0.002 | 0.000 | 0.000 | 0.000 | 0.000 | 0.000 | 0.000 | 0.000 | 0.001 | 0.042 | 238 | 2.22 |
| 7.4 | 0.001 | 0.008 | 0.004 | 0.000 | 0.000 | 0.000 | 0.000 | 0.000 | 0.000 | 0.000 | 0.000 | 0.000 | 0.007 | 112 | 1.22 |
| 7.6 | 0.000 | 0.002 | 0.002 | 0.000 | 0.000 | 0.000 | 0.000 | 0.000 | 0.000 | 0.000 | 0.000 | 0.000 | 0.000 | 41.1 | 0.767 |
| 7.8 | 0.001 | 0.024 | 0.015 | 0.001 | 0.000 | 0.000 | 0.000 | 0.000 | 0.000 | 0.000 | 0.000 | 0.000 | 0.000 | 30.3 | 1.14 |
| 8.0 | 0.002 | 0.046 | 0.028 | 0.002 | 0.000 | 0.000 | 0.000 | 0.000 | 0.000 | 0.000 | 0.000 | 0.000 | 0.000 | 41.5 | 1.74 |
| 8.2 | 0.004 | 0.039 | 0.024 | 0.001 | 0.000 | 0.000 | 0.000 | 0.001 | 0.000 | 0.000 | 0.000 | 0.000 | 0.000 | 55.8 | 2.34 |
| 8.4 | 0.008 | 0.066 | 0.040 | 0.000 | 0.000 | 0.000 | 0.000 | 0.002 | 0.000 | 0.000 | 0.000 | 0.001 | 0.001 | 76.7 | 3.19 |
| 8.6 | 0.012 | 0.095 | 0.056 | 0.000 | 0.000 | 0.000 | 0.000 | 0.003 | 0.001 | 0.000 | 0.001 | 0.001 | 0.001 | 96.1 | 3.97 |
| 8.8 | 0.013 | 0.102 | 0.060 | 0.000 | 0.000 | 0.000 | 0.000 | 0.003 | 0.001 | 0.001 | 0.001 | 0.001 | 0.001 | 93.8 | 3.87 |
| 9.0 | 0.007 | 0.059 | 0.035 | 0.000 | 0.000 | 0.000 | 0.000 | 0.001 | 0.000 | 0.000 | 0.000 | 0.001 | 0.001 | 64.5 | 2.66 |
| 9.2 | 0.001 | 0.012 | 0.007 | 0.000 | 0.000 | 0.000 | 0.000 | 0.000 | 0.000 | 0.000 | 0.000 | 0.000 | 0.000 | 29 | 1.2 |
| 13.2 | 0.000 | 0.000 | 0.000 | 0.000 | 0.000 | 0.000 | 0.000 | 0.002 | 0.000 | 0.000 | 0.000 | 0.000 | 0.000 | 36.8 | 1.82 |
| 13.4 | 0.001 | 0.001 | 0.000 | 0.000 | 0.000 | 0.000 | 0.000 | 0.036 | 0.000 | 0.000 | 0.000 | 0.000 | 0.000 | 127 | 6.3 |
| 13.6 | 0.005 | 0.007 | 0.001 | 0.000 | 0.000 | 0.000 | 0.000 | 0.177 | 0.000 | 0.000 | 0.000 | 0.000 | 0.000 | 266 | 13.2 |
| 13.8 | 0.007 | 0.011 | 0.001 | 0.001 | 0.000 | 0.000 | 0.000 | 0.258 | 0.000 | 0.000 | 0.000 | 0.000 | 0.000 | 362 | 17.9 |
| 14.0 | 0.006 | 0.009 | 0.001 | 0.000 | 0.000 | 0.000 | 0.000 | 0.210 | 0.000 | 0.000 | 0.000 | 0.000 | 0.000 | 361 | 17.9 |
| 14.2 | 0.004 | 0.008 | 0.001 | 0.000 | 0.000 | 0.000 | 0.000 | 0.200 | 0.000 | 0.000 | 0.000 | 0.000 | 0.000 | 287 | 14.2 |
| 14.4 | 0.002 | 0.003 | 0.000 | 0.000 | 0.000 | 0.000 | 0.000 | 0.084 | 0.000 | 0.000 | 0.000 | 0.000 | 0.000 | 167 | 8.28 |
| 14.6 | 0.000 | 0.000 | 0.000 | 0.000 | 0.000 | 0.000 | 0.000 | 0.008 | 0.000 | 0.000 | 0.000 | 0.000 | 0.000 | 62.6 | 3.1 |
| 20.6 | 0.001 | 0.000 | 0.000 | 0.000 | 0.000 | 0.000 | 0.000 | 0.000 | 0.000 | 0.000 | 0.000 | 0.000 | 0.000 | 15.2 | 0.6 |
| 20.8 | 0.009 | 0.000 | 0.000 | 0.000 | 0.000 | 0.000 | 0.000 | 0.000 | 0.000 | 0.000 | 0.006 | 0.000 | 0.000 | 54.8 | 2.11 |
| 21.0 | 0.042 | 0.000 | 0.000 | 0.000 | 0.000 | 0.000 | 0.000 | 0.000 | 0.000 | 0.000 | 0.024 | 0.000 | 0.000 | 132 | 4.96 |
| 21.2 | 0.095 | 0.000 | 0.000 | 0.000 | 0.001 | 0.000 | 0.000 | 0.000 | 0.000 | 0.000 | 0.045 | 0.000 | 0.000 | 233 | 8.53 |
| 21.4 | 0.120 | 0.000 | 0.000 | 0.000 | 0.003 | 0.000 | 0.000 | 0.001 | 0.000 | 0.000 | 0.051 | 0.001 | 0.000 | 358 | 12.5 |
| 21.6 | 0.214 | 0.001 | 0.000 | 0.000 | 0.011 | 0.000 | 0.000 | 0.001 | 0.000 | 0.000 | 0.086 | 0.001 | 0.001 | 510 | 16.7 |
| 21.8 | 0.271 | 0.001 | 0.000 | 0.000 | 0.039 | 0.000 | 0.001 | 0.001 | 0.000 | 0.000 | 0.087 | 0.001 | 0.001 | 657 | 19.1 |
| 22.0 | 0.301 | 0.000 | 0.000 | 0.000 | 0.085 | 0.000 | 0.001 | 0.002 | 0.000 | 0.000 | 0.056 | 0.001 | 0.000 | 796 | 19.7 |
| 22.2 | 0.391 | 0.001 | 0.000 | 0.000 | 0.140 | 0.000 | 0.001 | 0.002 | 0.000 | 0.000 | 0.047 | 0.002 | 0.000 | 934 | 20.2 |
| 22.4 | 0.453 | 0.000 | 0.000 | 0.001 | 0.189 | 0.000 | 0.001 | 0.002 | 0.000 | 0.001 | 0.037 | 0.002 | 0.001 | 975 | 19.4 |
| 22.6 | 0.347 | 0.000 | 0.000 | 0.001 | 0.155 | 0.000 | 0.000 | 0.002 | 0.000 | 0.001 | 0.024 | 0.002 | 0.000 | 844 | 16.1 |
| 22.8 | 0.168 | 0.000 | 0.000 | 0.001 | 0.093 | 0.000 | 0.000 | 0.001 | 0.000 | 0.001 | 0.021 | 0.001 | 0.000 | 709 | 13.1 |
| 23.0 | 0.141 | 0.001 | 0.001 | 0.003 | 0.167 | 0.001 | 0.000 | 0.000 | 0.000 | 0.000 | 0.035 | 0.000 | 0.000 | 834 | 14.3 |
| 23.2 | 0.249 | 0.002 | 0.001 | 0.007 | 0.412 | 0.001 | 0.000 | 0.000 | 0.000 | 0.000 | 0.058 | 0.000 | 0.000 | 1180 | 19.8 |
| 23.4 | 0.410 | 0.003 | 0.001 | 0.012 | 0.495 | 0.002 | 0.000 | 0.001 | 0.000 | 0.000 | 0.074 | 0.001 | 0.000 | 1410 | 24.9 |
| 23.6 | 0.441 | 0.003 | 0.001 | 0.012 | 0.254 | 0.003 | 0.001 | 0.001 | 0.000 | 0.000 | 0.079 | 0.001 | 0.000 | 1320 | 26.6 |
| 23.8 | 0.372 | 0.003 | 0.003 | 0.009 | 0.105 | 0.002 | 0.001 | 0.001 | 0.000 | 0.000 | 0.079 | 0.001 | 0.000 | 1160 | 26.6 |
| 24.0 | 0.390 | 0.003 | 0.006 | 0.008 | 0.139 | 0.002 | 0.001 | 0.001 | 0.000 | 0.000 | 0.096 | 0.000 | 0.000 | 1200 | 28.2 |
| 24.2 | 0.349 | 0.003 | 0.008 | 0.005 | 0.352 | 0.001 | 0.001 | 0.001 | 0.000 | 0.000 | 0.125 | 0.000 | 0.000 | 1430 | 31.3 |
| 24.4 | 0.225 | 0.003 | 0.008 | 0.002 | 0.506 | 0.000 | 0.000 | 0.000 | 0.000 | 0.000 | 0.150 | 0.000 | 0.000 | 1710 | 35.5 |
| 24.6 | 0.202 | 0.003 | 0.007 | 0.001 | 0.744 | 0.000 | 0.000 | 0.000 | 0.000 | 0.000 | 0.213 | 0.000 | 0.000 | 1940 | 40.7 |
| 24.8 | 0.210 | 0.003 | 0.007 | 0.001 | 0.716 | 0.000 | 0.000 | 0.000 | 0.000 | 0.000 | 0.261 | 0.000 | 0.000 | 1850 | 43.4 |
| 25.0 | 0.183 | 0.002 | 0.005 | 0.001 | 0.243 | 0.000 | 0.000 | 0.000 | 0.000 | 0.000 | 0.253 | 0.000 | 0.000 | 1430 | 40 |
| 25.2 | 0.167 | 0.002 | 0.005 | 0.001 | 0.107 | 0.000 | 0.000 | 0.000 | 0.000 | 0.000 | 0.207 | 0.000 | 0.000 | 1020 | 31.5 |
| 25.4 | 0.123 | 0.003 | 0.002 | 0.000 | 0.187 | 0.000 | 0.000 | 0.000 | 0.000 | 0.000 | 0.097 | 0.000 | 0.000 | 816 | 21.1 |
| 25.6 | 0.102 | 0.003 | 0.000 | 0.000 | 0.261 | 0.000 | 0.000 | 0.000 | 0.000 | 0.000 | 0.026 | 0.000 | 0.000 | 753 | 13.1 |
| 25.8 | 0.126 | 0.004 | 0.000 | 0.000 | 0.345 | 0.000 | 0.000 | 0.000 | 0.000 | 0.000 | 0.017 | 0.000 | 0.000 | 674 | 8.6 |
| 26.0 | 0.066 | 0.002 | 0.000 | 0.000 | 0.179 | 0.000 | 0.000 | 0.000 | 0.000 | 0.000 | 0.008 | 0.000 | 0.000 | 450 | 5.11 |
| 26.2 | 0.009 | 0.000 | 0.000 | 0.000 | 0.025 | 0.000 | 0.000 | 0.000 | 0.000 | 0.000 | 0.001 | 0.000 | 0.000 | 191 | 2.09 |
| 26.4 | 0.000 | 0.000 | 0.000 | 0.000 | 0.001 | 0.000 | 0.000 | 0.000 | 0.000 | 0.000 | 0.000 | 0.000 | 0.000 | 48.1 | 0.52 |
| 30.2 | 0.000 | 0.000 | 0.000 | 0.000 | 0.000 | 0.000 | 0.001 | 0.000 | 0.000 | 0.000 | 0.000 | 0.000 | 0.000 | 20.7 | 1.43 |
| 30.4 | 0.000 | 0.000 | 0.000 | 0.000 | 0.000 | 0.000 | 0.024 | 0.000 | 0.000 | 0.000 | 0.000 | 0.000 | 0.000 | 63 | 4.35 |
| 30.6 | 0.001 | 0.000 | 0.000 | 0.000 | 0.000 | 0.000 | 0.092 | 0.000 | 0.000 | 0.000 | 0.000 | 0.000 | 0.000 | 112 | 7.74 |
| 30.8 | 0.001 | 0.000 | 0.000 | 0.000 | 0.000 | 0.000 | 0.074 | 0.000 | 0.000 | 0.000 | 0.000 | 0.000 | 0.000 | 135 | 9.31 |
| 31.0 | 0.001 | 0.000 | 0.000 | 0.000 | 0.000 | 0.000 | 0.087 | 0.000 | 0.000 | 0.000 | 0.000 | 0.000 | 0.000 | 132 | 9.07 |
| 31.2 | 0.001 | 0.000 | 0.000 | 0.000 | 0.000 | 0.000 | 0.074 | 0.000 | 0.000 | 0.000 | 0.000 | 0.000 | 0.000 | 99.6 | 6.87 |
| 31.4 | 0.000 | 0.000 | 0.000 | 0.000 | 0.000 | 0.000 | 0.011 | 0.000 | 0.000 | 0.000 | 0.000 | 0.000 | 0.000 | 48.4 | 3.34 |

The peaks at 1.5 keV are below. A peak's place in LAK is the energy that has the same share of the electrons above it.

| Phase | Binding energy (eV) | In LAK (eV) | Height (b/eV per atom) | Made of |
| --- | --- | --- | --- | --- |
| F2-1 | 0.3 ± <0.1 | 0.3 | 34.6 | Ge s 64%, Ge p 18%, F p 11% |
| F2-1 | 4.0 ± 0.1 | 4.1 | 1570 | Yb f 87% |
| F2-1 | 5.1 ± 0.2 | 5.3 | 4360 | Yb f 98% |
| F2-1 | 6.6 ± 0.2 | 6.8 | 550 | Yb f 92% |
| F2-1 | 8.7 ± 0.1 | 8.8 | 98.7 | Ge s 58%, F s 17%, F p 13% |
| F2-1 | 13.9 ± 0.2 | 14.1 | 373 | La p 97% |
| F2-1 | 22.3 ± 0.6 | 22.9 | 975 | F s 61%, Ge d 29% |
| F2-1 | 23.4 ± 0.4 | 23.8 | 1410 | Ge d 49%, F s 39%, Yb p 10% |
| F2-1 | 24.7 ± 0.3 | 25.0 | 1950 | Ge d 59%, Yb p 24%, F s 16% |
| F2-1 | 30.9 ± 0.2 | 31.1 | 136 | La s 99% |

### YbGeF7, a competing phase

In r²SCAN+U, on a 5×5×4 mesh, the highest filled level is at -1.6349 eV. The settings and the last cycles are below, and then, as a sample of VASP's projections, those of the highest filled band of spin up at the first k-point. The atoms are 14 F, 2 Ge, 2 Yb, in that order.

```
ENCUT = 500
ISMEAR = 0
SIGMA = 0.03
ISPIN = 2
LDAU = True
LDAUL = -1 -1 3
LDAUU = 0.0 0.0 6.9
METAGGA = R2SCAN
LORBIT = 1
RWIGS = 0.85 1.2 1.45

       N       E                     dE             d eps       ncg     rms          rms(c)
DAV:   4    -0.201572774552E+03   -0.11032E-04   -0.19232E-06 10160   0.124E-01    0.313E-02
DAV:   5    -0.201572776900E+03   -0.23486E-05   -0.33510E-06  9864   0.423E-02
   1 F= -.20157278E+03 E0= -.20157278E+03  d E =-.244651E-26  mag=     2.0000

band    88 # energy   -1.64704869 # occ.  1.00000000
ion      s     py     pz     px    dxy    dyz    dz2    dxz  x2-y2  fy3x2   fxyz   fyz2    fz3   fxz2   fzx2    fx3    tot
    1  0.000  0.195  0.128  0.012  0.000  0.000  0.000  0.000  0.000  0.000  0.000  0.000  0.000  0.000  0.000  0.000  0.335
    2  0.000  0.195  0.128  0.012  0.000  0.000  0.000  0.000  0.000  0.000  0.000  0.000  0.000  0.000  0.000  0.000  0.335
    3  0.000  0.002  0.001  0.002  0.000  0.000  0.000  0.000  0.000  0.000  0.000  0.000  0.000  0.000  0.000  0.000  0.005
    4  0.000  0.002  0.001  0.002  0.000  0.000  0.000  0.000  0.000  0.000  0.000  0.000  0.000  0.000  0.000  0.000  0.005
    5  0.000  0.001  0.000  0.007  0.000  0.000  0.000  0.000  0.000  0.000  0.000  0.000  0.000  0.000  0.000  0.000  0.007
    6  0.000  0.001  0.000  0.007  0.000  0.000  0.000  0.000  0.000  0.000  0.000  0.000  0.000  0.000  0.000  0.000  0.007
    7  0.000  0.000  0.002  0.002  0.000  0.000  0.000  0.000  0.000  0.000  0.000  0.000  0.000  0.000  0.000  0.000  0.004
    8  0.000  0.000  0.002  0.002  0.000  0.000  0.000  0.000  0.000  0.000  0.000  0.000  0.000  0.000  0.000  0.000  0.004
    9  0.000  0.000  0.001  0.002  0.000  0.000  0.000  0.000  0.000  0.000  0.000  0.000  0.000  0.000  0.000  0.000  0.003
   10  0.000  0.000  0.001  0.002  0.000  0.000  0.000  0.000  0.000  0.000  0.000  0.000  0.000  0.000  0.000  0.000  0.003
   11  0.000  0.008  0.018  0.001  0.000  0.000  0.000  0.000  0.000  0.000  0.000  0.000  0.000  0.000  0.000  0.000  0.028
   12  0.000  0.008  0.018  0.001  0.000  0.000  0.000  0.000  0.000  0.000  0.000  0.000  0.000  0.000  0.000  0.000  0.028
   13  0.000  0.015  0.001  0.001  0.000  0.000  0.000  0.000  0.000  0.000  0.000  0.000  0.000  0.000  0.000  0.000  0.017
   14  0.000  0.015  0.001  0.001  0.000  0.000  0.000  0.000  0.000  0.000  0.000  0.000  0.000  0.000  0.000  0.000  0.017
   15  0.000  0.000  0.000  0.000  0.000  0.000  0.000  0.000  0.000  0.000  0.000  0.000  0.000  0.000  0.000  0.000  0.001
   16  0.000  0.000  0.000  0.000  0.000  0.000  0.000  0.000  0.000  0.000  0.000  0.000  0.000  0.000  0.000  0.000  0.001
   17  0.001  0.000  0.001  0.000  0.000  0.000  0.000  0.000  0.000  0.000  0.001  0.001  0.001  0.000  0.001  0.000  0.006
   18  0.001  0.000  0.001  0.000  0.000  0.000  0.000  0.000  0.000  0.000  0.001  0.001  0.001  0.000  0.001  0.000  0.006
tot    0.001  0.441  0.303  0.055  0.000  0.001  0.000  0.000  0.001  0.000  0.002  0.002  0.003  0.000  0.003  0.000  0.811
```

In LAK+U, on a 5×5×4 mesh, the highest filled level is at -1.6059 eV. The settings and the last cycles are below, and then, as a sample of VASP's projections, those of the highest filled band of spin up at the first k-point. The atoms are 14 F, 2 Ge, 2 Yb, in that order.

```
ENCUT = 500
ISMEAR = 0
SIGMA = 0.03
ISPIN = 2
LDAU = True
LDAUL = -1 -1 3
LDAUU = 0.0 0.0 6.9
METAGGA = LAK
LORBIT = 1
RWIGS = 0.85 1.2 1.45

       N       E                     dE             d eps       ncg     rms          rms(c)
DAV:   4     0.543851703209E+02   -0.22269E-04   -0.29582E-06 10120   0.200E-01    0.767E-02
DAV:   5     0.543851704929E+02    0.17200E-06   -0.54286E-06  9264   0.313E-02
   1 F= 0.54385170E+02 E0= 0.54385170E+02  d E =-.737161E-60  mag=     2.0000

band    88 # energy   -1.62086112 # occ.  1.00000000
ion      s     py     pz     px    dxy    dyz    dz2    dxz  x2-y2  fy3x2   fxyz   fyz2    fz3   fxz2   fzx2    fx3    tot
    1  0.000  0.198  0.127  0.010  0.000  0.000  0.000  0.000  0.000  0.000  0.000  0.000  0.000  0.000  0.000  0.000  0.335
    2  0.000  0.198  0.127  0.010  0.000  0.000  0.000  0.000  0.000  0.000  0.000  0.000  0.000  0.000  0.000  0.000  0.335
    3  0.000  0.002  0.002  0.002  0.000  0.000  0.000  0.000  0.000  0.000  0.000  0.000  0.000  0.000  0.000  0.000  0.005
    4  0.000  0.002  0.002  0.002  0.000  0.000  0.000  0.000  0.000  0.000  0.000  0.000  0.000  0.000  0.000  0.000  0.005
    5  0.000  0.001  0.000  0.007  0.000  0.000  0.000  0.000  0.000  0.000  0.000  0.000  0.000  0.000  0.000  0.000  0.007
    6  0.000  0.001  0.000  0.007  0.000  0.000  0.000  0.000  0.000  0.000  0.000  0.000  0.000  0.000  0.000  0.000  0.007
    7  0.000  0.000  0.002  0.002  0.000  0.000  0.000  0.000  0.000  0.000  0.000  0.000  0.000  0.000  0.000  0.000  0.004
    8  0.000  0.000  0.002  0.002  0.000  0.000  0.000  0.000  0.000  0.000  0.000  0.000  0.000  0.000  0.000  0.000  0.004
    9  0.000  0.000  0.001  0.002  0.000  0.000  0.000  0.000  0.000  0.000  0.000  0.000  0.000  0.000  0.000  0.000  0.003
   10  0.000  0.000  0.001  0.002  0.000  0.000  0.000  0.000  0.000  0.000  0.000  0.000  0.000  0.000  0.000  0.000  0.003
   11  0.000  0.008  0.018  0.001  0.000  0.000  0.000  0.000  0.000  0.000  0.000  0.000  0.000  0.000  0.000  0.000  0.028
   12  0.000  0.008  0.018  0.001  0.000  0.000  0.000  0.000  0.000  0.000  0.000  0.000  0.000  0.000  0.000  0.000  0.028
   13  0.000  0.014  0.001  0.001  0.000  0.000  0.000  0.000  0.000  0.000  0.000  0.000  0.000  0.000  0.000  0.000  0.016
   14  0.000  0.014  0.001  0.001  0.000  0.000  0.000  0.000  0.000  0.000  0.000  0.000  0.000  0.000  0.000  0.000  0.016
   15  0.000  0.000  0.000  0.000  0.000  0.000  0.000  0.000  0.000  0.000  0.000  0.000  0.000  0.000  0.000  0.000  0.001
   16  0.000  0.000  0.000  0.000  0.000  0.000  0.000  0.000  0.000  0.000  0.000  0.000  0.000  0.000  0.000  0.000  0.001
   17  0.001  0.000  0.001  0.000  0.000  0.000  0.000  0.000  0.000  0.000  0.001  0.001  0.001  0.000  0.001  0.000  0.006
   18  0.001  0.000  0.001  0.000  0.000  0.000  0.000  0.000  0.000  0.000  0.001  0.001  0.001  0.000  0.001  0.000  0.006
tot    0.001  0.447  0.301  0.050  0.000  0.001  0.000  0.000  0.001  0.000  0.001  0.002  0.002  0.000  0.003  0.000  0.810
```

The filled states of r²SCAN+U, per eV and atom, summed from VASP's projections with a Gaussian of standard deviation 0.15 eV, and the two spectra in barns per eV and atom, are below. Rows with next to no filled states are left out.

| Binding energy (eV) | F s | F p | Ge s | Ge p | Ge d | Ge f | Yb s | Yb p | Yb d | Yb f | At 1.5 keV | At 6 keV |
| --- | --- | --- | --- | --- | --- | --- | --- | --- | --- | --- | --- | --- |
| -0.2 | 0.000 | 0.078 | 0.000 | 0.000 | 0.000 | 0.000 | 0.000 | 0.000 | 0.000 | 0.001 | 44.9 | 0.29 |
| 0.0 | 0.000 | 0.434 | 0.000 | 0.000 | 0.000 | 0.001 | 0.000 | 0.000 | 0.002 | 0.006 | 104 | 0.691 |
| 0.2 | 0.000 | 0.731 | 0.000 | 0.000 | 0.001 | 0.001 | 0.000 | 0.001 | 0.004 | 0.011 | 167 | 1.15 |
| 0.4 | 0.001 | 0.837 | 0.000 | 0.001 | 0.001 | 0.001 | 0.000 | 0.002 | 0.006 | 0.013 | 221 | 1.56 |
| 0.6 | 0.001 | 1.016 | 0.000 | 0.001 | 0.002 | 0.002 | 0.000 | 0.002 | 0.006 | 0.017 | 275 | 1.94 |
| 0.8 | 0.001 | 1.213 | 0.000 | 0.001 | 0.003 | 0.004 | 0.000 | 0.002 | 0.007 | 0.025 | 332 | 2.33 |
| 1.0 | 0.001 | 1.264 | 0.000 | 0.002 | 0.005 | 0.008 | 0.001 | 0.003 | 0.008 | 0.029 | 385 | 2.76 |
| 1.2 | 0.002 | 1.147 | 0.000 | 0.002 | 0.005 | 0.009 | 0.001 | 0.004 | 0.009 | 0.038 | 444 | 3.28 |
| 1.4 | 0.002 | 1.034 | 0.001 | 0.002 | 0.006 | 0.008 | 0.002 | 0.006 | 0.012 | 0.055 | 525 | 3.98 |
| 1.6 | 0.002 | 0.939 | 0.001 | 0.001 | 0.009 | 0.007 | 0.002 | 0.008 | 0.015 | 0.073 | 644 | 4.9 |
| 1.8 | 0.003 | 0.842 | 0.001 | 0.001 | 0.013 | 0.006 | 0.003 | 0.010 | 0.016 | 0.093 | 872 | 6.32 |
| 2.0 | 0.003 | 0.787 | 0.001 | 0.002 | 0.019 | 0.004 | 0.003 | 0.010 | 0.017 | 0.159 | 1340 | 8.88 |
| 2.2 | 0.003 | 0.801 | 0.001 | 0.002 | 0.025 | 0.003 | 0.003 | 0.009 | 0.019 | 0.320 | 2010 | 12.4 |
| 2.4 | 0.003 | 0.805 | 0.001 | 0.002 | 0.027 | 0.002 | 0.003 | 0.008 | 0.022 | 0.493 | 2470 | 14.8 |
| 2.6 | 0.002 | 0.782 | 0.000 | 0.002 | 0.026 | 0.001 | 0.004 | 0.006 | 0.024 | 0.421 | 2250 | 13.5 |
| 2.8 | 0.002 | 0.691 | 0.000 | 0.002 | 0.022 | 0.001 | 0.005 | 0.004 | 0.022 | 0.198 | 1650 | 10 |
| 3.0 | 0.001 | 0.428 | 0.000 | 0.002 | 0.013 | 0.000 | 0.004 | 0.002 | 0.014 | 0.086 | 1730 | 10.1 |
| 3.2 | 0.001 | 0.138 | 0.000 | 0.003 | 0.004 | 0.000 | 0.001 | 0.001 | 0.005 | 0.327 | 3600 | 19.5 |
| 3.4 | 0.002 | 0.130 | 0.000 | 0.009 | 0.002 | 0.000 | 0.001 | 0.001 | 0.004 | 1.398 | 6520 | 34.8 |
| 3.6 | 0.001 | 0.142 | 0.001 | 0.008 | 0.003 | 0.000 | 0.001 | 0.001 | 0.004 | 1.880 | 7360 | 39.1 |
| 3.8 | 0.001 | 0.062 | 0.000 | 0.003 | 0.001 | 0.000 | 0.001 | 0.001 | 0.001 | 0.748 | 4970 | 26.7 |
| 4.0 | 0.002 | 0.110 | 0.000 | 0.018 | 0.000 | 0.001 | 0.000 | 0.001 | 0.002 | 0.100 | 2160 | 12.4 |
| 4.2 | 0.007 | 0.401 | 0.000 | 0.069 | 0.000 | 0.002 | 0.001 | 0.004 | 0.009 | 0.078 | 914 | 6.87 |
| 4.4 | 0.010 | 0.603 | 0.000 | 0.102 | 0.000 | 0.003 | 0.003 | 0.007 | 0.016 | 0.089 | 651 | 6.26 |
| 4.6 | 0.008 | 0.530 | 0.000 | 0.089 | 0.001 | 0.003 | 0.007 | 0.005 | 0.014 | 0.053 | 576 | 5.75 |
| 4.8 | 0.003 | 0.270 | 0.000 | 0.045 | 0.000 | 0.002 | 0.006 | 0.002 | 0.005 | 0.041 | 652 | 5.25 |
| 5.0 | 0.001 | 0.064 | 0.000 | 0.010 | 0.000 | 0.000 | 0.002 | 0.000 | 0.001 | 0.184 | 898 | 5.56 |
| 5.2 | 0.000 | 0.017 | 0.000 | 0.002 | 0.000 | 0.000 | 0.000 | 0.000 | 0.000 | 0.244 | 913 | 5.06 |
| 5.4 | 0.000 | 0.003 | 0.000 | 0.000 | 0.000 | 0.000 | 0.000 | 0.000 | 0.000 | 0.059 | 541 | 2.9 |
| 5.6 | 0.000 | 0.000 | 0.000 | 0.000 | 0.000 | 0.000 | 0.000 | 0.000 | 0.000 | 0.003 | 177 | 0.942 |
| 6.6 | 0.000 | 0.002 | 0.001 | 0.000 | 0.000 | 0.000 | 0.000 | 0.000 | 0.000 | 0.000 | 27.4 | 1.08 |
| 6.8 | 0.005 | 0.043 | 0.025 | 0.000 | 0.000 | 0.000 | 0.000 | 0.001 | 0.001 | 0.001 | 87.4 | 3.45 |
| 7.0 | 0.022 | 0.190 | 0.111 | 0.000 | 0.000 | 0.000 | 0.001 | 0.003 | 0.005 | 0.004 | 158 | 6.26 |
| 7.2 | 0.023 | 0.201 | 0.116 | 0.000 | 0.000 | 0.000 | 0.002 | 0.003 | 0.005 | 0.003 | 163 | 6.54 |
| 7.4 | 0.007 | 0.066 | 0.038 | 0.000 | 0.000 | 0.000 | 0.001 | 0.001 | 0.001 | 0.001 | 98.9 | 4.01 |
| 7.6 | 0.001 | 0.009 | 0.005 | 0.000 | 0.000 | 0.000 | 0.000 | 0.000 | 0.000 | 0.000 | 36 | 1.48 |
| 19.2 | 0.001 | 0.000 | 0.000 | 0.000 | 0.000 | 0.000 | 0.000 | 0.000 | 0.000 | 0.000 | 40.1 | 1.46 |
| 19.4 | 0.019 | 0.000 | 0.000 | 0.000 | 0.001 | 0.000 | 0.000 | 0.009 | 0.000 | 0.000 | 163 | 5.93 |
| 19.6 | 0.150 | 0.000 | 0.000 | 0.000 | 0.005 | 0.000 | 0.000 | 0.071 | 0.001 | 0.001 | 384 | 13.8 |
| 19.8 | 0.308 | 0.001 | 0.000 | 0.000 | 0.010 | 0.000 | 0.001 | 0.136 | 0.003 | 0.001 | 548 | 19.1 |
| 20.0 | 0.182 | 0.000 | 0.000 | 0.000 | 0.011 | 0.000 | 0.000 | 0.072 | 0.002 | 0.001 | 582 | 18.3 |
| 20.2 | 0.183 | 0.000 | 0.000 | 0.000 | 0.060 | 0.000 | 0.000 | 0.042 | 0.001 | 0.000 | 697 | 17.9 |
| 20.4 | 0.443 | 0.001 | 0.000 | 0.000 | 0.166 | 0.000 | 0.000 | 0.071 | 0.002 | 0.001 | 909 | 20.3 |
| 20.6 | 0.475 | 0.001 | 0.000 | 0.000 | 0.182 | 0.000 | 0.001 | 0.050 | 0.002 | 0.001 | 896 | 18.9 |
| 20.8 | 0.196 | 0.000 | 0.000 | 0.000 | 0.076 | 0.000 | 0.001 | 0.015 | 0.001 | 0.000 | 612 | 13.4 |
| 21.0 | 0.051 | 0.000 | 0.000 | 0.001 | 0.010 | 0.000 | 0.000 | 0.023 | 0.000 | 0.000 | 421 | 12.4 |
| 21.2 | 0.153 | 0.002 | 0.000 | 0.005 | 0.006 | 0.001 | 0.000 | 0.102 | 0.000 | 0.000 | 542 | 19.7 |
| 21.4 | 0.333 | 0.004 | 0.001 | 0.010 | 0.013 | 0.002 | 0.000 | 0.176 | 0.001 | 0.000 | 816 | 29.1 |
| 21.6 | 0.468 | 0.005 | 0.001 | 0.014 | 0.016 | 0.003 | 0.000 | 0.157 | 0.002 | 0.001 | 1010 | 33.4 |
| 21.8 | 0.577 | 0.004 | 0.002 | 0.017 | 0.015 | 0.004 | 0.001 | 0.111 | 0.002 | 0.001 | 1040 | 31.7 |
| 22.0 | 0.474 | 0.003 | 0.002 | 0.013 | 0.011 | 0.003 | 0.001 | 0.074 | 0.002 | 0.000 | 889 | 26.5 |
| 22.2 | 0.250 | 0.003 | 0.006 | 0.005 | 0.008 | 0.001 | 0.001 | 0.074 | 0.001 | 0.000 | 732 | 22.9 |
| 22.4 | 0.215 | 0.003 | 0.010 | 0.003 | 0.014 | 0.001 | 0.000 | 0.107 | 0.001 | 0.000 | 837 | 24.7 |
| 22.6 | 0.199 | 0.003 | 0.010 | 0.002 | 0.143 | 0.000 | 0.000 | 0.149 | 0.001 | 0.000 | 1480 | 33.4 |
| 22.8 | 0.172 | 0.004 | 0.006 | 0.002 | 1.109 | 0.000 | 0.000 | 0.241 | 0.000 | 0.000 | 2500 | 47.1 |
| 23.0 | 0.196 | 0.005 | 0.004 | 0.003 | 1.686 | 0.001 | 0.000 | 0.336 | 0.000 | 0.000 | 2930 | 57.3 |
| 23.2 | 0.235 | 0.003 | 0.006 | 0.003 | 0.479 | 0.001 | 0.000 | 0.357 | 0.000 | 0.000 | 2310 | 57.5 |
| 23.4 | 0.257 | 0.002 | 0.009 | 0.002 | 0.058 | 0.000 | 0.000 | 0.333 | 0.000 | 0.000 | 1480 | 49.4 |
| 23.6 | 0.191 | 0.002 | 0.007 | 0.001 | 0.038 | 0.000 | 0.000 | 0.232 | 0.000 | 0.000 | 1080 | 37.1 |
| 23.8 | 0.140 | 0.003 | 0.003 | 0.000 | 0.229 | 0.000 | 0.000 | 0.086 | 0.000 | 0.000 | 1120 | 26.3 |
| 24.0 | 0.271 | 0.007 | 0.001 | 0.000 | 0.685 | 0.000 | 0.000 | 0.061 | 0.000 | 0.000 | 1260 | 20.1 |
| 24.2 | 0.178 | 0.004 | 0.000 | 0.000 | 0.434 | 0.000 | 0.000 | 0.044 | 0.000 | 0.000 | 995 | 13.7 |
| 24.4 | 0.024 | 0.001 | 0.000 | 0.000 | 0.057 | 0.000 | 0.000 | 0.007 | 0.000 | 0.000 | 461 | 6.23 |
| 24.6 | 0.001 | 0.000 | 0.000 | 0.000 | 0.001 | 0.000 | 0.000 | 0.000 | 0.000 | 0.000 | 120 | 1.64 |

The peaks at 1.5 keV are below. A peak's place in LAK is the energy that has the same share of the electrons above it.

| Phase | Binding energy (eV) | In LAK (eV) | Height (b/eV per atom) | Made of |
| --- | --- | --- | --- | --- |
| YbGeF7 | 2.4 ± <0.1 | 2.4 | 2470 | Yb f 91% |
| YbGeF7 | 3.5 ± <0.1 | 3.5 | 7390 | Yb f 99% |
| YbGeF7 | 5.1 ± <0.1 | 5.1 | 962 | Yb f 97% |
| YbGeF7 | 7.1 ± 0.1 | 7.0 | 172 | Ge s 57%, F s 16%, F p 13% |
| YbGeF7 | 20.5 ± 0.4 | 20.9 | 947 | F s 61%, Ge d 28%, Yb p 11% |
| YbGeF7 | 21.7 ± 0.4 | 22.1 | 1050 | F s 70%, Yb p 25% |
| YbGeF7 | 23.0 ± 0.1 | 23.1 | 2930 | Ge d 68%, Yb p 21%, F s 11% |
| YbGeF7 | 24.0 ± 0.3 | 24.3 | 1260 | Ge d 64%, F s 24%, Yb p 12% |

### LaGeF7, a competing phase

In r²SCAN, on a 5×3×3 mesh, the highest filled level is at -1.0953 eV. The settings and the last cycles are below, and then, as a sample of VASP's projections, those of the highest filled band at the first k-point. The atoms are 28 F, 4 Ge, 4 La, in that order.

```
ENCUT = 500
ISMEAR = 0
SIGMA = 0.03
METAGGA = R2SCAN
LORBIT = 1
RWIGS = 0.85 1.2 1.45

       N       E                     dE             d eps       ncg     rms          rms(c)
DAV:   4    -0.386133578614E+03   -0.14936E-04   -0.20929E-05  4380   0.644E-02    0.755E-03
DAV:   5    -0.386133579279E+03   -0.66464E-06   -0.14882E-05  4380   0.508E-02
   1 F= -.38613358E+03 E0= -.38613358E+03  d E =-.345766E-28

band   148 # energy   -1.09531747 # occ.  2.00000000
ion      s     py     pz     px    dxy    dyz    dz2    dxz  x2-y2  fy3x2   fxyz   fyz2    fz3   fxz2   fzx2    fx3    tot
    1  0.000  0.002  0.000  0.000  0.000  0.000  0.000  0.000  0.000  0.000  0.000  0.000  0.000  0.000  0.000  0.000  0.002
    2  0.000  0.002  0.000  0.000  0.000  0.000  0.000  0.000  0.000  0.000  0.000  0.000  0.000  0.000  0.000  0.000  0.002
    3  0.000  0.002  0.000  0.000  0.000  0.000  0.000  0.000  0.000  0.000  0.000  0.000  0.000  0.000  0.000  0.000  0.002
    4  0.000  0.002  0.000  0.000  0.000  0.000  0.000  0.000  0.000  0.000  0.000  0.000  0.000  0.000  0.000  0.000  0.002
    5  0.000  0.009  0.002  0.003  0.000  0.000  0.000  0.000  0.000  0.000  0.000  0.000  0.000  0.000  0.000  0.000  0.014
    6  0.000  0.009  0.002  0.003  0.000  0.000  0.000  0.000  0.000  0.000  0.000  0.000  0.000  0.000  0.000  0.000  0.014
    7  0.000  0.009  0.002  0.003  0.000  0.000  0.000  0.000  0.000  0.000  0.000  0.000  0.000  0.000  0.000  0.000  0.014
    8  0.000  0.009  0.002  0.003  0.000  0.000  0.000  0.000  0.000  0.000  0.000  0.000  0.000  0.000  0.000  0.000  0.014
    9  0.000  0.000  0.001  0.003  0.000  0.000  0.000  0.000  0.000  0.000  0.000  0.000  0.000  0.000  0.000  0.000  0.004
   10  0.000  0.000  0.001  0.003  0.000  0.000  0.000  0.000  0.000  0.000  0.000  0.000  0.000  0.000  0.000  0.000  0.004
   11  0.000  0.000  0.001  0.003  0.000  0.000  0.000  0.000  0.000  0.000  0.000  0.000  0.000  0.000  0.000  0.000  0.004
   12  0.000  0.000  0.001  0.003  0.000  0.000  0.000  0.000  0.000  0.000  0.000  0.000  0.000  0.000  0.000  0.000  0.004
   13  0.000  0.004  0.001  0.000  0.000  0.000  0.000  0.000  0.000  0.000  0.000  0.000  0.000  0.000  0.000  0.000  0.006
   14  0.000  0.004  0.001  0.000  0.000  0.000  0.000  0.000  0.000  0.000  0.000  0.000  0.000  0.000  0.000  0.000  0.006
   15  0.000  0.004  0.001  0.000  0.000  0.000  0.000  0.000  0.000  0.000  0.000  0.000  0.000  0.000  0.000  0.000  0.006
   16  0.000  0.004  0.001  0.000  0.000  0.000  0.000  0.000  0.000  0.000  0.000  0.000  0.000  0.000  0.000  0.000  0.006
   17  0.000  0.006  0.000  0.007  0.000  0.000  0.000  0.000  0.000  0.000  0.000  0.000  0.000  0.000  0.000  0.000  0.012
   18  0.000  0.006  0.000  0.007  0.000  0.000  0.000  0.000  0.000  0.000  0.000  0.000  0.000  0.000  0.000  0.000  0.012
   19  0.000  0.006  0.000  0.007  0.000  0.000  0.000  0.000  0.000  0.000  0.000  0.000  0.000  0.000  0.000  0.000  0.012
   20  0.000  0.006  0.000  0.007  0.000  0.000  0.000  0.000  0.000  0.000  0.000  0.000  0.000  0.000  0.000  0.000  0.012
   21  0.000  0.001  0.005  0.000  0.000  0.000  0.000  0.000  0.000  0.000  0.000  0.000  0.000  0.000  0.000  0.000  0.006
   22  0.000  0.001  0.005  0.000  0.000  0.000  0.000  0.000  0.000  0.000  0.000  0.000  0.000  0.000  0.000  0.000  0.006
   23  0.000  0.001  0.005  0.000  0.000  0.000  0.000  0.000  0.000  0.000  0.000  0.000  0.000  0.000  0.000  0.000  0.006
   24  0.000  0.001  0.005  0.000  0.000  0.000  0.000  0.000  0.000  0.000  0.000  0.000  0.000  0.000  0.000  0.000  0.006
   25  0.000  0.097  0.010  0.046  0.000  0.000  0.000  0.000  0.000  0.000  0.000  0.000  0.000  0.000  0.000  0.000  0.153
   26  0.000  0.097  0.010  0.046  0.000  0.000  0.000  0.000  0.000  0.000  0.000  0.000  0.000  0.000  0.000  0.000  0.153
   27  0.000  0.097  0.010  0.046  0.000  0.000  0.000  0.000  0.000  0.000  0.000  0.000  0.000  0.000  0.000  0.000  0.153
   28  0.000  0.097  0.010  0.046  0.000  0.000  0.000  0.000  0.000  0.000  0.000  0.000  0.000  0.000  0.000  0.000  0.153
   29  0.000  0.000  0.000  0.000  0.000  0.000  0.000  0.000  0.000  0.000  0.000  0.000  0.000  0.000  0.000  0.000  0.000
   30  0.000  0.000  0.000  0.000  0.000  0.000  0.000  0.000  0.000  0.000  0.000  0.000  0.000  0.000  0.000  0.000  0.000
   31  0.000  0.000  0.000  0.000  0.000  0.000  0.000  0.000  0.000  0.000  0.000  0.000  0.000  0.000  0.000  0.000  0.000
   32  0.000  0.000  0.000  0.000  0.000  0.000  0.000  0.000  0.000  0.000  0.000  0.000  0.000  0.000  0.000  0.000  0.000
   33  0.000  0.000  0.000  0.002  0.000  0.000  0.000  0.000  0.000  0.000  0.000  0.000  0.000  0.000  0.000  0.000  0.004
   34  0.000  0.000  0.000  0.002  0.000  0.000  0.000  0.000  0.000  0.000  0.000  0.000  0.000  0.000  0.000  0.000  0.004
   35  0.000  0.000  0.000  0.002  0.000  0.000  0.000  0.000  0.000  0.000  0.000  0.000  0.000  0.000  0.000  0.000  0.004
   36  0.000  0.000  0.000  0.002  0.000  0.000  0.000  0.000  0.000  0.000  0.000  0.000  0.000  0.000  0.000  0.000  0.004
tot    0.001  0.474  0.074  0.248  0.000  0.001  0.001  0.000  0.001  0.000  0.001  0.000  0.000  0.000  0.000  0.001  0.803
```

In LAK, on a 5×3×3 mesh, the highest filled level is at -1.0589 eV. The settings and the last cycles are below, and then, as a sample of VASP's projections, those of the highest filled band at the first k-point. The atoms are 28 F, 4 Ge, 4 La, in that order.

```
ENCUT = 500
ISMEAR = 0
SIGMA = 0.03
METAGGA = LAK
LORBIT = 1
RWIGS = 0.85 1.2 1.45

       N       E                     dE             d eps       ncg     rms          rms(c)
DAV:  11     0.262935829101E+02   -0.57552E-04   -0.28263E-05  4380   0.839E-02    0.634E-03
DAV:  12     0.262935780822E+02   -0.48279E-05   -0.23314E-05  4380   0.763E-02
   1 F= 0.26293578E+02 E0= 0.26293578E+02  d E =-.206389E-26

band   148 # energy   -1.05894244 # occ.  2.00000000
ion      s     py     pz     px    dxy    dyz    dz2    dxz  x2-y2  fy3x2   fxyz   fyz2    fz3   fxz2   fzx2    fx3    tot
    1  0.000  0.002  0.000  0.000  0.000  0.000  0.000  0.000  0.000  0.000  0.000  0.000  0.000  0.000  0.000  0.000  0.002
    2  0.000  0.002  0.000  0.000  0.000  0.000  0.000  0.000  0.000  0.000  0.000  0.000  0.000  0.000  0.000  0.000  0.002
    3  0.000  0.002  0.000  0.000  0.000  0.000  0.000  0.000  0.000  0.000  0.000  0.000  0.000  0.000  0.000  0.000  0.002
    4  0.000  0.002  0.000  0.000  0.000  0.000  0.000  0.000  0.000  0.000  0.000  0.000  0.000  0.000  0.000  0.000  0.002
    5  0.000  0.009  0.002  0.003  0.000  0.000  0.000  0.000  0.000  0.000  0.000  0.000  0.000  0.000  0.000  0.000  0.014
    6  0.000  0.009  0.002  0.003  0.000  0.000  0.000  0.000  0.000  0.000  0.000  0.000  0.000  0.000  0.000  0.000  0.014
    7  0.000  0.009  0.002  0.003  0.000  0.000  0.000  0.000  0.000  0.000  0.000  0.000  0.000  0.000  0.000  0.000  0.014
    8  0.000  0.009  0.002  0.003  0.000  0.000  0.000  0.000  0.000  0.000  0.000  0.000  0.000  0.000  0.000  0.000  0.014
    9  0.000  0.000  0.001  0.003  0.000  0.000  0.000  0.000  0.000  0.000  0.000  0.000  0.000  0.000  0.000  0.000  0.004
   10  0.000  0.000  0.001  0.003  0.000  0.000  0.000  0.000  0.000  0.000  0.000  0.000  0.000  0.000  0.000  0.000  0.004
   11  0.000  0.000  0.001  0.003  0.000  0.000  0.000  0.000  0.000  0.000  0.000  0.000  0.000  0.000  0.000  0.000  0.004
   12  0.000  0.000  0.001  0.003  0.000  0.000  0.000  0.000  0.000  0.000  0.000  0.000  0.000  0.000  0.000  0.000  0.004
   13  0.000  0.004  0.001  0.000  0.000  0.000  0.000  0.000  0.000  0.000  0.000  0.000  0.000  0.000  0.000  0.000  0.005
   14  0.000  0.004  0.001  0.000  0.000  0.000  0.000  0.000  0.000  0.000  0.000  0.000  0.000  0.000  0.000  0.000  0.005
   15  0.000  0.004  0.001  0.000  0.000  0.000  0.000  0.000  0.000  0.000  0.000  0.000  0.000  0.000  0.000  0.000  0.005
   16  0.000  0.004  0.001  0.000  0.000  0.000  0.000  0.000  0.000  0.000  0.000  0.000  0.000  0.000  0.000  0.000  0.005
   17  0.000  0.006  0.000  0.007  0.000  0.000  0.000  0.000  0.000  0.000  0.000  0.000  0.000  0.000  0.000  0.000  0.013
   18  0.000  0.006  0.000  0.007  0.000  0.000  0.000  0.000  0.000  0.000  0.000  0.000  0.000  0.000  0.000  0.000  0.013
   19  0.000  0.006  0.000  0.007  0.000  0.000  0.000  0.000  0.000  0.000  0.000  0.000  0.000  0.000  0.000  0.000  0.013
   20  0.000  0.006  0.000  0.007  0.000  0.000  0.000  0.000  0.000  0.000  0.000  0.000  0.000  0.000  0.000  0.000  0.013
   21  0.000  0.001  0.005  0.000  0.000  0.000  0.000  0.000  0.000  0.000  0.000  0.000  0.000  0.000  0.000  0.000  0.006
   22  0.000  0.001  0.005  0.000  0.000  0.000  0.000  0.000  0.000  0.000  0.000  0.000  0.000  0.000  0.000  0.000  0.006
   23  0.000  0.001  0.005  0.000  0.000  0.000  0.000  0.000  0.000  0.000  0.000  0.000  0.000  0.000  0.000  0.000  0.006
   24  0.000  0.001  0.005  0.000  0.000  0.000  0.000  0.000  0.000  0.000  0.000  0.000  0.000  0.000  0.000  0.000  0.006
   25  0.000  0.097  0.009  0.046  0.000  0.000  0.000  0.000  0.000  0.000  0.000  0.000  0.000  0.000  0.000  0.000  0.153
   26  0.000  0.097  0.009  0.046  0.000  0.000  0.000  0.000  0.000  0.000  0.000  0.000  0.000  0.000  0.000  0.000  0.153
   27  0.000  0.097  0.009  0.046  0.000  0.000  0.000  0.000  0.000  0.000  0.000  0.000  0.000  0.000  0.000  0.000  0.153
   28  0.000  0.097  0.009  0.046  0.000  0.000  0.000  0.000  0.000  0.000  0.000  0.000  0.000  0.000  0.000  0.000  0.153
   29  0.000  0.000  0.000  0.000  0.000  0.000  0.000  0.000  0.000  0.000  0.000  0.000  0.000  0.000  0.000  0.000  0.000
   30  0.000  0.000  0.000  0.000  0.000  0.000  0.000  0.000  0.000  0.000  0.000  0.000  0.000  0.000  0.000  0.000  0.000
   31  0.000  0.000  0.000  0.000  0.000  0.000  0.000  0.000  0.000  0.000  0.000  0.000  0.000  0.000  0.000  0.000  0.000
   32  0.000  0.000  0.000  0.000  0.000  0.000  0.000  0.000  0.000  0.000  0.000  0.000  0.000  0.000  0.000  0.000  0.000
   33  0.000  0.000  0.000  0.002  0.000  0.000  0.000  0.000  0.000  0.000  0.000  0.000  0.000  0.000  0.000  0.000  0.004
   34  0.000  0.000  0.000  0.002  0.000  0.000  0.000  0.000  0.000  0.000  0.000  0.000  0.000  0.000  0.000  0.000  0.004
   35  0.000  0.000  0.000  0.002  0.000  0.000  0.000  0.000  0.000  0.000  0.000  0.000  0.000  0.000  0.000  0.000  0.004
   36  0.000  0.000  0.000  0.002  0.000  0.000  0.000  0.000  0.000  0.000  0.000  0.000  0.000  0.000  0.000  0.000  0.004
tot    0.001  0.475  0.072  0.249  0.000  0.001  0.001  0.000  0.001  0.000  0.001  0.000  0.000  0.000  0.000  0.001  0.802
```

The filled states of r²SCAN, per eV and atom, summed from VASP's projections with a Gaussian of standard deviation 0.15 eV, and the two spectra in barns per eV and atom, are below. Rows with next to no filled states are left out.

| Binding energy (eV) | F s | F p | Ge s | Ge p | Ge d | Ge f | La s | La p | La d | La f | At 1.5 keV | At 6 keV |
| --- | --- | --- | --- | --- | --- | --- | --- | --- | --- | --- | --- | --- |
| -0.4 | 0.000 | 0.002 | 0.000 | 0.000 | 0.000 | 0.000 | 0.000 | 0.000 | 0.000 | 0.000 | 8.69 | 0.0876 |
| -0.2 | 0.000 | 0.065 | 0.000 | 0.000 | 0.000 | 0.000 | 0.000 | 0.000 | 0.000 | 0.000 | 36.8 | 0.38 |
| 0.0 | 0.000 | 0.452 | 0.000 | 0.000 | 0.000 | 0.000 | 0.000 | 0.002 | 0.001 | 0.002 | 99.9 | 1.09 |
| 0.2 | 0.000 | 1.110 | 0.000 | 0.000 | 0.001 | 0.001 | 0.000 | 0.008 | 0.004 | 0.005 | 185 | 2.2 |
| 0.4 | 0.000 | 1.507 | 0.000 | 0.001 | 0.002 | 0.001 | 0.001 | 0.016 | 0.007 | 0.007 | 253 | 3.3 |
| 0.6 | 0.000 | 1.410 | 0.000 | 0.001 | 0.003 | 0.004 | 0.001 | 0.019 | 0.009 | 0.008 | 282 | 3.97 |
| 0.8 | 0.001 | 1.342 | 0.000 | 0.002 | 0.005 | 0.009 | 0.001 | 0.020 | 0.010 | 0.007 | 288 | 4.15 |
| 1.0 | 0.001 | 1.426 | 0.000 | 0.002 | 0.006 | 0.012 | 0.001 | 0.018 | 0.010 | 0.007 | 283 | 3.96 |
| 1.2 | 0.001 | 1.302 | 0.000 | 0.002 | 0.008 | 0.012 | 0.001 | 0.014 | 0.010 | 0.007 | 264 | 3.57 |
| 1.4 | 0.002 | 1.050 | 0.000 | 0.002 | 0.011 | 0.010 | 0.001 | 0.012 | 0.010 | 0.005 | 239 | 3.17 |
| 1.6 | 0.001 | 0.778 | 0.000 | 0.001 | 0.019 | 0.005 | 0.002 | 0.010 | 0.009 | 0.003 | 226 | 2.94 |
| 1.8 | 0.001 | 0.829 | 0.000 | 0.001 | 0.035 | 0.002 | 0.002 | 0.010 | 0.012 | 0.004 | 232 | 2.86 |
| 2.0 | 0.001 | 0.895 | 0.000 | 0.001 | 0.037 | 0.001 | 0.002 | 0.008 | 0.016 | 0.004 | 232 | 2.64 |
| 2.2 | 0.001 | 0.813 | 0.000 | 0.001 | 0.029 | 0.001 | 0.002 | 0.005 | 0.015 | 0.003 | 205 | 2.16 |
| 2.4 | 0.001 | 0.701 | 0.000 | 0.001 | 0.020 | 0.000 | 0.001 | 0.003 | 0.012 | 0.002 | 154 | 1.51 |
| 2.6 | 0.000 | 0.337 | 0.000 | 0.000 | 0.009 | 0.000 | 0.000 | 0.001 | 0.006 | 0.001 | 88.9 | 0.828 |
| 2.8 | 0.000 | 0.050 | 0.000 | 0.000 | 0.001 | 0.000 | 0.000 | 0.000 | 0.001 | 0.000 | 35.4 | 0.321 |
| 3.0 | 0.000 | 0.002 | 0.000 | 0.000 | 0.000 | 0.000 | 0.000 | 0.000 | 0.000 | 0.000 | 11.3 | 0.138 |
| 3.2 | 0.000 | 0.002 | 0.000 | 0.000 | 0.000 | 0.000 | 0.000 | 0.000 | 0.000 | 0.000 | 18.1 | 0.401 |
| 3.4 | 0.001 | 0.052 | 0.000 | 0.009 | 0.000 | 0.000 | 0.000 | 0.002 | 0.000 | 0.000 | 65.3 | 1.47 |
| 3.6 | 0.007 | 0.310 | 0.000 | 0.054 | 0.000 | 0.001 | 0.001 | 0.010 | 0.003 | 0.001 | 157 | 3.42 |
| 3.8 | 0.015 | 0.706 | 0.000 | 0.122 | 0.000 | 0.003 | 0.002 | 0.017 | 0.010 | 0.003 | 240 | 5.04 |
| 4.0 | 0.015 | 0.744 | 0.000 | 0.128 | 0.000 | 0.003 | 0.003 | 0.011 | 0.013 | 0.003 | 232 | 4.72 |
| 4.2 | 0.005 | 0.270 | 0.000 | 0.046 | 0.000 | 0.001 | 0.001 | 0.003 | 0.005 | 0.001 | 140 | 2.76 |
| 4.4 | 0.000 | 0.024 | 0.000 | 0.004 | 0.000 | 0.000 | 0.000 | 0.000 | 0.000 | 0.000 | 50.6 | 0.982 |
| 4.6 | 0.000 | 0.000 | 0.000 | 0.000 | 0.000 | 0.000 | 0.000 | 0.000 | 0.000 | 0.000 | 10.7 | 0.205 |
| 6.0 | 0.000 | 0.002 | 0.002 | 0.000 | 0.000 | 0.000 | 0.000 | 0.000 | 0.000 | 0.000 | 23.3 | 1.01 |
| 6.2 | 0.005 | 0.032 | 0.020 | 0.000 | 0.000 | 0.000 | 0.000 | 0.003 | 0.000 | 0.000 | 74.4 | 3.21 |
| 6.4 | 0.020 | 0.145 | 0.088 | 0.000 | 0.000 | 0.000 | 0.000 | 0.011 | 0.002 | 0.000 | 144 | 6.17 |
| 6.6 | 0.029 | 0.217 | 0.130 | 0.000 | 0.000 | 0.000 | 0.001 | 0.012 | 0.003 | 0.001 | 166 | 7.1 |
| 6.8 | 0.012 | 0.089 | 0.053 | 0.000 | 0.000 | 0.000 | 0.000 | 0.004 | 0.001 | 0.000 | 112 | 4.78 |
| 7.0 | 0.001 | 0.008 | 0.005 | 0.000 | 0.000 | 0.000 | 0.000 | 0.000 | 0.000 | 0.000 | 43.4 | 1.86 |
| 11.4 | 0.001 | 0.001 | 0.000 | 0.000 | 0.000 | 0.000 | 0.000 | 0.022 | 0.000 | 0.000 | 155 | 7.6 |
| 11.6 | 0.010 | 0.006 | 0.000 | 0.000 | 0.000 | 0.000 | 0.000 | 0.203 | 0.000 | 0.000 | 408 | 20 |
| 11.8 | 0.020 | 0.014 | 0.001 | 0.001 | 0.001 | 0.000 | 0.000 | 0.462 | 0.000 | 0.000 | 719 | 35.4 |
| 12.0 | 0.015 | 0.019 | 0.001 | 0.001 | 0.001 | 0.000 | 0.000 | 0.540 | 0.000 | 0.000 | 982 | 48.6 |
| 12.2 | 0.012 | 0.035 | 0.003 | 0.002 | 0.001 | 0.000 | 0.000 | 0.826 | 0.000 | 0.000 | 1070 | 53.1 |
| 12.4 | 0.006 | 0.026 | 0.002 | 0.001 | 0.001 | 0.000 | 0.000 | 0.565 | 0.000 | 0.000 | 819 | 40.7 |
| 12.6 | 0.001 | 0.005 | 0.000 | 0.000 | 0.000 | 0.000 | 0.000 | 0.098 | 0.000 | 0.000 | 389 | 19.4 |
| 12.8 | 0.000 | 0.000 | 0.000 | 0.000 | 0.000 | 0.000 | 0.000 | 0.003 | 0.000 | 0.000 | 108 | 5.38 |
| 19.8 | 0.001 | 0.000 | 0.000 | 0.000 | 0.001 | 0.000 | 0.000 | 0.000 | 0.000 | 0.000 | 111 | 1.8 |
| 20.0 | 0.058 | 0.000 | 0.000 | 0.000 | 0.025 | 0.000 | 0.000 | 0.000 | 0.000 | 0.000 | 443 | 7.27 |
| 20.2 | 0.471 | 0.000 | 0.000 | 0.000 | 0.202 | 0.000 | 0.002 | 0.003 | 0.001 | 0.000 | 1000 | 16.8 |
| 20.4 | 0.846 | 0.000 | 0.000 | 0.000 | 0.299 | 0.000 | 0.004 | 0.009 | 0.002 | 0.000 | 1330 | 23.3 |
| 20.6 | 0.626 | 0.000 | 0.000 | 0.000 | 0.095 | 0.000 | 0.004 | 0.015 | 0.002 | 0.001 | 1080 | 20.1 |
| 20.8 | 0.206 | 0.000 | 0.000 | 0.000 | 0.012 | 0.000 | 0.001 | 0.006 | 0.001 | 0.000 | 557 | 11.1 |
| 21.0 | 0.016 | 0.000 | 0.000 | 0.000 | 0.001 | 0.000 | 0.000 | 0.001 | 0.000 | 0.000 | 204 | 4.29 |
| 21.2 | 0.005 | 0.000 | 0.000 | 0.000 | 0.000 | 0.000 | 0.000 | 0.000 | 0.000 | 0.000 | 197 | 4.25 |
| 21.4 | 0.152 | 0.001 | 0.000 | 0.005 | 0.000 | 0.001 | 0.000 | 0.000 | 0.000 | 0.000 | 586 | 12.6 |
| 21.6 | 0.954 | 0.004 | 0.000 | 0.029 | 0.003 | 0.006 | 0.002 | 0.004 | 0.001 | 0.000 | 1160 | 25 |
| 21.8 | 1.230 | 0.005 | 0.000 | 0.037 | 0.003 | 0.008 | 0.003 | 0.007 | 0.001 | 0.000 | 1290 | 27.7 |
| 22.0 | 0.330 | 0.001 | 0.000 | 0.010 | 0.001 | 0.002 | 0.001 | 0.002 | 0.000 | 0.000 | 921 | 18 |
| 22.2 | 0.029 | 0.000 | 0.001 | 0.001 | 0.048 | 0.000 | 0.000 | 0.000 | 0.000 | 0.000 | 936 | 11.4 |
| 22.4 | 0.164 | 0.002 | 0.013 | 0.000 | 0.700 | 0.000 | 0.000 | 0.001 | 0.000 | 0.000 | 1770 | 15.7 |
| 22.6 | 0.435 | 0.006 | 0.035 | 0.000 | 1.747 | 0.000 | 0.001 | 0.002 | 0.000 | 0.000 | 2380 | 20.5 |
| 22.8 | 0.210 | 0.003 | 0.017 | 0.000 | 0.743 | 0.000 | 0.001 | 0.001 | 0.000 | 0.000 | 1780 | 15.5 |
| 23.0 | 0.019 | 0.000 | 0.001 | 0.000 | 0.054 | 0.000 | 0.000 | 0.000 | 0.000 | 0.000 | 764 | 6.74 |
| 23.2 | 0.003 | 0.000 | 0.000 | 0.000 | 0.010 | 0.000 | 0.000 | 0.000 | 0.000 | 0.000 | 405 | 3.57 |
| 23.4 | 0.067 | 0.002 | 0.000 | 0.000 | 0.208 | 0.000 | 0.000 | 0.000 | 0.000 | 0.000 | 748 | 6.52 |
| 23.6 | 0.258 | 0.009 | 0.000 | 0.000 | 0.795 | 0.000 | 0.001 | 0.001 | 0.000 | 0.000 | 1160 | 10.1 |
| 23.8 | 0.168 | 0.006 | 0.000 | 0.000 | 0.516 | 0.000 | 0.000 | 0.000 | 0.000 | 0.000 | 1000 | 8.72 |
| 24.0 | 0.019 | 0.001 | 0.000 | 0.000 | 0.057 | 0.000 | 0.000 | 0.000 | 0.000 | 0.000 | 466 | 4.06 |
| 24.2 | 0.000 | 0.000 | 0.000 | 0.000 | 0.001 | 0.000 | 0.000 | 0.000 | 0.000 | 0.000 | 117 | 1.02 |
| 28.6 | 0.000 | 0.000 | 0.000 | 0.000 | 0.000 | 0.000 | 0.007 | 0.000 | 0.000 | 0.000 | 118 | 8.16 |
| 28.8 | 0.002 | 0.000 | 0.000 | 0.000 | 0.000 | 0.000 | 0.141 | 0.000 | 0.000 | 0.000 | 342 | 23.6 |
| 29.0 | 0.006 | 0.000 | 0.000 | 0.000 | 0.000 | 0.000 | 0.506 | 0.000 | 0.000 | 0.000 | 537 | 37.1 |
| 29.2 | 0.004 | 0.000 | 0.000 | 0.000 | 0.000 | 0.000 | 0.322 | 0.000 | 0.000 | 0.000 | 458 | 31.6 |
| 29.4 | 0.000 | 0.000 | 0.000 | 0.000 | 0.000 | 0.000 | 0.036 | 0.000 | 0.000 | 0.000 | 212 | 14.6 |
| 29.6 | 0.000 | 0.000 | 0.000 | 0.000 | 0.000 | 0.000 | 0.001 | 0.000 | 0.000 | 0.000 | 53.2 | 3.67 |

The peaks at 1.5 keV are below. A peak's place in LAK is the energy that has the same share of the electrons above it.

| Phase | Binding energy (eV) | In LAK (eV) | Height (b/eV per atom) | Made of |
| --- | --- | --- | --- | --- |
| LaGeF7 | 0.8 ± <0.1 | 0.8 | 288 | F p 71%, La p 18% |
| LaGeF7 | 3.9 ± <0.1 | 3.9 | 250 | Ge p 39%, F p 34%, La p 12% |
| LaGeF7 | 6.6 ± 0.1 | 6.5 | 166 | Ge s 58%, F s 18%, F p 13% |
| LaGeF7 | 12.2 ± <0.1 | 12.2 | 1070 | La p 98% |
| LaGeF7 | 20.4 ± 0.5 | 20.9 | 1330 | F s 71%, Ge d 27% |
| LaGeF7 | 21.7 ± 0.6 | 22.3 | 1310 | F s 96% |
| LaGeF7 | 22.6 ± 0.2 | 22.8 | 2380 | Ge d 82%, F s 17% |
| LaGeF7 | 23.7 ± 0.3 | 24.0 | 1170 | Ge d 79%, F s 21% |
| LaGeF7 | 29.0 ± <0.1 | 29.0 | 537 | La s 99% |

### LaF3, a competing phase

In r²SCAN, on a 5×5×4 mesh, the highest filled level is at 3.0802 eV. The settings and the last cycles are below, and then, as a sample of VASP's projections, those of the highest filled band at the first k-point. The atoms are 18 F, 6 La, in that order.

```
ENCUT = 500
ISMEAR = 0
SIGMA = 0.03
METAGGA = R2SCAN
LORBIT = 1
RWIGS = 0.85 1.45

       N       E                     dE             d eps       ncg     rms          rms(c)
DAV:  13    -0.341378145308E+03    0.25458E-04   -0.77362E-04  6160   0.157E-01    0.125E-01
DAV:  14    -0.341378134341E+03    0.10967E-04   -0.47504E-05  3248   0.150E-01
   1 F= -.34137813E+03 E0= -.34137813E+03  d E =-.445085E-31

band    96 # energy    3.08017388 # occ.  2.00000000
ion      s     py     pz     px    dxy    dyz    dz2    dxz  x2-y2  fy3x2   fxyz   fyz2    fz3   fxz2   fzx2    fx3    tot
    1  0.000  0.000  0.000  0.000  0.000  0.000  0.000  0.000  0.000  0.000  0.000  0.000  0.000  0.000  0.000  0.000  0.000
    2  0.000  0.000  0.000  0.000  0.000  0.000  0.000  0.000  0.000  0.000  0.000  0.000  0.000  0.000  0.000  0.000  0.000
    3  0.000  0.000  0.013  0.000  0.000  0.000  0.000  0.000  0.000  0.000  0.000  0.000  0.000  0.000  0.000  0.000  0.013
    4  0.000  0.000  0.013  0.000  0.000  0.000  0.000  0.000  0.000  0.000  0.000  0.000  0.000  0.000  0.000  0.000  0.013
    5  0.000  0.000  0.013  0.000  0.000  0.000  0.000  0.000  0.000  0.000  0.000  0.000  0.000  0.000  0.000  0.000  0.013
    6  0.000  0.000  0.013  0.000  0.000  0.000  0.000  0.000  0.000  0.000  0.000  0.000  0.000  0.000  0.000  0.000  0.013
    7  0.000  0.000  0.061  0.000  0.000  0.000  0.000  0.000  0.000  0.000  0.000  0.000  0.000  0.000  0.000  0.000  0.062
    8  0.000  0.000  0.061  0.000  0.000  0.000  0.000  0.000  0.000  0.000  0.000  0.000  0.000  0.000  0.000  0.000  0.062
    9  0.000  0.001  0.061  0.000  0.000  0.000  0.000  0.000  0.000  0.000  0.000  0.000  0.000  0.000  0.000  0.000  0.062
   10  0.000  0.001  0.061  0.000  0.000  0.000  0.000  0.000  0.000  0.000  0.000  0.000  0.000  0.000  0.000  0.000  0.062
   11  0.000  0.000  0.061  0.000  0.000  0.000  0.000  0.000  0.000  0.000  0.000  0.000  0.000  0.000  0.000  0.000  0.062
   12  0.000  0.000  0.061  0.000  0.000  0.000  0.000  0.000  0.000  0.000  0.000  0.000  0.000  0.000  0.000  0.000  0.062
   13  0.000  0.000  0.061  0.000  0.000  0.000  0.000  0.000  0.000  0.000  0.000  0.000  0.000  0.000  0.000  0.000  0.062
   14  0.000  0.000  0.061  0.000  0.000  0.000  0.000  0.000  0.000  0.000  0.000  0.000  0.000  0.000  0.000  0.000  0.062
   15  0.000  0.001  0.061  0.000  0.000  0.000  0.000  0.000  0.000  0.000  0.000  0.000  0.000  0.000  0.000  0.000  0.062
   16  0.000  0.001  0.061  0.000  0.000  0.000  0.000  0.000  0.000  0.000  0.000  0.000  0.000  0.000  0.000  0.000  0.062
   17  0.000  0.000  0.061  0.000  0.000  0.000  0.000  0.000  0.000  0.000  0.000  0.000  0.000  0.000  0.000  0.000  0.062
   18  0.000  0.000  0.061  0.000  0.000  0.000  0.000  0.000  0.000  0.000  0.000  0.000  0.000  0.000  0.000  0.000  0.062
   19  0.000  0.000  0.006  0.000  0.000  0.000  0.000  0.000  0.000  0.000  0.000  0.000  0.001  0.000  0.000  0.000  0.008
   20  0.000  0.000  0.006  0.000  0.000  0.000  0.000  0.000  0.000  0.000  0.000  0.000  0.001  0.000  0.000  0.000  0.008
   21  0.000  0.000  0.006  0.000  0.000  0.000  0.000  0.000  0.000  0.000  0.000  0.000  0.001  0.000  0.000  0.000  0.008
   22  0.000  0.000  0.006  0.000  0.000  0.000  0.000  0.000  0.000  0.000  0.000  0.000  0.001  0.000  0.000  0.000  0.008
   23  0.000  0.000  0.006  0.000  0.000  0.000  0.000  0.000  0.000  0.000  0.000  0.000  0.001  0.000  0.000  0.000  0.008
   24  0.000  0.000  0.006  0.000  0.000  0.000  0.000  0.000  0.000  0.000  0.000  0.000  0.001  0.000  0.000  0.000  0.008
tot    0.000  0.003  0.823  0.003  0.001  0.000  0.000  0.000  0.001  0.000  0.000  0.001  0.004  0.001  0.000  0.000  0.839
```

In LAK, on a 5×5×4 mesh, the highest filled level is at 3.1708 eV. The settings and the last cycles are below, and then, as a sample of VASP's projections, those of the highest filled band at the first k-point. The atoms are 18 F, 6 La, in that order.

```
ENCUT = 500
ISMEAR = 0
SIGMA = 0.03
METAGGA = LAK
LORBIT = 1
RWIGS = 0.85 1.45

       N       E                     dE             d eps       ncg     rms          rms(c)
DAV:  22     0.801769155826E+02   -0.24214E-04   -0.80590E-06  3120   0.652E-02    0.542E-02
DAV:  23     0.801769006787E+02   -0.14904E-04   -0.82188E-06  3128   0.657E-02
   1 F= 0.80176901E+02 E0= 0.80176901E+02  d E =-.115125E-12

band    96 # energy    3.17083961 # occ.  2.00000000
ion      s     py     pz     px    dxy    dyz    dz2    dxz  x2-y2  fy3x2   fxyz   fyz2    fz3   fxz2   fzx2    fx3    tot
    1  0.000  0.000  0.000  0.000  0.000  0.000  0.000  0.000  0.000  0.000  0.000  0.000  0.000  0.000  0.000  0.000  0.000
    2  0.000  0.000  0.000  0.000  0.000  0.000  0.000  0.000  0.000  0.000  0.000  0.000  0.000  0.000  0.000  0.000  0.000
    3  0.000  0.000  0.013  0.000  0.000  0.000  0.000  0.000  0.000  0.000  0.000  0.000  0.000  0.000  0.000  0.000  0.013
    4  0.000  0.000  0.013  0.000  0.000  0.000  0.000  0.000  0.000  0.000  0.000  0.000  0.000  0.000  0.000  0.000  0.013
    5  0.000  0.000  0.013  0.000  0.000  0.000  0.000  0.000  0.000  0.000  0.000  0.000  0.000  0.000  0.000  0.000  0.013
    6  0.000  0.000  0.013  0.000  0.000  0.000  0.000  0.000  0.000  0.000  0.000  0.000  0.000  0.000  0.000  0.000  0.013
    7  0.000  0.000  0.061  0.000  0.000  0.000  0.000  0.000  0.000  0.000  0.000  0.000  0.000  0.000  0.000  0.000  0.062
    8  0.000  0.000  0.061  0.000  0.000  0.000  0.000  0.000  0.000  0.000  0.000  0.000  0.000  0.000  0.000  0.000  0.062
    9  0.000  0.001  0.061  0.000  0.000  0.000  0.000  0.000  0.000  0.000  0.000  0.000  0.000  0.000  0.000  0.000  0.062
   10  0.000  0.001  0.061  0.000  0.000  0.000  0.000  0.000  0.000  0.000  0.000  0.000  0.000  0.000  0.000  0.000  0.062
   11  0.000  0.000  0.061  0.000  0.000  0.000  0.000  0.000  0.000  0.000  0.000  0.000  0.000  0.000  0.000  0.000  0.062
   12  0.000  0.000  0.061  0.000  0.000  0.000  0.000  0.000  0.000  0.000  0.000  0.000  0.000  0.000  0.000  0.000  0.062
   13  0.000  0.000  0.061  0.000  0.000  0.000  0.000  0.000  0.000  0.000  0.000  0.000  0.000  0.000  0.000  0.000  0.062
   14  0.000  0.000  0.061  0.000  0.000  0.000  0.000  0.000  0.000  0.000  0.000  0.000  0.000  0.000  0.000  0.000  0.062
   15  0.000  0.001  0.061  0.000  0.000  0.000  0.000  0.000  0.000  0.000  0.000  0.000  0.000  0.000  0.000  0.000  0.062
   16  0.000  0.001  0.061  0.000  0.000  0.000  0.000  0.000  0.000  0.000  0.000  0.000  0.000  0.000  0.000  0.000  0.062
   17  0.000  0.000  0.061  0.000  0.000  0.000  0.000  0.000  0.000  0.000  0.000  0.000  0.000  0.000  0.000  0.000  0.062
   18  0.000  0.000  0.061  0.000  0.000  0.000  0.000  0.000  0.000  0.000  0.000  0.000  0.000  0.000  0.000  0.000  0.062
   19  0.000  0.000  0.006  0.000  0.000  0.000  0.000  0.000  0.000  0.000  0.000  0.000  0.001  0.000  0.000  0.000  0.008
   20  0.000  0.000  0.006  0.000  0.000  0.000  0.000  0.000  0.000  0.000  0.000  0.000  0.001  0.000  0.000  0.000  0.008
   21  0.000  0.000  0.006  0.000  0.000  0.000  0.000  0.000  0.000  0.000  0.000  0.000  0.001  0.000  0.000  0.000  0.008
   22  0.000  0.000  0.006  0.000  0.000  0.000  0.000  0.000  0.000  0.000  0.000  0.000  0.001  0.000  0.000  0.000  0.008
   23  0.000  0.000  0.006  0.000  0.000  0.000  0.000  0.000  0.000  0.000  0.000  0.000  0.001  0.000  0.000  0.000  0.008
   24  0.000  0.000  0.006  0.000  0.000  0.000  0.000  0.000  0.000  0.000  0.000  0.000  0.001  0.000  0.000  0.000  0.008
tot    0.000  0.003  0.823  0.003  0.001  0.000  0.000  0.000  0.001  0.000  0.000  0.001  0.004  0.001  0.000  0.000  0.839
```

The filled states of r²SCAN, per eV and atom, summed from VASP's projections with a Gaussian of standard deviation 0.15 eV, and the two spectra in barns per eV and atom, are below. Rows with next to no filled states are left out.

| Binding energy (eV) | F s | F p | La s | La p | La d | La f | At 1.5 keV | At 6 keV |
| --- | --- | --- | --- | --- | --- | --- | --- | --- |
| -0.4 | 0.000 | 0.001 | 0.000 | 0.000 | 0.000 | 0.000 | 5.54 | 0.105 |
| -0.2 | 0.000 | 0.020 | 0.000 | 0.001 | 0.000 | 0.000 | 28.7 | 0.521 |
| 0.0 | 0.000 | 0.235 | 0.000 | 0.006 | 0.001 | 0.001 | 93.6 | 1.63 |
| 0.2 | 0.000 | 0.950 | 0.000 | 0.019 | 0.005 | 0.006 | 199 | 3.39 |
| 0.4 | 0.001 | 1.632 | 0.001 | 0.030 | 0.010 | 0.012 | 291 | 4.99 |
| 0.6 | 0.001 | 1.525 | 0.001 | 0.031 | 0.014 | 0.012 | 325 | 5.82 |
| 0.8 | 0.001 | 1.247 | 0.001 | 0.033 | 0.015 | 0.012 | 324 | 6.2 |
| 1.0 | 0.001 | 1.243 | 0.002 | 0.036 | 0.018 | 0.015 | 329 | 6.59 |
| 1.2 | 0.001 | 1.329 | 0.003 | 0.037 | 0.025 | 0.018 | 341 | 6.94 |
| 1.4 | 0.001 | 1.333 | 0.003 | 0.037 | 0.030 | 0.018 | 341 | 7.07 |
| 1.6 | 0.001 | 1.109 | 0.003 | 0.036 | 0.029 | 0.015 | 322 | 6.91 |
| 1.8 | 0.001 | 1.004 | 0.004 | 0.035 | 0.030 | 0.013 | 295 | 6.55 |
| 2.0 | 0.002 | 0.891 | 0.006 | 0.029 | 0.030 | 0.011 | 266 | 5.96 |
| 2.2 | 0.001 | 0.747 | 0.006 | 0.023 | 0.030 | 0.008 | 239 | 5.33 |
| 2.4 | 0.001 | 0.719 | 0.007 | 0.018 | 0.034 | 0.007 | 226 | 4.93 |
| 2.6 | 0.002 | 0.790 | 0.009 | 0.017 | 0.042 | 0.007 | 216 | 4.55 |
| 2.8 | 0.001 | 0.679 | 0.006 | 0.013 | 0.043 | 0.005 | 182 | 3.65 |
| 3.0 | 0.000 | 0.409 | 0.002 | 0.006 | 0.031 | 0.002 | 121 | 2.28 |
| 3.2 | 0.000 | 0.147 | 0.000 | 0.002 | 0.013 | 0.001 | 59.9 | 1.04 |
| 3.4 | 0.000 | 0.022 | 0.000 | 0.000 | 0.002 | 0.000 | 20.7 | 0.333 |
| 3.6 | 0.000 | 0.001 | 0.000 | 0.000 | 0.000 | 0.000 | 4.69 | 0.0711 |
| 11.4 | 0.001 | 0.000 | 0.000 | 0.015 | 0.000 | 0.000 | 215 | 10.5 |
| 11.6 | 0.014 | 0.003 | 0.000 | 0.234 | 0.000 | 0.000 | 681 | 33.3 |
| 11.8 | 0.048 | 0.014 | 0.000 | 0.887 | 0.000 | 0.000 | 1360 | 66.5 |
| 12.0 | 0.049 | 0.023 | 0.000 | 1.184 | 0.000 | 0.000 | 1910 | 94 |
| 12.2 | 0.028 | 0.034 | 0.000 | 1.303 | 0.000 | 0.000 | 2170 | 108 |
| 12.4 | 0.015 | 0.048 | 0.000 | 1.502 | 0.000 | 0.000 | 2060 | 102 |
| 12.6 | 0.006 | 0.034 | 0.000 | 0.918 | 0.000 | 0.000 | 1430 | 71.7 |
| 12.8 | 0.001 | 0.007 | 0.000 | 0.168 | 0.000 | 0.000 | 653 | 32.6 |
| 13.0 | 0.000 | 0.000 | 0.000 | 0.007 | 0.000 | 0.000 | 180 | 9 |
| 20.2 | 0.001 | 0.000 | 0.000 | 0.000 | 0.000 | 0.000 | 65.7 | 1.42 |
| 20.4 | 0.044 | 0.000 | 0.000 | 0.000 | 0.000 | 0.000 | 297 | 6.42 |
| 20.6 | 0.423 | 0.000 | 0.001 | 0.002 | 0.001 | 0.001 | 805 | 17.5 |
| 20.8 | 1.074 | 0.000 | 0.004 | 0.005 | 0.003 | 0.001 | 1400 | 30.6 |
| 21.0 | 1.231 | 0.000 | 0.006 | 0.013 | 0.004 | 0.001 | 1730 | 38.1 |
| 21.2 | 1.127 | 0.000 | 0.007 | 0.020 | 0.003 | 0.001 | 1680 | 37.6 |
| 21.4 | 0.801 | 0.000 | 0.011 | 0.019 | 0.002 | 0.001 | 1440 | 33 |
| 21.6 | 0.831 | 0.000 | 0.009 | 0.026 | 0.002 | 0.000 | 1150 | 26.6 |
| 21.8 | 0.442 | 0.000 | 0.003 | 0.016 | 0.001 | 0.000 | 727 | 16.9 |
| 22.0 | 0.059 | 0.000 | 0.000 | 0.002 | 0.000 | 0.000 | 304 | 7.08 |
| 22.2 | 0.002 | 0.000 | 0.000 | 0.000 | 0.000 | 0.000 | 75.5 | 1.76 |
| 28.6 | 0.000 | 0.000 | 0.001 | 0.000 | 0.000 | 0.000 | 105 | 7.3 |
| 28.8 | 0.000 | 0.000 | 0.069 | 0.000 | 0.000 | 0.000 | 432 | 29.9 |
| 29.0 | 0.005 | 0.001 | 0.639 | 0.000 | 0.000 | 0.000 | 970 | 67.1 |
| 29.2 | 0.011 | 0.001 | 1.130 | 0.000 | 0.000 | 0.000 | 1200 | 83.2 |
| 29.4 | 0.005 | 0.000 | 0.410 | 0.000 | 0.000 | 0.000 | 826 | 57.1 |
| 29.6 | 0.001 | 0.000 | 0.033 | 0.000 | 0.000 | 0.000 | 315 | 21.8 |
| 29.8 | 0.000 | 0.000 | 0.001 | 0.000 | 0.000 | 0.000 | 67 | 4.63 |

The peaks at 1.5 keV are below. A peak's place in LAK is the energy that has the same share of the electrons above it.

| Phase | Binding energy (eV) | In LAK (eV) | Height (b/eV per atom) | Made of |
| --- | --- | --- | --- | --- |
| LaF3 | 1.3 ± <0.1 | 1.3 | 343 | F p 55%, La p 29% |
| LaF3 | 12.3 ± <0.1 | 12.3 | 2180 | La p 98% |
| LaF3 | 21.1 ± 0.6 | 21.7 | 1740 | F s 97% |
| LaF3 | 29.2 ± <0.1 | 29.2 | 1200 | La s 99% |

### Ge, a competing phase

In r²SCAN, on a 8×8×8 mesh, the highest filled level is at 2.7487 eV. The settings and the last cycles are below, and then, as a sample of VASP's projections, those of the highest filled band at the first k-point. The atoms are 2 Ge, in that order.

```
ENCUT = 500
ISMEAR = 0
SIGMA = 0.03
METAGGA = R2SCAN
LORBIT = 1
RWIGS = 1.2

       N       E                     dE             d eps       ncg     rms          rms(c)
DAV:   6    -0.277436999081E+02    0.27440E-05   -0.53114E-07  1176   0.125E-02    0.720E-03
DAV:   7    -0.277437017479E+02   -0.18398E-05   -0.19668E-07   928   0.736E-03
   1 F= -.27743702E+02 E0= -.27743702E+02  d E =-.146848E-22

band    14 # energy    2.74869584 # occ.  2.00000000
ion      s     py     pz     px    dxy    dyz    dz2    dxz  x2-y2    tot
    1  0.000  0.083  0.087  0.081  0.008  0.008  0.000  0.008  0.000  0.275
    2  0.000  0.083  0.087  0.081  0.008  0.008  0.000  0.008  0.000  0.275
tot    0.000  0.166  0.173  0.163  0.016  0.015  0.000  0.016  0.000  0.549
```

In LAK, on a 8×8×8 mesh, the highest filled level is at 3.0134 eV. The settings and the last cycles are below, and then, as a sample of VASP's projections, those of the highest filled band at the first k-point. The atoms are 2 Ge, in that order.

```
ENCUT = 500
ISMEAR = 0
SIGMA = 0.03
METAGGA = LAK
LORBIT = 1
RWIGS = 1.2

       N       E                     dE             d eps       ncg     rms          rms(c)
DAV:   8     0.249038821019E+02    0.13621E-04   -0.50275E-07   840   0.106E-02    0.704E-04
DAV:   9     0.249038829646E+02    0.86269E-06   -0.29259E-07   848   0.137E-02
   1 F= 0.24903883E+02 E0= 0.24903883E+02  d E =-.110210E-10

band    14 # energy    3.01337915 # occ.  1.99999998
ion      s     py     pz     px    dxy    dyz    dz2    dxz  x2-y2    tot
    1  0.000  0.113  0.019  0.116  0.002  0.011  0.000  0.011  0.000  0.272
    2  0.000  0.113  0.019  0.116  0.002  0.011  0.000  0.011  0.000  0.272
tot    0.000  0.226  0.038  0.231  0.004  0.023  0.000  0.022  0.000  0.545
```

The filled states of r²SCAN, per eV and atom, summed from VASP's projections with a Gaussian of standard deviation 0.15 eV, and the two spectra in barns per eV and atom, are below. Rows with next to no filled states are left out.

| Binding energy (eV) | Ge s | Ge p | Ge d | At 1.5 keV | At 6 keV |
| --- | --- | --- | --- | --- | --- |
| -0.2 | 0.000 | 0.003 | 0.000 | 7.7 | 0.161 |
| 0.0 | 0.000 | 0.011 | 0.001 | 21.6 | 0.454 |
| 0.2 | 0.000 | 0.039 | 0.003 | 42.7 | 0.902 |
| 0.4 | 0.000 | 0.071 | 0.006 | 57.4 | 1.22 |
| 0.6 | 0.000 | 0.033 | 0.003 | 66 | 1.41 |
| 0.8 | 0.000 | 0.077 | 0.005 | 87.3 | 1.89 |
| 1.0 | 0.000 | 0.126 | 0.008 | 112 | 2.45 |
| 1.2 | 0.000 | 0.078 | 0.004 | 143 | 3.18 |
| 1.4 | 0.004 | 0.187 | 0.010 | 205 | 4.66 |
| 1.6 | 0.008 | 0.291 | 0.015 | 260 | 5.94 |
| 1.8 | 0.004 | 0.237 | 0.012 | 266 | 6.14 |
| 2.0 | 0.006 | 0.193 | 0.009 | 269 | 6.44 |
| 2.2 | 0.028 | 0.286 | 0.013 | 298 | 7.45 |
| 2.4 | 0.032 | 0.272 | 0.012 | 316 | 8.06 |
| 2.6 | 0.021 | 0.256 | 0.010 | 322 | 8.15 |
| 2.8 | 0.024 | 0.303 | 0.012 | 335 | 8.3 |
| 3.0 | 0.015 | 0.350 | 0.011 | 319 | 7.76 |
| 3.2 | 0.004 | 0.227 | 0.006 | 256 | 6.21 |
| 3.4 | 0.007 | 0.112 | 0.003 | 220 | 5.56 |
| 3.6 | 0.034 | 0.232 | 0.007 | 249 | 6.64 |
| 3.8 | 0.038 | 0.282 | 0.009 | 269 | 7.32 |
| 4.0 | 0.025 | 0.155 | 0.005 | 244 | 6.86 |
| 4.2 | 0.049 | 0.173 | 0.006 | 223 | 6.47 |
| 4.4 | 0.035 | 0.189 | 0.006 | 189 | 5.53 |
| 4.6 | 0.014 | 0.077 | 0.002 | 124 | 3.74 |
| 4.8 | 0.026 | 0.022 | 0.002 | 66.5 | 2.26 |
| 5.0 | 0.013 | 0.008 | 0.001 | 38 | 1.53 |
| 5.2 | 0.008 | 0.003 | 0.000 | 42 | 1.87 |
| 5.4 | 0.048 | 0.021 | 0.002 | 72.8 | 3.29 |
| 5.6 | 0.082 | 0.040 | 0.004 | 92.4 | 4.17 |
| 5.8 | 0.039 | 0.020 | 0.002 | 80.8 | 3.65 |
| 6.0 | 0.021 | 0.009 | 0.001 | 77.2 | 3.53 |
| 6.2 | 0.081 | 0.034 | 0.003 | 96.8 | 4.46 |
| 6.4 | 0.074 | 0.033 | 0.003 | 100 | 4.63 |
| 6.6 | 0.032 | 0.013 | 0.001 | 93.2 | 4.31 |
| 6.8 | 0.060 | 0.025 | 0.002 | 118 | 5.5 |
| 7.0 | 0.125 | 0.049 | 0.004 | 163 | 7.68 |
| 7.2 | 0.128 | 0.046 | 0.004 | 190 | 8.98 |
| 7.4 | 0.124 | 0.046 | 0.004 | 202 | 9.55 |
| 7.6 | 0.129 | 0.050 | 0.003 | 225 | 10.7 |
| 7.8 | 0.192 | 0.072 | 0.005 | 253 | 12.1 |
| 8.0 | 0.173 | 0.056 | 0.004 | 254 | 12.3 |
| 8.2 | 0.166 | 0.040 | 0.004 | 227 | 11.2 |
| 8.4 | 0.148 | 0.034 | 0.004 | 174 | 8.68 |
| 8.6 | 0.054 | 0.012 | 0.001 | 106 | 5.3 |
| 8.8 | 0.019 | 0.004 | 0.000 | 68.5 | 3.47 |
| 9.0 | 0.057 | 0.010 | 0.001 | 77.6 | 3.97 |
| 9.2 | 0.102 | 0.017 | 0.002 | 87.9 | 4.52 |
| 9.4 | 0.037 | 0.006 | 0.001 | 75.4 | 3.89 |
| 9.6 | 0.031 | 0.004 | 0.001 | 83.6 | 4.37 |
| 9.8 | 0.105 | 0.013 | 0.002 | 135 | 7.12 |
| 10.0 | 0.187 | 0.023 | 0.003 | 184 | 9.71 |
| 10.2 | 0.142 | 0.017 | 0.002 | 199 | 10.5 |
| 10.4 | 0.151 | 0.015 | 0.003 | 211 | 11.2 |
| 10.6 | 0.213 | 0.019 | 0.003 | 232 | 12.4 |
| 10.8 | 0.182 | 0.016 | 0.003 | 244 | 13.1 |
| 11.0 | 0.204 | 0.016 | 0.003 | 256 | 13.8 |
| 11.2 | 0.257 | 0.019 | 0.003 | 250 | 13.5 |
| 11.4 | 0.148 | 0.010 | 0.002 | 206 | 11.2 |
| 11.6 | 0.116 | 0.008 | 0.001 | 165 | 9.02 |
| 11.8 | 0.127 | 0.007 | 0.001 | 155 | 8.49 |
| 12.0 | 0.146 | 0.008 | 0.001 | 148 | 8.15 |
| 12.2 | 0.103 | 0.005 | 0.001 | 124 | 6.86 |
| 12.4 | 0.063 | 0.002 | 0.000 | 102 | 5.65 |
| 12.6 | 0.098 | 0.003 | 0.000 | 92 | 5.15 |
| 12.8 | 0.067 | 0.002 | 0.000 | 77.1 | 4.33 |
| 13.0 | 0.044 | 0.001 | 0.000 | 54.8 | 3.09 |
| 13.2 | 0.031 | 0.000 | 0.000 | 33.4 | 1.89 |
| 13.4 | 0.007 | 0.000 | 0.000 | 15.4 | 0.875 |
| 13.6 | 0.001 | 0.000 | 0.000 | 4.68 | 0.266 |
| 24.6 | 0.000 | 0.000 | 0.002 | 644 | 3.4 |
| 24.8 | 0.000 | 0.000 | 0.200 | 3570 | 18.9 |
| 25.0 | 0.000 | 0.001 | 3.542 | 11500 | 60.8 |
| 25.2 | 0.003 | 0.002 | 14.488 | 22100 | 117 |
| 25.4 | 0.004 | 0.003 | 19.142 | 25900 | 137 |
| 25.6 | 0.002 | 0.003 | 10.285 | 18700 | 98.6 |
| 25.8 | 0.000 | 0.001 | 1.712 | 8240 | 43.5 |
| 26.0 | 0.000 | 0.000 | 0.062 | 2170 | 11.5 |

The peaks at 1.5 keV are below. A peak's place in LAK is the energy that has the same share of the electrons above it.

| Phase | Binding energy (eV) | In LAK (eV) | Height (b/eV per atom) | Made of |
| --- | --- | --- | --- | --- |
| Ge | 2.8 ± <0.1 | 2.8 | 335 | Ge p 87% |
| Ge | 3.8 ± 0.1 | 3.7 | 269 | Ge p 81%, Ge s 14% |
| Ge | 7.9 ± 0.1 | 7.8 | 258 | Ge s 75%, Ge p 22% |
| Ge | 11.1 ± <0.1 | 11.1 | 258 | Ge s 92% |
| Ge | 25.4 ± <0.1 | 25.4 | 25900 | Ge d 100% |

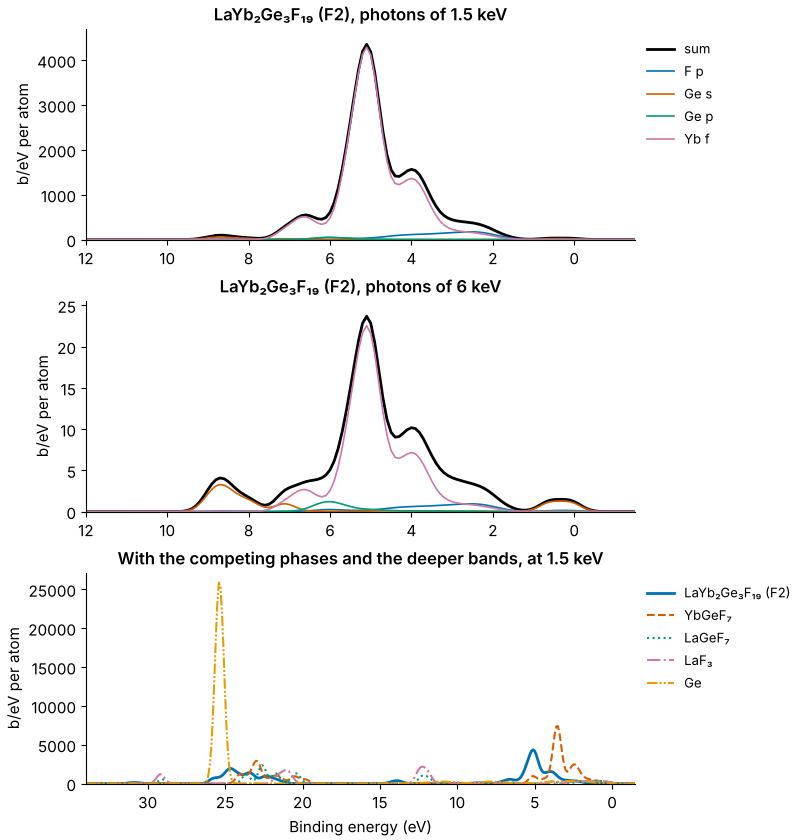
The valence photoemission of LaYb2Ge3F19 (F2) in r²SCAN+U without spin–orbit coupling, by orbital at two photon energies, and beside its competing phases. Each crystal's energies are counted from its own valence top, or Fermi level if it has no gap, and lines are drawn 0.6 eV wide. The first two panels are scaled to the upper band, so a deeper peak may run off them.


Each is the whole time from the start to the converged result. Like runs can differ several times over from one machine to another.

```
```

## X-ray absorption at the K edges of LaYb2Ge3F19, polymorph F2

At a K edge an X-ray lifts a 1s electron into the empty states that have p character at the same atom. The edge's place follows the atom's charge, and its shape the neighbours' arrangement, so it is a fingerprint of the site that needs no long-range order. An electron-loss spectrum at small angles has the same shape.

The hole pulls those states down, so it is put in. For each absorbing site a supercell is converged in r²SCAN at a cutoff of 450 eV, with the atoms held and one electron taken from that atom's 1s shell. With that density held, many more bands are found on a mesh at least as fine, and VASP sums the dipole transitions into the imaginary permittivity ε₂. It prints that multiplied by the factor CH_AMPLIFICATION, and the cross-section is σ = ωε₂V/c, with V the supercell's volume.

A transition's energy is the cost of making the hole, plus the empty level's own energy, which in a metal is counted from the Fermi level. That holds a constant of the absorber's PAW file, so only differences between crystals have meaning. The absorbing atom can have a fuller PAW file than the others, with its hole or without, so one supercell's energy and count of electrons can differ from one absorbing element to the next. The holes are made on sites that are picked to differ in the ground state's core levels and in neighbours, and each stands for the sites that are most like it in both. Quadrupole transitions, spin–orbit coupling, vibrations, multiplets and the hole's lifetime are left out.

Ordering of polymorph F2: F2-1, P1, 50 atoms, standing for orderings with 100% of the polymorph's weight at 300 K. In these runs Yb's 4f shell is frozen in the core, without spin or empty levels, as Yb³⁺ in F2-1 and Yb³⁺ in YbGeF7.

For reference, YbGeF7, LaGeF7, LaF3 and Ge are relaxed in the same way and put through the same calculation. They made up the lowest mixture of competing phases at 0 K in the learned potential of the structure search. DFT may favour another mixture, so a sample that split could hold other phases, with other spectra.

### LaYb2Ge3F19, polymorph F2, ordering F2-1

Within 0.02 Å its space group is P1, and its cell of 50 atoms has these vectors in Å, which fix x, y and z: a₁ = (7.8532, 0.0150, 0.0220); a₂ = (1.4165, 7.7732, 0.0036); a₃ = (3.5083, -0.3222, 11.0769). Each atom's number in VASP's tables for this cell (a supercell has its own), its site and its fractional coordinates are:

(This output is printed above, under “Field gradients and hyperfine fields at the nuclei of LaYb2Ge3F19, polymorph F2”.)

(This table is printed above, under “Field gradients and hyperfine fields at the nuclei of LaYb2Ge3F19, polymorph F2”.)

Its holes are made in a supercell of 100 atoms, in which a hole's images lie at least 10.1 Å away. The electron leaves the cell, whose charge a uniform background cancels.

With this electronic permittivity, from r²SCAN for independent particles, the images' energy is 0.785 eV.

```
  frequency dependent      REAL DIELECTRIC FUNCTION (independent particle, no local field effects) density-density
     E(ev)        X           Y           Z
  ------------------------------------------------
    0.000000    2.346711    2.368126    2.343453
```

Only the diagonal is shown and used.

A hole in F5's 1s shell, on a 2×2×2 mesh. The settings with the hole are below, and then the last cycles without it and with it.

(This output is printed above, under “Core-level photoemission of LaYb2Ge3F19, polymorph F2”.)

The transitions use 1140 bands on a 3×3×2 mesh, and are amplified 20000 times. These are VASP's rows round the strongest, with the energy in eV on its own scale and ε₂ along xx, yy and zz, cut of the off-diagonal columns, which aren't used:

```
    666.628703530760      0.000007809766      0.006052487444      0.000722046070
    666.652283345585      0.000079157651      0.061492368207      0.007331507892
    666.675863160409      0.000519322863      0.404320593408      0.048176877208
    666.699442975234      0.002204704318      1.719957334851      0.204820585682
    666.723022790058      0.006054399772      4.731851747938      0.563164347843
    666.746602604883      0.010750021536      8.415395651003      1.000999121318
    666.770182419707      0.012335437993      9.670283770659      1.149640879159
    666.793762234532      0.009142925802      7.176420763018      0.852716372584
    666.817342049356      0.004374982551      3.437651657712      0.408265824052
    666.840921864181      0.001350847129      1.062396640903      0.126114058087
    666.864501679005      0.000269005369      0.211727037804      0.025122345325
    666.888081493830      0.000034533278      0.027197932791      0.003225805496
    666.911661308654      0.000002856585      0.002251040389      0.000266879479
```

In the strongest row the mean of xx, yy and zz is 3.61, so before any further broadening σ = 666.8 eV × (3.61/20000) × 1351 Å³/(ħc = 1973.3 eV Å) = 8.24 Mb, as 1 Å² is 100 Mb. The table's scale differs from the bands' by a constant, and on theirs that row is at 3.39 eV.

With the PAW file's arbitrary constant, the hole changes the energy by (-1336.901) − (-1160.386) = -176.515 eV, and the lowest empty level is at 3.373 eV. So on the scale with that constant, which isn't the photon's energy, the transitions begin at -173.142 eV. This site stands for F2, F5, F20, F22, F31.

A hole in F6's 1s shell, on a 2×2×2 mesh. The settings with the hole are below, and then the last cycles without it and with it.

(This output is printed above, under “Core-level photoemission of LaYb2Ge3F19, polymorph F2”.)

The transitions use 1140 bands on a 3×3×2 mesh, and are amplified 20000 times. These are VASP's rows round the strongest, with the energy in eV on its own scale and ε₂ along xx, yy and zz, cut of the off-diagonal columns, which aren't used:

```
    671.170457081393      0.350311938951      0.086443694750      0.531168542458
    671.193899771809      0.252054748626      0.062304842267      0.453802174756
    671.217342462226      0.294776571520      0.035917581571      0.570394771372
    671.240785152643      0.525781192547      0.020860368957      1.032433424247
    671.264227843059      0.850953227921      0.018280292459      1.724136561147
    671.287670533476      1.070436713425      0.020012223918      2.237787787903
    671.311113223893      1.063900751544      0.019041607773      2.247613146865
    671.334555914310      0.910249259117      0.014469476405      1.883446384670
    671.357998604726      0.774300989129      0.009926272377      1.538518187100
    671.381441295143      0.713520985493      0.008226602532      1.377452071925
    671.404883985560      0.672560712937      0.008694132326      1.300961758223
    671.428326675977      0.601495407748      0.009377268594      1.197358773325
    671.451769366393      0.498550675434      0.009477369487      1.018057845859
```

In the strongest row the mean of xx, yy and zz is 1.11, so before any further broadening σ = 671.3 eV × (1.11/20000) × 1351 Å³/(ħc = 1973.3 eV Å) = 2.55 Mb, as 1 Å² is 100 Mb. The table's scale differs from the bands' by a constant, and on theirs that row is at 7.93 eV.

With the PAW file's arbitrary constant, the hole changes the energy by (-1337.624) − (-1160.368) = -177.256 eV, and the lowest empty level is at 3.664 eV. So on the scale with that constant, which isn't the photon's energy, the transitions begin at -173.592 eV. This site stands for F6, F21, F23.

A hole in F8's 1s shell, on a 2×2×2 mesh. The settings with the hole are below, and then the last cycles without it and with it.

(This output is printed above, under “Core-level photoemission of LaYb2Ge3F19, polymorph F2”.)

The transitions use 1140 bands on a 3×3×2 mesh, and are amplified 20000 times. These are VASP's rows round the strongest, with the energy in eV on its own scale and ε₂ along xx, yy and zz, cut of the off-diagonal columns, which aren't used:

```
    667.717137240408      0.004854230058      0.004402909127      0.000574475668
    667.740554227571      0.040015814831      0.031488485706      0.004579745645
    667.763971214733      0.218183082400      0.172470986141      0.025131305113
    667.787388201896      0.784698386866      0.625185280004      0.091013366031
    667.810805189059      1.870211504562      1.506218655640      0.218416393667
    667.834222176221      2.969689857020      2.425979949854      0.349053593620
    667.857639163384      3.159507399563      2.627336021016      0.373379325933
    667.881056150546      2.264069033391      1.922401905248      0.268597482050
    667.904473137709      1.096973202557      0.952904160112      0.130392706480
    667.927890124872      0.359928791483      0.319961575967      0.042779938874
    667.951307112034      0.079879761721      0.072566439054      0.009476604895
    667.974724099197      0.011946904338      0.011060830449      0.001412885539
    667.998141086359      0.001197683186      0.001126207991      0.000141100979
```

In the strongest row the mean of xx, yy and zz is 2.05, so before any further broadening σ = 667.9 eV × (2.05/20000) × 1351 Å³/(ħc = 1973.3 eV Å) = 4.69 Mb, as 1 Å² is 100 Mb. The table's scale differs from the bands' by a constant, and on theirs that row is at 4.47 eV.

With the PAW file's arbitrary constant, the hole changes the energy by (-1337.097) − (-1160.370) = -176.727 eV, and the lowest empty level is at 3.559 eV. So on the scale with that constant, which isn't the photon's energy, the transitions begin at -173.167 eV. This site stands for F8.

A hole in F11's 1s shell, on a 2×2×2 mesh. The settings with the hole are below, and then the last cycles without it and with it.

(This output is printed above, under “Core-level photoemission of LaYb2Ge3F19, polymorph F2”.)

The transitions use 1140 bands on a 3×3×2 mesh, and are amplified 20000 times. These are VASP's rows round the strongest, with the energy in eV on its own scale and ε₂ along xx, yy and zz, cut of the off-diagonal columns, which aren't used:

```
    666.077354802324      0.012430555823      0.000074058232      0.002105378725
    666.101004231861      0.112965054534      0.000673862061      0.019120168057
    666.124653661398      0.660759980516      0.003946296978      0.111763762336
    666.148303090935      2.487431756257      0.014872689190      0.420457517519
    666.171952520472      6.025744889865      0.036067286453      1.017891099312
    666.195601950010      9.391859153464      0.056271768249      1.585511822074
    666.219251379547      9.416514984901      0.056472600747      1.588710043920
    666.242900809084      6.072020010427      0.036447082688      1.023845784522
    666.266550238621      2.517559163766      0.015123982735      0.424267010574
    666.290199668158      0.671001925957      0.004034074629      0.113019544405
    666.313849097695      0.114936138754      0.000691495314      0.019349467200
    666.337498527232      0.012649351407      0.000076154275      0.002128511166
    666.361147956769      0.000894229935      0.000005387058      0.000150405891
```

In the strongest row the mean of xx, yy and zz is 3.69, so before any further broadening σ = 666.2 eV × (3.69/20000) × 1351 Å³/(ħc = 1973.3 eV Å) = 8.41 Mb, as 1 Å² is 100 Mb. The table's scale differs from the bands' by a constant, and on theirs that row is at 2.84 eV.

With the PAW file's arbitrary constant, the hole changes the energy by (-1336.311) − (-1160.382) = -175.928 eV, and the lowest empty level is at 2.817 eV. So on the scale with that constant, which isn't the photon's energy, the transitions begin at -173.112 eV. This site stands for F11, F13, F28, F37.

A hole in F15's 1s shell, on a 2×2×2 mesh. The settings with the hole are below, and then the last cycles without it and with it.

(This output is printed above, under “Core-level photoemission of LaYb2Ge3F19, polymorph F2”.)

The transitions use 1140 bands on a 3×3×2 mesh, and are amplified 20000 times. These are VASP's rows round the strongest, with the energy in eV on its own scale and ε₂ along xx, yy and zz, cut of the off-diagonal columns, which aren't used:

```
    670.759733954241      0.373354196609      0.160170292728      0.276037550220
    670.783054126329      0.342771450961      0.236277882194      0.168920465715
    670.806374298417      0.509763194360      0.548892800720      0.101904001836
    670.829694470505      0.981734917849      1.212280247942      0.093329769686
    670.853014642593      1.667247015281      2.061108255293      0.105965476145
    670.876334814681      2.289506426093      2.677694376551      0.107742572228
    670.899654986769      2.548501336953      2.780869006401      0.098651238541
    670.922975158858      2.323189111755      2.443085460774      0.089545540560
    670.946295330946      1.747576262816      1.903084893742      0.080909677920
    670.969615503034      1.111585603292      1.392031807705      0.069605837044
    670.992935675122      0.652962869467      1.054639253194      0.058567065104
    671.016255847210      0.430286638308      0.878974768541      0.052550439659
    671.039576019298      0.369886230960      0.763811852313      0.052625493067
```

In the strongest row the mean of xx, yy and zz is 1.81, so before any further broadening σ = 670.9 eV × (1.81/20000) × 1351 Å³/(ħc = 1973.3 eV Å) = 4.15 Mb, as 1 Å² is 100 Mb. The table's scale differs from the bands' by a constant, and on theirs that row is at 7.52 eV.

With the PAW file's arbitrary constant, the hole changes the energy by (-1338.338) − (-1160.370) = -177.969 eV, and the lowest empty level is at 4.178 eV. So on the scale with that constant, which isn't the photon's energy, the transitions begin at -173.791 eV. This site stands for F4, F15.

A hole in F25's 1s shell, on a 2×2×2 mesh. The settings with the hole are below, and then the last cycles without it and with it.

(This output is printed above, under “Core-level photoemission of LaYb2Ge3F19, polymorph F2”.)

The transitions use 1140 bands on a 3×3×2 mesh, and are amplified 20000 times. These are VASP's rows round the strongest, with the energy in eV on its own scale and ε₂ along xx, yy and zz, cut of the off-diagonal columns, which aren't used:

```
    666.302028645048      0.001361388009      0.000000172084      0.000047138064
    666.325674038923      0.017863256762      0.000002266421      0.000618531083
    666.349319432799      0.151214215389      0.000019243008      0.005235939243
    666.372964826674      0.825773693413      0.000105321554      0.028592657414
    666.396610220550      2.908854823265      0.000371565289      0.100715913827
    666.420255614425      6.608556109706      0.000844832862      0.228800613381
    666.443901008301      9.681061715178      0.001237805991      0.335151534868
    666.467546402176      9.142397202059      0.001168408721      0.316475590376
    666.491191796052      5.564044021639      0.000710394643      0.192587533493
    666.514837189927      2.181596534416      0.000278137440      0.075503379837
    666.538482583803      0.550886956346      0.000070106496      0.019063687126
    666.562127977678      0.089556969926      0.000011372975      0.003098814139
    666.585773371554      0.009369718459      0.000001187081      0.000324171416
```

In the strongest row the mean of xx, yy and zz is 3.34, so before any further broadening σ = 666.4 eV × (3.34/20000) × 1351 Å³/(ħc = 1973.3 eV Å) = 7.62 Mb, as 1 Å² is 100 Mb. The table's scale differs from the bands' by a constant, and on theirs that row is at 3.06 eV.

With the PAW file's arbitrary constant, the hole changes the energy by (-1336.496) − (-1160.377) = -176.119 eV, and the lowest empty level is at 3.059 eV. So on the scale with that constant, which isn't the photon's energy, the transitions begin at -173.061 eV. This site stands for F1, F3, F9, F10, F12, F16, F17, F18, F24, F25, F26, F32, F33, F36, F38.

A hole in F27's 1s shell, on a 2×2×2 mesh. The settings with the hole are below, and then the last cycles without it and with it.

(This output is printed above, under “Core-level photoemission of LaYb2Ge3F19, polymorph F2”.)

The transitions use 1140 bands on a 3×3×2 mesh, and are amplified 20000 times. These are VASP's rows round the strongest, with the energy in eV on its own scale and ε₂ along xx, yy and zz, cut of the off-diagonal columns, which aren't used:

```
    672.263680433080      0.093359627867      1.312837446671      0.042435651903
    672.287164357666      0.087916080420      1.461448362273      0.044049178463
    672.310648282252      0.103106730460      1.782268955884      0.042490263098
    672.334132206838      0.129594913455      2.097373955463      0.041339110873
    672.357616131424      0.156201036529      2.336654817302      0.047102817741
    672.381100056011      0.177978987109      2.481687761573      0.062347988860
    672.404583980597      0.193909817395      2.491386166852      0.079793772001
    672.428067905183      0.203200343944      2.295399801030      0.090077807575
    672.451551829769      0.205495392214      1.894104878875      0.094613398366
    672.475035754355      0.198209437195      1.433949100900      0.101555268229
    672.498519678941      0.177779682504      1.125556212188      0.110979415447
    672.522003603528      0.151733293823      1.075124121633      0.114735634735
    672.545487528114      0.139939894245      1.226176664371      0.111649098365
```

In the strongest row the mean of xx, yy and zz is 0.922, so before any further broadening σ = 672.4 eV × (0.922/20000) × 1351 Å³/(ħc = 1973.3 eV Å) = 2.12 Mb, as 1 Å² is 100 Mb. The table's scale differs from the bands' by a constant, and on theirs that row is at 9.02 eV.

With the PAW file's arbitrary constant, the hole changes the energy by (-1337.541) − (-1160.369) = -177.171 eV, and the lowest empty level is at 4.971 eV. So on the scale with that constant, which isn't the photon's energy, the transitions begin at -172.200 eV. This site stands for F14, F27, F29, F34.

A hole in F35's 1s shell, on a 2×2×2 mesh. The settings with the hole are below, and then the last cycles without it and with it.

(This output is printed above, under “Core-level photoemission of LaYb2Ge3F19, polymorph F2”.)

The transitions use 1140 bands on a 3×3×2 mesh, and are amplified 20000 times. These are VASP's rows round the strongest, with the energy in eV on its own scale and ε₂ along xx, yy and zz, cut of the off-diagonal columns, which aren't used:

```
    666.142706001193      0.001651085827      0.000011420457      0.000019920542
    666.166321187802      0.021912227467      0.000151501500      0.000264423322
    666.189936374411      0.186952478144      0.001292003489      0.002256387818
    666.213551561020      1.025317072083      0.007082383798      0.012376492405
    666.237166747629      3.614220011818      0.024952427374      0.043631349113
    666.260781934238      8.187319098727      0.056494539776      0.098845890112
    666.284397120847     11.917259799910      0.082186183631      0.143884781397
    666.308012307455     11.144288747664      0.076811285177      0.134555584293
    666.331627494064      6.694241667448      0.046112475894      0.080826128137
    666.355242680673      2.582584626543      0.017779172654      0.031181490544
    666.378857867282      0.639798397368      0.004401867749      0.007724477663
    666.402473053891      0.101765230990      0.000699726521      0.001228574941
    666.426088240500      0.010390999310      0.000071403698      0.000125438034
```

In the strongest row the mean of xx, yy and zz is 4.05, so before any further broadening σ = 666.3 eV × (4.05/20000) × 1351 Å³/(ħc = 1973.3 eV Å) = 9.23 Mb, as 1 Å² is 100 Mb. The table's scale differs from the bands' by a constant, and on theirs that row is at 2.90 eV.

With the PAW file's arbitrary constant, the hole changes the energy by (-1336.700) − (-1160.383) = -176.317 eV, and the lowest empty level is at 2.903 eV. So on the scale with that constant, which isn't the photon's energy, the transitions begin at -173.414 eV. This site stands for F7, F19, F30, F35.

A hole in Ge1's 1s shell, on a 2×2×2 mesh. The settings with the hole are below, and then the last cycles without it and with it.

```
ENCUT = 450
LREAL = Auto
NBANDS = 363
ISMEAR = 0
SIGMA = 0.03
METAGGA = R2SCAN
ICORELEVEL = 2
CLNT = 2
CLN = 1
CLL = 0
CLZ = 1
NELECT = 696.0

       N       E                     dE             d eps       ncg     rms          rms(c)
DAV:  10    -0.116041511830E+04   -0.15490E-03   -0.24931E-04  4365   0.704E-02    0.433E-02
DAV:  11    -0.116041511351E+04    0.47903E-05   -0.43602E-04  5685   0.639E-02
   1 F= -.11604151E+04 E0= -.11604151E+04  d E =-.534015E-31
the core state eigenenergies are
  77-  1s -11023.9863  2s  -1389.1239  2p  -1217.3958  3s   -173.1580  3p   -119.5039
       3d    -31.0382

       N       E                     dE             d eps       ncg     rms          rms(c)
DAV:  13    -0.833865372549E+03    0.26409E-03   -0.11563E-03  7350   0.109E-01    0.651E-02
DAV:  14    -0.833865274693E+03    0.97856E-04   -0.60286E-04  6660   0.854E-02
   1 F= -.83386527E+03 E0= -.83386527E+03  d E =-.680802E-31
```

The transitions use 1140 bands on a 3×3×2 mesh, and are amplified 5e+06 times. These are VASP's rows round the strongest, with the energy in eV on its own scale and ε₂ along xx, yy and zz, cut of the off-diagonal columns, which aren't used:

```
  10965.929780034157      0.313430854592      4.881389177020     11.623371437327
  10965.954353351943      0.270167183117      6.886347268999     11.702212345232
  10965.978926669730      0.303344835016     12.102351754998     10.132253214448
  10966.003499987515      0.440433231929     18.644099144764      8.559819381961
  10966.028073305302      0.691980769623     21.465467885701      9.054254343831
  10966.052646623088      1.093494019071     19.047025934091     12.693165193231
  10966.077219940873      1.540607921605     14.994486968963     17.617216410474
  10966.101793258660      1.675212335036     11.447649103856     19.059547166374
  10966.126366576445      1.296617313434      7.807976726130     14.673816092011
  10966.150939894233      0.706324662026      4.515559856837      7.970600274711
  10966.175513212018      0.308475361569      2.591659927990      3.502554047941
  10966.200086529803      0.165439391155      1.758894968962      1.956060413350
  10966.224659847590      0.123227710630      1.235006373434      1.554101071284
```

In the strongest row the mean of xx, yy and zz is 11.4, so before any further broadening σ = 10966.1 eV × (11.4/5e+06) × 1351 Å³/(ħc = 1973.3 eV Å) = 1.71 Mb, as 1 Å² is 100 Mb. The table's scale differs from the bands' by a constant, and on theirs that row is at 6.17 eV.

With the PAW file's arbitrary constant, the hole changes the energy by (-833.865) − (-1160.415) = 326.550 eV, and the lowest empty level is at 0.575 eV. So on the scale with that constant, which isn't the photon's energy, the transitions begin at 327.125 eV. This site stands for Ge1, Ge5.

A hole in Ge2's 1s shell, on a 2×2×2 mesh. The settings with the hole are below, and then the last cycles without it and with it.

```
ENCUT = 450
LREAL = Auto
NBANDS = 363
ISMEAR = 0
SIGMA = 0.03
METAGGA = R2SCAN
ICORELEVEL = 2
CLNT = 2
CLN = 1
CLL = 0
CLZ = 1
NELECT = 696.0

       N       E                     dE             d eps       ncg     rms          rms(c)
DAV:  10    -0.116040120608E+04   -0.14967E-03   -0.35244E-04  5130   0.712E-02    0.485E-02
DAV:  11    -0.116040118053E+04    0.25548E-04   -0.32736E-04  4890   0.612E-02
   1 F= -.11604012E+04 E0= -.11604012E+04  d E =-.192185E-30
the core state eigenenergies are
  77-  1s -11023.2324  2s  -1388.5222  2p  -1216.8017  3s   -171.9666  3p   -118.3079
       3d    -29.8716

       N       E                     dE             d eps       ncg     rms          rms(c)
DAV:  13    -0.832861755840E+03    0.17253E-03   -0.32411E-03  7635   0.148E-01    0.836E-02
DAV:  14    -0.832861662229E+03    0.93611E-04   -0.51558E-04  6075   0.741E-02
   1 F= -.83286166E+03 E0= -.83286166E+03  d E =-.198389E-17
```

The transitions use 1140 bands on a 3×3×2 mesh, and are amplified 5e+06 times. These are VASP's rows round the strongest, with the energy in eV on its own scale and ε₂ along xx, yy and zz, cut of the off-diagonal columns, which aren't used:

```
  10960.728790794657      0.002071281482      0.017182095769      0.011702278273
  10960.753364854661      0.023956534852      0.198722795017      0.135344167859
  10960.777938914665      0.170971136420      1.418189521935      0.965882820772
  10960.802512974671      0.752897448408      6.245054069206      4.253294106858
  10960.827087034675      2.045800870280     16.968902596845     11.556936779759
  10960.851661094681      3.430091029007     28.450321616253     19.376558851884
  10960.876235154685      3.548647808984     29.433146100337     20.045983278967
  10960.900809214691      2.265349954966     18.788947574452     12.796613317818
  10960.925383274694      0.892325042784      7.400901675434      5.040572375027
  10960.949957334700      0.216892268873      1.798803837383      1.225138553795
  10960.974531394704      0.032833035516      0.269839891042      0.184062166369
  10960.999105454710      0.009452181849      0.026371106138      0.023809644458
  10961.023679514714      0.083844052551      0.019687556666      0.089377666869
```

In the strongest row the mean of xx, yy and zz is 17.7, so before any further broadening σ = 10960.9 eV × (17.7/5e+06) × 1351 Å³/(ħc = 1973.3 eV Å) = 2.65 Mb, as 1 Å² is 100 Mb. The table's scale differs from the bands' by a constant, and on theirs that row is at 0.97 eV.

With the PAW file's arbitrary constant, the hole changes the energy by (-832.862) − (-1160.401) = 327.540 eV, and the lowest empty level is at 0.959 eV. So on the scale with that constant, which isn't the photon's energy, the transitions begin at 328.498 eV. This site stands for Ge2, Ge6.

A hole in Ge3's 1s shell, on a 2×2×2 mesh. The settings with the hole are below, and then the last cycles without it and with it.

```
ENCUT = 450
LREAL = Auto
NBANDS = 363
ISMEAR = 0
SIGMA = 0.03
METAGGA = R2SCAN
ICORELEVEL = 2
CLNT = 2
CLN = 1
CLL = 0
CLZ = 1
NELECT = 696.0

       N       E                     dE             d eps       ncg     rms          rms(c)
DAV:  10    -0.116041617560E+04   -0.17867E-03   -0.22726E-04  4395   0.634E-02    0.691E-02
DAV:  11    -0.116041613574E+04    0.39856E-04   -0.41372E-04  5565   0.652E-02
   1 F= -.11604161E+04 E0= -.11604161E+04  d E =-.714159E-30
the core state eigenenergies are
  77-  1s -11024.1498  2s  -1389.2960  2p  -1217.5662  3s   -173.3678  3p   -119.7153
       3d    -31.2559

       N       E                     dE             d eps       ncg     rms          rms(c)
DAV:  16    -0.833734965907E+03    0.10804E-03   -0.82627E-04  7770   0.996E-02    0.528E-02
DAV:  17    -0.833734935564E+03    0.30343E-04   -0.44159E-04  5760   0.631E-02
   1 F= -.83373494E+03 E0= -.83373494E+03  d E =-.407637E-22
```

The transitions use 1140 bands on a 3×3×2 mesh, and are amplified 5e+06 times. These are VASP's rows round the strongest, with the energy in eV on its own scale and ε₂ along xx, yy and zz, cut of the off-diagonal columns, which aren't used:

```
  10965.696864514142      0.753722125458      2.283243846376      1.251732884159
  10965.721447987164      0.837131020702      3.965011844828      1.438687582056
  10965.746031460187      0.836169976115      6.967710248826      1.469925134466
  10965.770614933208      0.803579051005     11.635863735762      1.532271828337
  10965.795198406231      0.850115984361     17.512392199118      1.992526185490
  10965.819781879252      1.069927943469     22.991163595953      3.136560723541
  10965.844365352275      1.446346733449     25.517171412667      4.738074651830
  10965.868948825297      1.767811040300     23.421680327275      5.988013855821
  10965.893532298320      1.770702037345     17.589708822534      6.259476130250
  10965.918115771343      1.429977486412     10.649176397616      5.855263416647
  10965.942699244364      1.054456021750      5.322839932966      5.682465820066
  10965.967282717387      0.950160584678      2.715482375550      6.094985780846
  10965.991866190408      1.049252099620      1.903290714868      6.816055396414
```

In the strongest row the mean of xx, yy and zz is 10.6, so before any further broadening σ = 10965.8 eV × (10.6/5e+06) × 1351 Å³/(ħc = 1973.3 eV Å) = 1.59 Mb, as 1 Å² is 100 Mb. The table's scale differs from the bands' by a constant, and on theirs that row is at 5.94 eV.

With the PAW file's arbitrary constant, the hole changes the energy by (-833.735) − (-1160.416) = 326.681 eV, and the lowest empty level is at 0.429 eV. So on the scale with that constant, which isn't the photon's energy, the transitions begin at 327.111 eV. This site stands for Ge3.

A hole in Ge4's 1s shell, on a 2×2×2 mesh. The settings with the hole are below, and then the last cycles without it and with it.

```
ENCUT = 450
LREAL = Auto
NBANDS = 363
ISMEAR = 0
SIGMA = 0.03
METAGGA = R2SCAN
ICORELEVEL = 2
CLNT = 2
CLN = 1
CLL = 0
CLZ = 1
NELECT = 696.0

       N       E                     dE             d eps       ncg     rms          rms(c)
DAV:  10    -0.116041583386E+04   -0.20492E-03   -0.36111E-04  5175   0.655E-02    0.527E-02
DAV:  11    -0.116041579608E+04    0.37782E-04   -0.38683E-04  5475   0.671E-02
   1 F= -.11604158E+04 E0= -.11604158E+04  d E =-.931282E-30
the core state eigenenergies are
  77-  1s -11023.6308  2s  -1388.7792  2p  -1217.0493  3s   -172.8470  3p   -119.1945
       3d    -30.7356

       N       E                     dE             d eps       ncg     rms          rms(c)
DAV:  13    -0.834310571332E+03    0.30734E-03   -0.96924E-04  6900   0.133E-01    0.505E-02
DAV:  14    -0.834310501728E+03    0.69604E-04   -0.56762E-04  6270   0.747E-02
   1 F= -.83431050E+03 E0= -.83431050E+03  d E =-.389740E-16
```

The transitions use 1140 bands on a 3×3×2 mesh, and are amplified 5e+06 times. These are VASP's rows round the strongest, with the energy in eV on its own scale and ε₂ along xx, yy and zz, cut of the off-diagonal columns, which aren't used:

```
  10966.156002958955      2.690753276208      0.039680836070      0.723997101241
  10966.180584609989      5.203205129989      0.042746269497      0.899276624993
  10966.205166261021     10.400592381593      0.049895399118      1.383032611813
  10966.229747912055     16.375692333915      0.071806565837      1.988751160061
  10966.254329563089     21.169242014167      0.115980669331      2.283232357678
  10966.278911214124     25.221266600872      0.184014182335      2.055066790262
  10966.303492865158     27.622397601432      0.252709166351      1.466768300155
  10966.328074516192     24.552561166090      0.281535940355      0.863782940220
  10966.352656167224     15.971953557426      0.261092242033      0.479957013879
  10966.377237818258      7.453449633265      0.210484353393      0.291950148191
  10966.401819469293      2.675079988948      0.140635236622      0.173899549525
  10966.426401120327      0.825738049963      0.070939519576      0.081240032084
  10966.450982771361      0.224277133144      0.033511204859      0.032742468076
```

In the strongest row the mean of xx, yy and zz is 9.78, so before any further broadening σ = 10966.3 eV × (9.78/5e+06) × 1351 Å³/(ħc = 1973.3 eV Å) = 1.47 Mb, as 1 Å² is 100 Mb. The table's scale differs from the bands' by a constant, and on theirs that row is at 6.40 eV.

With the PAW file's arbitrary constant, the hole changes the energy by (-834.311) − (-1160.416) = 326.105 eV, and the lowest empty level is at 1.038 eV. So on the scale with that constant, which isn't the photon's energy, the transitions begin at 327.143 eV. This site stands for Ge4.

### YbGeF7, a competing phase

Within 0.02 Å its space group is P21, and its cell of 18 atoms has these vectors in Å, which fix x, y and z: a₁ = (0.0000, -5.3009, 0.0000); a₂ = (-5.7019, 0.0000, -0.0204); a₃ = (1.5676, 0.0000, -7.6062). Each atom's number in VASP's tables for this cell (a supercell has its own), its site and its fractional coordinates are:

(This output is printed above, under “Field gradients and hyperfine fields at the nuclei of LaYb2Ge3F19, polymorph F2”.)

(This table is printed above, under “Field gradients and hyperfine fields at the nuclei of LaYb2Ge3F19, polymorph F2”.)

Its holes are made in a supercell of 72 atoms, in which a hole's images lie at least 10.2 Å away. The electron leaves the cell, whose charge a uniform background cancels.

With this electronic permittivity, from r²SCAN for independent particles, the images' energy is 0.976 eV.

```
  frequency dependent      REAL DIELECTRIC FUNCTION (independent particle, no local field effects) density-density
     E(ev)        X           Y           Z
  ------------------------------------------------
    0.000000    2.164328    2.165317    2.194689
```

Only the diagonal is shown and used.

A hole in F1's 1s shell, on a 3×3×2 mesh. The settings with the hole are below, and then the last cycles without it and with it.

(This output is printed above, under “Core-level photoemission of LaYb2Ge3F19, polymorph F2”.)

The transitions use 780 bands on a 3×3×3 mesh, and are amplified 20000 times. These are VASP's rows round the strongest, with the energy in eV on its own scale and ε₂ along xx, yy and zz, cut of the off-diagonal columns, which aren't used:

```
    670.104072555550      1.520397318552      0.895635683833      1.455686730370
    670.127594578271      1.660997360274      1.196733608004      2.044712520580
    670.151116600992      1.539566089226      1.436060833141      2.304269788996
    670.174638623713      1.169813020176      1.687936467779      1.946461798414
    670.198160646435      0.836861183708      2.414524901953      1.267012703698
    670.221682669156      0.800021521680      3.665514176872      0.747930924712
    670.245204691877      0.933996146400      4.443116786903      0.479595026546
    670.268726714598      0.922070582736      3.855176468006      0.307609365825
    670.292248737319      0.675968007412      2.392976602892      0.169647006086
    670.315770760040      0.372712073519      1.141549314207      0.086469123709
    670.339292782762      0.173200197357      0.498599931777      0.052505493491
    670.362814805483      0.086725948962      0.250017526270      0.045423860471
    670.386336828204      0.056512589828      0.157249117444      0.056001024920
```

In the strongest row the mean of xx, yy and zz is 1.95, so before any further broadening σ = 670.2 eV × (1.95/20000) × 920 Å³/(ħc = 1973.3 eV Å) = 3.05 Mb, as 1 Å² is 100 Mb. The table's scale differs from the bands' by a constant, and on theirs that row is at 6.86 eV.

With the PAW file's arbitrary constant, the hole changes the energy by (-1004.245) − (-827.452) = -176.794 eV, and the lowest empty level is at 4.050 eV. So on the scale with that constant, which isn't the photon's energy, the transitions begin at -172.744 eV. This site stands for F1.

A hole in F6's 1s shell, on a 3×3×2 mesh. The settings with the hole are below, and then the last cycles without it and with it.

(This output is printed above, under “Core-level photoemission of LaYb2Ge3F19, polymorph F2”.)

The transitions use 780 bands on a 3×3×3 mesh, and are amplified 20000 times. These are VASP's rows round the strongest, with the energy in eV on its own scale and ε₂ along xx, yy and zz, cut of the off-diagonal columns, which aren't used:

```
    665.713449526362      0.009216353056      0.004136573056      0.000115707003
    665.737136583811      0.076674164030      0.034486503253      0.000966996260
    665.760823641259      0.444505810690      0.200354786187      0.005633040203
    665.784510698707      1.785954548306      0.806525218239      0.022735548408
    665.808197756156      4.913458728934      2.222352841220      0.062795011433
    665.831884813604      9.129637881042      4.134387518471      0.117055398570
    665.855571871052     11.319612199498      5.131007313966      0.145512839911
    665.879258928501      9.279186414367      4.209288158016      0.119536804508
    665.902945985949      4.995710984461      2.267593553320      0.064469825877
    665.926633043397      1.758055119836      0.798418615608      0.022722072697
    665.950320100846      0.403009507258      0.183112478381      0.005215628828
    665.974007158294      0.060022364168      0.027283671903      0.000777715515
    665.997694215742      0.005796084341      0.002635719489      0.000075181710
```

In the strongest row the mean of xx, yy and zz is 5.53, so before any further broadening σ = 665.9 eV × (5.53/20000) × 920 Å³/(ħc = 1973.3 eV Å) = 8.59 Mb, as 1 Å² is 100 Mb. The table's scale differs from the bands' by a constant, and on theirs that row is at 2.47 eV.

With the PAW file's arbitrary constant, the hole changes the energy by (-1003.028) − (-827.468) = -175.560 eV, and the lowest empty level is at 2.437 eV. So on the scale with that constant, which isn't the photon's energy, the transitions begin at -173.122 eV. This site stands for F2, F3, F4, F5, F6, F7.

A hole in Ge1's 1s shell, on a 3×3×2 mesh. The settings with the hole are below, and then the last cycles without it and with it.

```
ENCUT = 450
LREAL = Auto
NBANDS = 259
ISMEAR = 0
SIGMA = 0.03
METAGGA = R2SCAN
ICORELEVEL = 2
CLNT = 2
CLN = 1
CLL = 0
CLZ = 1
NELECT = 496.0

       N       E                     dE             d eps       ncg     rms          rms(c)
DAV:   7    -0.827502941601E+03    0.62869E-04   -0.90408E-04  5049   0.103E-01    0.101E-01
DAV:   8    -0.827502907366E+03    0.34235E-04   -0.41404E-04  4851   0.478E-02
   1 F= -.82750291E+03 E0= -.82750291E+03  d E =-.135157E-26
the core state eigenenergies are
  57-  1s -11024.6929  2s  -1389.8281  2p  -1218.0999  3s   -173.8697  3p   -120.2157
       3d    -31.7498

       N       E                     dE             d eps       ncg     rms          rms(c)
DAV:  13    -0.500335619695E+03    0.23167E-03   -0.63339E-04  4815   0.107E-01    0.533E-02
DAV:  14    -0.500335571059E+03    0.48636E-04   -0.37875E-04  4221   0.675E-02
   1 F= -.50033557E+03 E0= -.50033557E+03  d E =-.770175E-19
```

The transitions use 780 bands on a 3×3×3 mesh, and are amplified 5e+06 times. These are VASP's rows round the strongest, with the energy in eV on its own scale and ε₂ along xx, yy and zz, cut of the off-diagonal columns, which aren't used:

```
  10965.630294814739      4.642849376189     18.357632538347      0.144675257305
  10965.654785001112      1.405757901676      5.202960090655      0.045221335377
  10965.679275187485      1.101872821397      1.128149662522      0.048474863157
  10965.703765373861      5.080152893705      1.362163421365      0.239342637800
  10965.728255560234     18.215395605691      4.539702564825      0.876871775880
  10965.752745746608     40.733674738852     10.098747764652      2.252713459661
  10965.777235932981     56.597377913313     13.963972404881      5.354676355204
  10965.801726119354     49.106780379152     11.999050669190     14.718935513563
  10965.826216305730     27.294678855322      6.448195983539     36.266599713248
  10965.850706492103     10.876034160605      2.241311072174     61.892358771355
  10965.875196678477      4.198497431685      0.585851626247     67.583777325282
  10965.899686864850      1.849654296997      0.164274478661     46.471119108016
  10965.924177051224      0.696623403463      0.052892192402     20.075063917823
```

In the strongest row the mean of xx, yy and zz is 25.3, so before any further broadening σ = 10965.8 eV × (25.3/5e+06) × 920 Å³/(ħc = 1973.3 eV Å) = 2.59 Mb, as 1 Å² is 100 Mb. The table's scale differs from the bands' by a constant, and on theirs that row is at 5.87 eV.

With the PAW file's arbitrary constant, the hole changes the energy by (-500.336) − (-827.503) = 327.167 eV, and the lowest empty level is at 0.052 eV. So on the scale with that constant, which isn't the photon's energy, the transitions begin at 327.219 eV. This site stands for Ge1.

### LaGeF7, a competing phase

Within 0.02 Å its space group is P21/c, and its cell of 36 atoms has these vectors in Å, which fix x, y and z: a₁ = (0.0000, -5.3309, 0.0000); a₂ = (-9.1069, 0.0000, -0.0115); a₃ = (-3.1638, 0.0000, -10.6328). Each atom's number in VASP's tables for this cell (a supercell has its own), its site and its fractional coordinates are:

(This output is printed above, under “Field gradients and hyperfine fields at the nuclei of LaYb2Ge3F19, polymorph F2”.)

(This table is printed above, under “Field gradients and hyperfine fields at the nuclei of LaYb2Ge3F19, polymorph F2”.)

Its holes are made in a supercell of 72 atoms, in which a hole's images lie at least 10.6 Å away. The electron leaves the cell, whose charge a uniform background cancels.

With this electronic permittivity, from r²SCAN for independent particles, the images' energy is 0.914 eV.

(This output is printed above, under “Core-level photoemission of LaYb2Ge3F19, polymorph F2”.)

A hole in F5's 1s shell, on a 2×2×2 mesh. The settings with the hole are below, and then the last cycles without it and with it.

(This output is printed above, under “Core-level photoemission of LaYb2Ge3F19, polymorph F2”.)

The transitions use 848 bands on a 3×3×3 mesh, and are amplified 20000 times. These are VASP's rows round the strongest, with the energy in eV on its own scale and ε₂ along xx, yy and zz, cut of the off-diagonal columns, which aren't used:

```
    667.258222650660      0.001273787525      0.001514676736      0.003409636756
    667.281487578648      0.012901121344      0.015335285382      0.034522589131
    667.304752506636      0.086409225810      0.102675053471      0.231153644007
    667.328017434623      0.381965113943      0.453704037428      1.021489100349
    667.351282362611      1.112093232954      1.320509359584      2.973231102333
    667.374547290599      2.128559001325      2.526660182505      5.689323062547
    667.397812218587      2.673701867514      3.172822149811      7.144735108207
    667.421077146574      2.200770942706      2.610900668988      5.879724833994
    667.444342074562      1.185547153167      1.406138391483      3.166796139788
    667.467607002550      0.417522697605      0.495100618409      1.115089185308
    667.490871930538      0.096043847217      0.113866697668      0.256469237851
    667.514136858525      0.014419868791      0.017092716041      0.038500828113
    667.537401786513      0.001412150033      0.001673636413      0.003769973766
```

In the strongest row the mean of xx, yy and zz is 4.33, so before any further broadening σ = 667.4 eV × (4.33/20000) × 1032 Å³/(ħc = 1973.3 eV Å) = 7.56 Mb, as 1 Å² is 100 Mb. The table's scale differs from the bands' by a constant, and on theirs that row is at 4.01 eV.

With the PAW file's arbitrary constant, the hole changes the energy by (-950.201) − (-773.227) = -176.974 eV, and the lowest empty level is at 3.998 eV. So on the scale with that constant, which isn't the photon's energy, the transitions begin at -172.977 eV. This site stands for F1, F2, F3, F4, F5, F6.

A hole in F7's 1s shell, on a 2×2×2 mesh. The settings with the hole are below, and then the last cycles without it and with it.

(This output is printed above, under “Core-level photoemission of LaYb2Ge3F19, polymorph F2”.)

The transitions use 848 bands on a 3×3×3 mesh, and are amplified 20000 times. These are VASP's rows round the strongest, with the energy in eV on its own scale and ε₂ along xx, yy and zz, cut of the off-diagonal columns, which aren't used:

```
    671.126621008988      0.315655575424      0.171168248029      1.929382017610
    671.149649280988      0.458515181842      0.194707462232      1.555055794725
    671.172677552988      0.839288435178      0.352606656284      1.189522848040
    671.195705824989      1.441031528183      0.743264313558      1.185954278578
    671.218734096989      1.975666995177      1.330398132744      1.367606015071
    671.241762368990      2.165230704113      1.948805676690      1.459421866397
    671.264790640990      2.050059196234      2.473377796670      1.437022122118
    671.287818912990      1.817408164757      2.774568695991      1.345971710398
    671.310847184991      1.463615809384      2.557812192615      1.117774988784
    671.333875456991      0.947360586382      1.759325014338      0.737332016914
    671.356903728992      0.445829355801      0.849151325579      0.358616958114
    671.379932000992      0.145183413955      0.279505729478      0.123752563088
    671.402960272993      0.032188087370      0.061998118529      0.029705819412
```

In the strongest row the mean of xx, yy and zz is 1.99, so before any further broadening σ = 671.3 eV × (1.99/20000) × 1032 Å³/(ħc = 1973.3 eV Å) = 3.49 Mb, as 1 Å² is 100 Mb. The table's scale differs from the bands' by a constant, and on theirs that row is at 7.88 eV.

With the PAW file's arbitrary constant, the hole changes the energy by (-951.514) − (-773.216) = -178.298 eV, and the lowest empty level is at 4.495 eV. So on the scale with that constant, which isn't the photon's energy, the transitions begin at -173.803 eV. This site stands for F7.

A hole in Ge1's 1s shell, on a 2×2×2 mesh. The settings with the hole are below, and then the last cycles without it and with it.

```
ENCUT = 450
LREAL = Auto
NBANDS = 267
ISMEAR = 0
SIGMA = 0.03
METAGGA = R2SCAN
ICORELEVEL = 2
CLNT = 2
CLN = 1
CLL = 0
CLZ = 1
NELECT = 512.0

       N       E                     dE             d eps       ncg     rms          rms(c)
DAV:  14    -0.773262389160E+03   -0.14782E-03   -0.88263E-04  4040   0.826E-02    0.458E-02
DAV:  15    -0.773262426905E+03   -0.37745E-04   -0.27266E-04  2592   0.523E-02
   1 F= -.77326243E+03 E0= -.77326243E+03  d E =-.332047E-27
the core state eigenenergies are
  57-  1s -11023.1878  2s  -1388.3368  2p  -1216.6067  3s   -172.4101  3p   -118.7578
       3d    -30.2997

       N       E                     dE             d eps       ncg     rms          rms(c)
DAV:  13    -0.447625459932E+03   -0.17243E-04   -0.88425E-04  6024   0.108E-01    0.523E-02
DAV:  14    -0.447625441356E+03    0.18577E-04   -0.12300E-04  2592   0.629E-02
   1 F= -.44762544E+03 E0= -.44762544E+03  d E =-.188869E-16
```

The transitions use 848 bands on a 3×3×3 mesh, and are amplified 5e+06 times. These are VASP's rows round the strongest, with the energy in eV on its own scale and ε₂ along xx, yy and zz, cut of the off-diagonal columns, which aren't used:

```
  10967.041789714047      5.358010563158      4.256961300513      7.207114300562
  10967.066322729039      8.729296919734      2.482966457844     11.155973387042
  10967.090855744031     11.045616160502      2.601242412688     14.851546734249
  10967.115388759023     12.514624863032      3.705447516022     19.947819666447
  10967.139921774015     14.503835941723      5.559191545050     26.400632350116
  10967.164454789006     17.446294001876      7.251536973616     29.745294140278
  10967.188987803998     21.628455935396      7.207021462297     26.119437348211
  10967.213520818990     27.375162881019      5.317145064543     18.033446893489
  10967.238053833982     30.649078432789      3.553465162290     11.029527476521
  10967.262586848974     25.440631520235      4.108412671071      7.074988785197
  10967.287119863966     14.355816870081      8.147663708176      5.473488449707
  10967.311652878958      5.617239125306     13.891886627530      5.331255925787
  10967.336185893950      2.026728750611     16.586484489125      5.142554397933
```

In the strongest row the mean of xx, yy and zz is 18.3, so before any further broadening σ = 10967.2 eV × (18.3/5e+06) × 1032 Å³/(ħc = 1973.3 eV Å) = 2.1 Mb, as 1 Å² is 100 Mb. The table's scale differs from the bands' by a constant, and on theirs that row is at 7.28 eV.

With the PAW file's arbitrary constant, the hole changes the energy by (-447.625) − (-773.262) = 325.637 eV, and the lowest empty level is at 1.520 eV. So on the scale with that constant, which isn't the photon's energy, the transitions begin at 327.157 eV. This site stands for Ge1.

### LaF3, a competing phase

Within 0.02 Å its space group is P-3c1, and its cell of 24 atoms has these vectors in Å, which fix x, y and z: a₁ = (7.1498, 0.0000, 0.0000); a₂ = (-3.5749, 6.1919, 0.0000); a₃ = (0.0000, 0.0000, 7.3185). Each atom's number in VASP's tables for this cell (a supercell has its own), its site and its fractional coordinates are:

(This output is printed above, under “Field gradients and hyperfine fields at the nuclei of LaYb2Ge3F19, polymorph F2”.)

(This table is printed above, under “Field gradients and hyperfine fields at the nuclei of LaYb2Ge3F19, polymorph F2”.)

Its holes are made in a supercell of 72 atoms, in which a hole's images lie at least 10.2 Å away. The electron leaves the cell, whose charge a uniform background cancels.

With this electronic permittivity, from r²SCAN for independent particles, the images' energy is 0.751 eV.

(This output is printed above, under “Core-level photoemission of LaYb2Ge3F19, polymorph F2”.)

A hole in F2's 1s shell, on a 2×2×2 mesh. The settings with the hole are below, and then the last cycles without it and with it.

(This output is printed above, under “Core-level photoemission of LaYb2Ge3F19, polymorph F2”.)

The transitions use 848 bands on a 3×3×3 mesh, and are amplified 20000 times. These are VASP's rows round the strongest, with the energy in eV on its own scale and ε₂ along xx, yy and zz, cut of the off-diagonal columns, which aren't used:

```
    673.923272359356      0.016552450049      0.016552450049      0.001405396351
    673.945620790279      0.097455703312      0.097455703312      0.008686275955
    673.967969221202      0.394091126414      0.394091126418      0.038672691851
    673.990317652126      1.098624217450      1.098624217459      0.131683486473
    674.012666083049      2.118702566940      2.118702566958      0.374506620152
    674.035014513972      2.836193064784      2.836193064807      0.944454978066
    674.057362944895      2.648644246153      2.648644246174      2.053164013618
    674.079711375818      1.747153710336      1.747153710350      3.579228161303
    674.102059806741      0.843539195769      0.843539195775      4.770587226249
    674.124408237665      0.325287610690      0.325287610692      4.799999317792
    674.146756668588      0.114789805188      0.114789805189      3.664053718989
    674.169105099511      0.040981983248      0.040981983248      2.133606572808
    674.191453530434      0.025681858988      0.025681858988      0.944492730931
```

In the strongest row the mean of xx, yy and zz is 2.45, so before any further broadening σ = 674.1 eV × (2.45/20000) × 972 Å³/(ħc = 1973.3 eV Å) = 4.07 Mb, as 1 Å² is 100 Mb. The table's scale differs from the bands' by a constant, and on theirs that row is at 10.67 eV.

With the PAW file's arbitrary constant, the hole changes the energy by (-1210.162) − (-1028.863) = -181.299 eV, and the lowest empty level is at 8.463 eV. So on the scale with that constant, which isn't the photon's energy, the transitions begin at -172.836 eV. This site stands for F1, F2.

A hole in F3's 1s shell, on a 2×2×2 mesh. The settings with the hole are below, and then the last cycles without it and with it.

(This output is printed above, under “Core-level photoemission of LaYb2Ge3F19, polymorph F2”.)

The transitions use 848 bands on a 3×3×3 mesh, and are amplified 20000 times. These are VASP's rows round the strongest, with the energy in eV on its own scale and ε₂ along xx, yy and zz, cut of the off-diagonal columns, which aren't used:

```
    673.759722353840      0.000735164541      0.001775849244      0.000102810100
    673.781984411986      0.006565529621      0.015974691594      0.000928826798
    673.804246470131      0.040173814613      0.098917162047      0.005786883622
    673.826508528277      0.166876894186      0.417877014335      0.024651339563
    673.848770586423      0.471724235762      1.208690999196      0.072077687755
    673.871032644569      0.910245900918      2.403384105625      0.145247997727
    673.893294702714      1.203296178050      3.298568164484      0.202491352502
    673.915556760860      1.094028360390      3.135692568620      0.195843446365
    673.937818819006      0.686736991488      2.069403993851      0.131575083089
    673.960080877151      0.298611698645      0.948731398973      0.061374041721
    673.982342935297      0.090738748562      0.302018917500      0.019862145962
    674.004604993443      0.025407637412      0.068667263634      0.004722719560
    674.026867051589      0.047611982430      0.024706625092      0.002608364950
```

In the strongest row the mean of xx, yy and zz is 1.57, so before any further broadening σ = 673.9 eV × (1.57/20000) × 972 Å³/(ħc = 1973.3 eV Å) = 2.6 Mb, as 1 Å² is 100 Mb. The table's scale differs from the bands' by a constant, and on theirs that row is at 10.51 eV.

With the PAW file's arbitrary constant, the hole changes the energy by (-1210.507) − (-1028.854) = -181.653 eV, and the lowest empty level is at 8.532 eV. So on the scale with that constant, which isn't the photon's energy, the transitions begin at -173.120 eV. This site stands for F3.

### Ge, a competing phase

Within 0.02 Å its space group is Fd-3m, and its cell of 2 atoms has these vectors in Å, which fix x, y and z: a₁ = (0.0000, 2.8276, 2.8276); a₂ = (2.8276, 0.0000, 2.8276); a₃ = (2.8276, 2.8276, 0.0000). Each atom's number in VASP's tables for this cell (a supercell has its own), its site and its fractional coordinates are:

```
  1 Ge1   0.50000 0.50000 0.50000
  2 Ge1   0.75000 0.75000 0.75000
```

| Site | Atoms in the cell | Neighbours (within 1.2 times either atom's nearest, as they are or scaled by covalent radii, with no atom but hydrogen between; a cation among anions lists only those) |
| --- | --- | --- |
| Ge1 | 2 | 4 Ge at 2.45 Å |

Its holes are made in a supercell of 26 atoms, in which a hole's images lie at least 8.9 Å away. The electron leaves the cell, whose charge a uniform background cancels.

With this electronic permittivity, from r²SCAN for independent particles, the images' energy is 0.089 eV.

(This output is printed above, under “Core-level photoemission of LaYb2Ge3F19, polymorph F2”.)

A hole in Ge1's 1s shell, on a 3×3×3 mesh. The settings with the hole are below, and then the last cycles without it and with it.

```
ENCUT = 450
LREAL = Auto
NBANDS = 60
ISMEAR = 0
SIGMA = 0.03
METAGGA = R2SCAN
ICORELEVEL = 2
CLNT = 1
CLN = 1
CLL = 0
CLZ = 1
NELECT = 104.0

       N       E                     dE             d eps       ncg     rms          rms(c)
DAV:   4    -0.360401137989E+03   -0.23487E-04   -0.11294E-04   856   0.423E-02    0.257E-02
DAV:   5    -0.360401131311E+03    0.66778E-05   -0.15128E-05   528   0.211E-02
   1 F= -.36040113E+03 E0= -.36040113E+03  d E =-.379278E-15
the core state eigenenergies are
   1-  1s -11020.9391  2s  -1386.3590  2p  -1214.6245  3s   -169.8504  3p   -116.1916
       3d    -27.7998

       N       E                     dE             d eps       ncg     rms          rms(c)
DAV:  10    -0.379520738234E+02    0.16121E-03   -0.10378E-03   856   0.106E-01    0.346E-02
DAV:  11    -0.379520913953E+02   -0.17572E-04   -0.19383E-04   856   0.501E-02
   1 F= -.37952091E+02 E0= -.37952091E+02  d E =-.487551E-16
```

The transitions use 384 bands on a 4×4×4 mesh, and are amplified 5e+06 times. These are VASP's rows round the strongest, with the energy in eV on its own scale and ε₂ along xx, yy and zz, cut of the off-diagonal columns, which aren't used:

```
  10965.039946919793      1.814745417186      1.814745417186      1.814745417186
  10965.063940234162      1.902339209450      1.902339209450      1.902339209450
  10965.087933548532      1.851592030894      1.851592030894      1.851592030894
  10965.111926862899      1.799115699091      1.799115699091      1.799115699091
  10965.135920177268      1.843018619485      1.843018619485      1.843018619485
  10965.159913491636      1.927869548452      1.927869548452      1.927869548452
  10965.183906806005      1.945790375233      1.945790375233      1.945790375233
  10965.207900120375      1.797737429148      1.797737429148      1.797737429148
  10965.231893434742      1.439359083774      1.439359083774      1.439359083774
  10965.255886749112      1.015158506580      1.015158506580      1.015158506580
  10965.279880063479      0.759012158109      0.759012158109      0.759012158109
  10965.303873377849      0.768984467217      0.768984467217      0.768984467217
  10965.327866692216      0.965781513257      0.965781513257      0.965781513257
```

In the strongest row the mean of xx, yy and zz is 1.95, so before any further broadening σ = 10965.2 eV × (1.95/5e+06) × 588 Å³/(ħc = 1973.3 eV Å) = 0.127 Mb, as 1 Å² is 100 Mb. The table's scale differs from the bands' by a constant, and on theirs that row is at 5.28 eV.

With the PAW file's arbitrary constant, the hole changes the energy by (-37.952) − (-360.401) = 322.449 eV, and the lowest empty level is at 3.757 eV. So on the scale with that constant, which isn't the photon's energy, the transitions begin at 326.206 eV. This site stands for Ge1.

### The spectra

Each is the mean over directions and sites, broadened by a Gaussian of 0.7 eV and a Lorentzian of 0.4 eV. Energies are counted from where the reference's curve first reaches half its greatest height. Two crystals' maxima need not be the same features. So the reference's whole curve is moved, in steps of 0.01 eV up to 4 either way, and scaled, until it fits the other best by least squares, leaving out the last 4 eV. The misfit is the root mean square of what is left, as a share of the curve's own, and the shift is given only where that is under 15%. Transitions are kept up to 20 eV above the lowest empty level, or until bands run out, so an edge with weak low states ends soon after its main peak. A charged cell's images would raise a tightly bound final state by their energy and lower a free one by as much, so they aren't corrected for. The error bar is the largest of the difference between two crystals' image energies, the fit's own uncertainty, taken as half the range of shifts whose misfit is within a tenth of the best, and the spectra's step of 0.05 eV. La's edge in LaYb2Ge3F19 wasn't calculated. Yb's edge in LaYb2Ge3F19 wasn't calculated. In F2-1 these sites' edges stand in for their element's other sites: F5, F6, F8, F11, F15, F25, F27 and F35 (of 38 sites); Ge1, Ge2, Ge3 and Ge4 (of 6 sites).

#### F

The curves' zero, the half height of YbGeF7's, lies at -173.47 eV on the scale with the file's constant. The cross-sections are in Mb per atom.

| Energy (eV) | LaYb2Ge3F19 (F2) | YbGeF7 | LaGeF7 | LaF3 |
| --- | --- | --- | --- | --- |
| -3.35 | 0.00365 | 0.00347 | 0.00368 | 0.00224 |
| -3.10 | 0.00429 | 0.00403 | 0.00432 | 0.00311 |
| -2.85 | 0.00508 | 0.00473 | 0.00523 | 0.00399 |
| -2.60 | 0.00606 | 0.00564 | 0.0062 | 0.00506 |
| -2.35 | 0.00729 | 0.00697 | 0.00741 | 0.00631 |
| -2.10 | 0.00893 | 0.00853 | 0.00895 | 0.00762 |
| -1.85 | 0.0112 | 0.0106 | 0.0112 | 0.00913 |
| -1.60 | 0.0145 | 0.0138 | 0.0144 | 0.011 |
| -1.35 | 0.0195 | 0.0184 | 0.0193 | 0.0135 |
| -1.10 | 0.0278 | 0.0257 | 0.0278 | 0.0171 |
| -0.85 | 0.0444 | 0.039 | 0.0442 | 0.0227 |
| -0.60 | 0.0808 | 0.068 | 0.0746 | 0.0331 |
| -0.35 | 0.158 | 0.14 | 0.126 | 0.0562 |
| -0.10 | 0.29 | 0.294 | 0.219 | 0.107 |
| +0.15 | 0.436 | 0.5 | 0.374 | 0.195 |
| +0.40 | 0.489 | 0.593 | 0.524 | 0.285 |
| +0.65 | 0.404 | 0.473 | 0.534 | 0.314 |
| +0.90 | 0.278 | 0.278 | 0.422 | 0.267 |
| +1.15 | 0.21 | 0.157 | 0.328 | 0.196 |
| +1.40 | 0.198 | 0.119 | 0.28 | 0.158 |
| +1.65 | 0.208 | 0.112 | 0.227 | 0.172 |
| +1.90 | 0.222 | 0.105 | 0.17 | 0.248 |
| +2.15 | 0.234 | 0.101 | 0.147 | 0.399 |
| +2.40 | 0.242 | 0.109 | 0.174 | 0.602 |
| +2.65 | 0.249 | 0.133 | 0.233 | 0.786 |
| +2.90 | 0.256 | 0.174 | 0.283 | 0.888 |
| +3.15 | 0.268 | 0.233 | 0.291 | 0.902 |
| +3.40 | 0.292 | 0.294 | 0.281 | 0.846 |
| +3.65 | 0.336 | 0.335 | 0.304 | 0.734 |
| +3.90 | 0.403 | 0.376 | 0.374 | 0.601 |
| +4.15 | 0.463 | 0.454 | 0.44 | 0.488 |
| +4.40 | 0.486 | 0.525 | 0.46 | 0.401 |
| +4.65 | 0.49 | 0.537 | 0.469 | 0.326 |
| +4.90 | 0.509 | 0.534 | 0.508 | 0.259 |
| +5.15 | 0.553 | 0.585 | 0.56 | 0.202 |
| +5.40 | 0.603 | 0.669 | 0.574 | 0.157 |
| +5.65 | 0.628 | 0.716 | 0.543 | 0.128 |
| +5.90 | 0.611 | 0.711 | 0.503 | 0.111 |
| +6.15 | 0.568 | 0.689 | 0.479 | 0.106 |
| +6.40 | 0.53 | 0.669 | 0.463 | 0.113 |
| +6.65 | 0.505 | 0.634 | 0.449 | 0.129 |
| +6.90 | 0.491 | 0.579 | 0.446 | 0.148 |
| +7.15 | 0.489 | 0.53 | 0.457 | 0.164 |
| +7.40 | 0.496 | 0.5 | 0.482 | 0.174 |
| +7.65 | 0.495 | 0.477 | 0.519 | 0.184 |
| +7.90 | 0.48 | 0.463 | 0.547 | 0.197 |
| +8.15 | 0.457 | 0.469 | 0.544 | 0.209 |
| +8.40 | 0.435 | 0.484 | 0.512 | 0.219 |
| +8.65 | 0.418 | 0.478 | 0.47 | 0.238 |
| +8.90 | 0.408 | 0.439 | 0.431 | 0.276 |
| +9.15 | 0.399 | 0.389 | 0.397 | 0.336 |
| +9.40 | 0.388 | 0.354 | 0.371 | 0.41 |
| +9.65 | 0.379 | 0.335 | 0.356 | 0.479 |
| +9.90 | 0.378 | 0.327 | 0.355 | 0.522 |
| +10.15 | 0.383 | 0.326 | 0.373 | 0.526 |
| +10.40 | 0.395 | 0.334 | 0.406 | 0.5 |
| +10.65 | 0.407 | 0.352 | 0.44 | 0.476 |
| +10.90 | 0.413 | 0.379 | 0.459 | 0.468 |
| +11.15 | 0.414 | 0.408 | 0.455 | 0.468 |
| +11.40 | 0.417 | 0.43 | 0.437 | 0.467 |
| +11.65 | 0.425 | 0.441 | 0.424 | 0.468 |
| +11.90 | 0.43 | 0.446 | 0.425 | 0.472 |
| +12.15 | 0.419 | 0.456 | 0.431 | 0.473 |
| +12.40 | 0.388 | 0.475 | 0.423 | 0.471 |
| +12.65 | 0.351 | 0.491 | 0.39 | 0.465 |
| +12.90 | 0.321 | 0.478 | 0.344 | 0.453 |
| +13.15 | 0.299 | 0.428 | 0.298 | 0.435 |
| +13.40 | 0.28 | 0.366 | 0.268 | 0.415 |
| +13.65 | 0.264 | 0.315 | 0.257 | 0.4 |
| +13.90 | 0.252 | 0.281 | 0.257 | 0.39 |
| +14.15 | 0.246 | 0.257 | 0.257 | 0.384 |
| +14.40 | 0.245 | 0.241 | 0.252 | 0.381 |
| +14.65 | 0.246 | 0.231 | 0.243 | 0.38 |
| +14.90 | 0.246 | 0.226 | 0.232 | 0.38 |
| +15.15 | 0.247 | 0.224 | 0.219 | 0.372 |
| +15.40 | 0.247 | 0.222 | 0.21 | 0.35 |
| +15.65 | 0.249 | 0.22 | 0.209 | 0.316 |
| +15.90 | 0.252 | 0.218 | 0.213 | 0.282 |
| +16.15 | 0.255 | 0.219 | 0.217 | 0.258 |
| +16.40 | 0.257 | 0.219 | 0.217 | 0.248 |
| +16.65 | 0.257 | 0.214 | 0.21 | 0.247 |
| +16.90 | 0.255 | 0.205 | 0.202 | 0.252 |
| +17.15 | 0.253 | 0.193 | 0.196 | 0.258 |
| +17.40 | 0.251 | 0.182 | 0.194 | 0.265 |
| +17.65 | 0.248 | 0.175 | 0.195 | 0.271 |
| +17.90 | 0.242 | 0.173 | 0.198 | 0.273 |
| +18.15 | 0.235 | 0.172 | 0.202 | 0.269 |
| +18.40 | 0.229 | 0.174 | 0.206 | 0.258 |
| +18.65 |  | 0.177 |  | 0.24 |
| +18.90 |  | 0.183 |  | 0.22 |
| +19.15 |  | 0.192 |  | 0.203 |

#### Ge

The curves' zero, the half height of YbGeF7's, lies at 332.52 eV on the scale with the file's constant. The cross-sections are in Mb per atom.

| Energy (eV) | LaYb2Ge3F19 (F2) | YbGeF7 | LaGeF7 | Ge |
| --- | --- | --- | --- | --- |
| -9.30 | 0.000346 | 0 | 0 | 0.000507 |
| -9.05 | 0.000388 | 0 | 0 | 0.000609 |
| -8.80 | 0.00043 | 0 | 0 | 0.000736 |
| -8.55 | 0.000479 | 0 | 0 | 0.000882 |
| -8.30 | 0.000535 | 0 | 0 | 0.00108 |
| -8.05 | 0.000692 | 0 | 0 | 0.0014 |
| -7.80 | 0.00081 | 0 | 0 | 0.00197 |
| -7.55 | 0.000932 | 0 | 0 | 0.00303 |
| -7.30 | 0.00107 | 0 | 0 | 0.00453 |
| -7.05 | 0.00125 | 0 | 0 | 0.00579 |
| -6.80 | 0.00148 | 0 | 0 | 0.00629 |
| -6.55 | 0.00177 | 0 | 0 | 0.00667 |
| -6.30 | 0.00218 | 0 | 0 | 0.00839 |
| -6.05 | 0.00277 | 0 | 0 | 0.0131 |
| -5.80 | 0.00378 | 0 | 0 | 0.0225 |
| -5.55 | 0.00522 | 0 | 0.000707 | 0.0369 |
| -5.30 | 0.0075 | 0.00123 | 0.0012 | 0.0534 |
| -5.05 | 0.0119 | 0.00151 | 0.00146 | 0.0657 |
| -4.80 | 0.022 | 0.00167 | 0.00164 | 0.0687 |
| -4.55 | 0.0449 | 0.00184 | 0.00183 | 0.0636 |
| -4.30 | 0.0839 | 0.00203 | 0.00204 | 0.057 |
| -4.05 | 0.121 | 0.00225 | 0.00231 | 0.0542 |
| -3.80 | 0.126 | 0.00253 | 0.00265 | 0.0553 |
| -3.55 | 0.0949 | 0.00287 | 0.00308 | 0.0575 |
| -3.30 | 0.0565 | 0.00329 | 0.00362 | 0.0583 |
| -3.05 | 0.0346 | 0.00381 | 0.00429 | 0.0566 |
| -2.80 | 0.0326 | 0.00447 | 0.00515 | 0.0524 |
| -2.55 | 0.0462 | 0.00531 | 0.00632 | 0.0485 |
| -2.30 | 0.0633 | 0.00638 | 0.00803 | 0.0466 |
| -2.05 | 0.0651 | 0.00781 | 0.0109 | 0.0463 |
| -1.80 | 0.0501 | 0.00979 | 0.0165 | 0.0461 |
| -1.55 | 0.0356 | 0.0127 | 0.0266 | 0.0453 |
| -1.30 | 0.0322 | 0.0172 | 0.04 | 0.0436 |
| -1.05 | 0.0394 | 0.025 | 0.0515 | 0.0414 |
| -0.80 | 0.0583 | 0.0397 | 0.0627 | 0.0389 |
| -0.55 | 0.0971 | 0.0699 | 0.0905 | 0.0368 |
| -0.30 | 0.162 | 0.135 | 0.162 | 0.0357 |
| -0.05 | 0.235 | 0.264 | 0.293 | 0.0356 |
| +0.20 | 0.274 | 0.441 | 0.441 | 0.0357 |
| +0.45 | 0.263 | 0.548 | 0.485 | 0.0353 |
| +0.70 | 0.219 | 0.479 | 0.378 | 0.0344 |
| +0.95 | 0.16 | 0.305 | 0.22 | 0.0331 |
| +1.20 | 0.106 | 0.161 | 0.113 | 0.0321 |
| +1.45 | 0.0715 | 0.0869 | 0.0703 | 0.0319 |
| +1.70 | 0.0552 | 0.0546 | 0.0645 | 0.0327 |
| +1.95 | 0.0498 | 0.0432 | 0.0761 | 0.0341 |
| +2.20 | 0.0501 | 0.044 | 0.0923 | 0.0354 |
| +2.45 | 0.0525 | 0.0512 | 0.104 | 0.0356 |
| +2.70 | 0.0545 | 0.0604 | 0.107 | 0.0345 |
| +2.95 | 0.0548 | 0.0686 | 0.104 | 0.0334 |
| +3.20 | 0.0533 | 0.0737 | 0.0962 | 0.033 |
| +3.45 | 0.0506 | 0.075 | 0.0844 | 0.0335 |
| +3.70 | 0.0473 | 0.0735 | 0.0694 | 0.0342 |
| +3.95 | 0.0438 | 0.0694 | 0.055 | 0.0347 |
| +4.20 | 0.0402 | 0.0624 | 0.0442 | 0.035 |
| +4.45 | 0.0368 | 0.0542 | 0.0368 | 0.0352 |
| +4.70 | 0.0342 | 0.047 | 0.0316 | 0.0353 |
| +4.95 | 0.0323 | 0.0417 | 0.0276 | 0.035 |
| +5.20 | 0.03 | 0.037 | 0.0243 | 0.0343 |
| +5.45 | 0.0275 | 0.0313 | 0.0214 | 0.0341 |
| +5.70 | 0.0255 | 0.0254 | 0.019 | 0.0348 |
| +5.95 | 0.0245 | 0.0212 | 0.0172 | 0.0357 |
| +6.20 | 0.0241 | 0.0184 | 0.0159 | 0.0356 |
| +6.45 | 0.0241 | 0.0159 | 0.0151 | 0.0341 |
| +6.70 | 0.0242 | 0.014 | 0.0155 | 0.0319 |
| +6.95 | 0.0242 | 0.0135 | 0.0164 | 0.0296 |
| +7.20 | 0.024 | 0.0141 | 0.0171 | 0.0277 |
| +7.45 | 0.0238 | 0.0156 | 0.0173 | 0.0257 |
| +7.70 | 0.0238 | 0.0171 | 0.0164 | 0.0238 |
| +7.95 | 0.0242 | 0.018 | 0.0144 | 0.0219 |
| +8.20 | 0.0244 | 0.018 | 0.0124 | 0.0201 |
| +8.45 | 0.0236 | 0.0176 | 0.0113 | 0.0186 |
| +8.70 | 0.022 | 0.0169 | 0.0113 | 0.0179 |
| +8.95 | 0.02 | 0.0159 | 0.012 | 0.0181 |
| +9.20 | 0.0184 | 0.015 | 0.0126 | 0.0189 |
| +9.45 | 0.0173 | 0.0145 | 0.0129 | 0.0197 |
| +9.70 | 0.0167 | 0.0142 | 0.0131 | 0.0203 |
| +9.95 | 0.0163 | 0.0137 | 0.0135 | 0.0204 |
| +10.20 | 0.0158 | 0.013 | 0.0136 | 0.0205 |
| +10.45 | 0.0153 | 0.0124 | 0.0135 | 0.0207 |
| +10.70 | 0.0148 | 0.0121 | 0.0133 | 0.0212 |
| +10.95 | 0.0146 | 0.0119 | 0.0132 | 0.0219 |
| +11.20 | 0.0146 | 0.0118 | 0.0131 | 0.0227 |
| +11.45 | 0.0146 | 0.0117 | 0.0129 | 0.0235 |
| +11.70 | 0.0145 | 0.0116 | 0.0126 | 0.0238 |
| +11.95 | 0.0143 | 0.0114 | 0.0124 | 0.0241 |
| +12.20 | 0.0141 | 0.0111 | 0.0127 | 0.0245 |
| +12.45 | 0.0141 | 0.011 | 0.0136 | 0.0252 |
| +12.70 | 0.0143 | 0.0111 | 0.0145 |  |
| +12.95 | 0.0145 | 0.0116 | 0.0148 |  |
| +13.20 | 0.0144 | 0.0123 | 0.0144 |  |
| +13.45 | 0.0141 | 0.0132 | 0.0139 |  |

| Element | Phase | Fitted shift (eV) | The fit's uncertainty (eV) | Difference of image energies (eV) |
| --- | --- | --- | --- | --- |
| Ge | LaGeF7 | -0.10 | 0.04 | 0.06 |

| Element | Phase | Reference | Up to five most prominent maxima, in eV (height in Mb) | Misfit to the reference (%) | Shift that aligns them (eV) |
| --- | --- | --- | --- | --- | --- |
| F | LaYb2Ge3F19 (F2) | YbGeF7 | +0.3 (0.491), +5.6 (0.628), +11.9 (0.43) | 15.1 | shapes differ |
| F | YbGeF7 | YbGeF7 | +0.4 (0.593), +5.7 (0.719), +8.5 (0.486), +12.7 (0.492) | the reference |  |
| F | LaGeF7 | YbGeF7 | +0.5 (0.551), +5.3 (0.575), +8.0 (0.55), +11.0 (0.46) | 20.3 | shapes differ |
| F | LaF3 | YbGeF7 | +0.6 (0.315), +3.0 (0.905), +10.0 (0.529) | 51.9 | shapes differ |
| Ge | LaYb2Ge3F19 (F2) | YbGeF7 | -3.9 (0.129), -2.1 (0.067), +0.2 (0.276) | 43.1 | shapes differ |
| Ge | YbGeF7 | YbGeF7 | +0.5 (0.549), +3.4 (0.075) | the reference |  |
| Ge | LaGeF7 | YbGeF7 | +0.4 (0.489), +2.7 (0.107) | 13.2 | -0.10 ± 0.06 |
| Ge | Ge | YbGeF7 | -4.8 (0.0689), -3.3 (0.0583), +2.4 (0.0357), +6.1 (0.0359) | 78.1 | shapes differ |

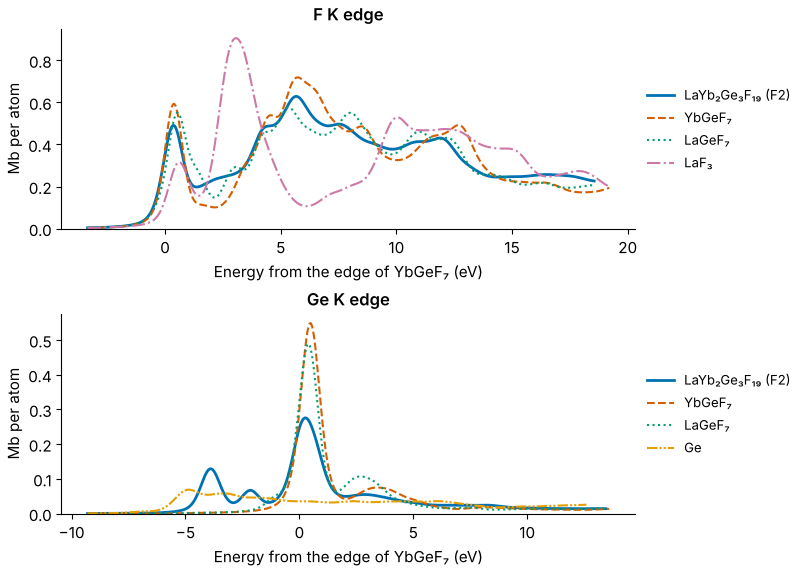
The K edges of a powder of LaYb2Ge3F19 (F2) and of its competing phases, with a whole core hole, in r²SCAN. Lines are broadened by a Gaussian of 0.7 eV and a Lorentzian of 0.4 eV. The hole's lifetime isn't included, and would blur a heavy element's edge much more.

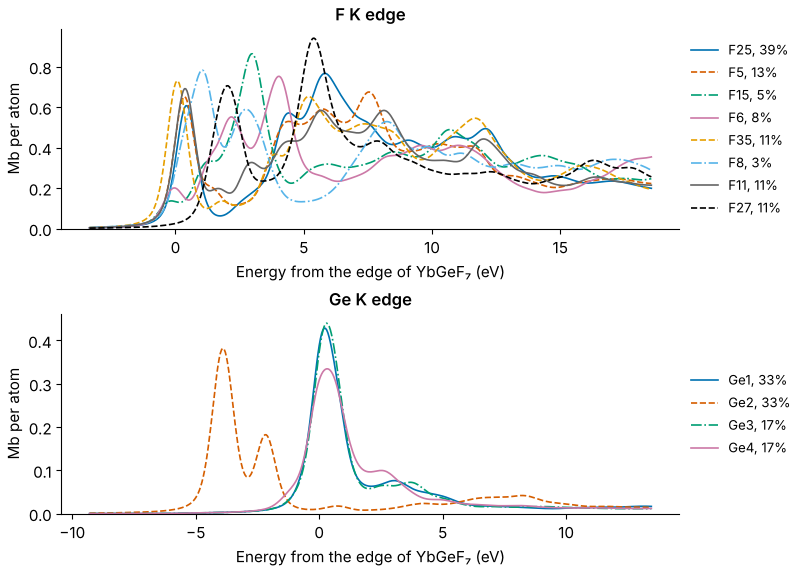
The K edges of single sites of LaYb2Ge3F19 (F2-1), each with the share of the element's atoms that it stands for.


Each is the whole time from the start to the converged result. Like runs can differ several times over from one machine to another.

```
```

## Adsorption of small molecules on LaYb₂Ge₃F₁₉, polymorph F2

### Set-up

The slabs are cut from polymorph F2, in its state F2-1, as DFT relaxed it. Its indices are those of the surface energies.

The adsorption energy is E = E_both − E_slab − E_molecule, which is negative where the molecule binds. It bears on how the crystal takes to air, and on its use as a sensor or a catalyst.

The face is (001), on its best cut. It is the upper side of the (001) slab, whose other side differs and isn't searched. It is in a slab of 50 atoms whose surface cell is 7.85 by 7.90 Å at 79.6°, with one molecule in it. The sites are searched in PET-MAD, an open machine-learned potential trained on r²SCAN, with the D3 dispersion correction added. In each try the molecule is turned at random, lowered at a random place until it touches, and relaxed together with 9 of the slab's atoms. Those over 4 Å under the top are held. So are the magnetic atoms and their nearest neighbours, out to 1.15 times each one's shortest distance, where PET-OMat had relaxed them, since PET-MAD has no spin. Any binding to them is therefore unsure, in either direction. Water is also started split, as OH and H. A molecule counts as split if its own bonds have changed. After each try the molecule is taken away and the face relaxed again. If that lies over 0.05 eV under the clean face, the molecule has also set off a change of the face, and E_slab is the changed face's energy. A try doesn't count if it gains over 6 eV, if it only swaps an H with the slab, or if the molecule or a piece of it ends over 4.5 Å from the slab.

### The search

PET-MAD returned −288.4049 eV for the clean slab, and the following for the molecules alone.

| Molecule | Energy (eV) | Bonds (Å) |
| --- | --- | --- |
| H₂O | −15.3019 | O–H 0.96, O–H 0.96 |
| CO₂ | −24.7570 | C–O 1.16, C–O 1.16 |
| CO | −16.0395 | O–C 1.13 |
| NH₃ | −20.7768 | N–H 1.01, N–H 1.01, N–H 1.01 |

#### H₂O

The contacts are the shortest distance from each of the molecule's elements to the slab, and name the molecule's atom first. The height is its mean above the face's outermost atom.

| Started | Ended | Energy (eV) | E_slab (eV) | Adsorption energy (eV) | Its bonds (Å) | Closest contacts (Å) | Height (Å) | Face's largest move (Å) | Counts |
| --- | --- | --- | --- | --- | --- | --- | --- | --- | --- |
| split | whole | −304.9102 | −288.4049 | −1.203 | O–H 0.96, O–H 0.97 | H–F 1.83, O–La 2.55 | 0.51 | 0.09 | yes |
| whole | whole | −304.9101 | −288.4049 | −1.203 | O–H 0.96, O–H 0.97 | H–F 1.82, O–La 2.55 | 0.52 | 0.09 | yes |
| whole | whole | −304.9100 | −288.4049 | −1.203 | O–H 0.96, O–H 0.97 | H–F 1.81, O–La 2.55 | 0.51 | 0.09 | yes |
| whole | whole | −304.9099 | −288.4049 | −1.203 | O–H 0.96, O–H 0.97 | H–F 1.86, O–La 2.55 | 0.52 | 0.09 | yes |
| split | whole | −304.9099 | −288.4049 | −1.203 | O–H 0.96, O–H 0.97 | H–F 1.84, O–La 2.55 | 0.53 | 0.08 | yes |
| whole | whole | −304.9098 | −288.4049 | −1.203 | O–H 0.96, O–H 0.97 | H–F 1.84, O–La 2.55 | 0.51 | 0.10 | yes |
| split | whole | −304.9095 | −288.4049 | −1.203 | O–H 0.96, O–H 0.97 | H–F 1.84, O–La 2.56 | 0.53 | 0.10 | yes |
| whole | whole | −304.9094 | −288.4049 | −1.203 | O–H 0.96, O–H 0.97 | H–F 1.83, O–La 2.55 | 0.52 | 0.11 | yes |
| whole | whole | −304.8498 | −288.4049 | −1.143 | O–H 0.97, O–H 0.97 | H–F 2.05, O–Yb 2.46 | 0.28 | 0.12 | yes |
| split | whole | −304.8496 | −288.4049 | −1.143 | O–H 0.97, O–H 0.97 | H–F 2.03, O–Yb 2.47 | 0.27 | 0.12 | yes |
| split | whole | −304.8495 | −288.4049 | −1.143 | O–H 0.97, O–H 0.97 | H–F 2.05, O–Yb 2.46 | 0.29 | 0.14 | yes |
| whole | whole | −304.8494 | −288.4049 | −1.143 | O–H 0.97, O–H 0.97 | H–F 2.02, O–Yb 2.47 | 0.26 | 0.14 | yes |
| whole | whole | −304.8492 | −288.4049 | −1.142 | O–H 0.97, O–H 0.97 | H–F 2.05, O–Yb 2.47 | 0.28 | 0.14 | yes |
| split | whole | −304.8477 | −288.4049 | −1.141 | O–H 0.97, O–H 0.97 | H–F 2.05, O–Yb 2.46 | 0.28 | 0.17 | yes |
| whole | whole | −304.8198 | −288.4049 | −1.113 | O–H 0.96, O–H 0.97 | H–F 1.78, O–La 2.57 | 0.53 | 0.26 | yes |
| whole | whole | −304.8191 | −288.4049 | −1.112 | O–H 0.96, O–H 0.97 | H–F 1.75, O–La 2.57 | 0.49 | 0.34 | yes |
| whole | whole | −304.2376 | −288.4049 | −0.531 | O–H 0.96, O–H 0.96 | H–F 2.03, O–F 2.91 | 1.65 | 0.05 | yes |
| whole | whole | −304.1296 | −288.4049 | −0.423 | O–H 0.96, O–H 0.97 | H–F 1.98, O–F 2.95 | 2.40 | 0.11 | yes |
| whole | whole | −304.1157 | −288.4049 | −0.409 | O–H 0.96, O–H 0.96 | H–F 2.39, O–F 3.25 | 2.33 | 0.15 | yes |
| whole | whole | −304.0906 | −288.4049 | −0.384 | O–H 0.96, O–H 0.97 | H–F 2.04, O–F 3.00 | 2.29 | 0.10 | yes |
| split | split | −303.8135 | −288.4049 | −0.107 | O–H 0.97 | H–F 0.94, O–Ge 1.80 | −1.29 | 2.21 | yes |
| split | split | −302.7989 | −288.4049 | 0.908 | O–H 0.96 | H–F 0.99, O–Ge 1.78 | −0.39 | 2.29 | yes |
| split | split | −302.4556 | −288.4049 | 1.251 | O–H 0.96 | H–F 1.01, O–La 2.18 | 0.45 | 0.68 | yes |
| split | split | −302.2350 | −288.4049 | 1.472 | O–H 0.96 | H–F 0.99, O–La 2.16 | 0.20 | 0.77 | yes |
| split | split | −302.2329 | −288.4049 | 1.474 | O–H 0.96 | H–F 0.99, O–La 2.15 | 0.16 | 0.77 | yes |
| split | split | −302.2327 | −288.4049 | 1.474 | O–H 0.96 | H–F 0.99, O–La 2.15 | 0.16 | 0.78 | yes |
| split | split | −302.1365 | −288.4049 | 1.570 | O–H 0.97 | H–F 1.05, O–F 2.28 | −0.01 | 0.54 | yes, though still falling |
| split | split | −300.7034 | −288.4049 | 3.003 | O–H 0.97 | H–F 1.00, O–F 2.50 | 0.90 | 0.90 | yes, though still falling |

#### CO₂

| Started | Ended | Energy (eV) | E_slab (eV) | Adsorption energy (eV) | Its bonds (Å) | Closest contacts (Å) | Height (Å) | Face's largest move (Å) | Counts |
| --- | --- | --- | --- | --- | --- | --- | --- | --- | --- |
| whole | whole | −313.9305 | −288.4049 | −0.769 | C–O 1.15, C–O 1.17 | C–F 2.61, O–La 2.69 | 1.49 | 0.04 | yes |
| whole | whole | −313.9273 | −288.4049 | −0.765 | C–O 1.15, C–O 1.17 | C–F 2.61, O–La 2.69 | 1.51 | 0.03 | yes |
| whole | whole | −313.9155 | −288.4049 | −0.754 | C–O 1.15, C–O 1.17 | O–Yb 2.57, C–F 2.84 | 0.87 | 0.09 | yes |
| whole | whole | −313.9148 | −288.4049 | −0.753 | C–O 1.15, C–O 1.16 | O–La 2.67, C–F 2.76 | 1.62 | 0.09 | yes |
| whole | whole | −313.8946 | −288.4049 | −0.733 | C–O 1.15, C–O 1.17 | O–La 2.66, C–F 2.81 | 1.41 | 0.06 | yes |
| whole | whole | −313.8938 | −288.4049 | −0.732 | C–O 1.15, C–O 1.17 | O–La 2.66, C–F 2.79 | 1.40 | 0.13 | yes |
| whole | whole | −313.8938 | −288.4049 | −0.732 | C–O 1.15, C–O 1.17 | O–La 2.67, C–F 2.80 | 1.40 | 0.14 | yes |
| whole | whole | −313.8908 | −288.4049 | −0.729 | C–O 1.15, C–O 1.17 | O–La 2.68, C–F 2.78 | 1.41 | 0.20 | yes |
| whole | whole | −313.8831 | −288.4049 | −0.721 | C–O 1.15, C–O 1.17 | O–Yb 2.54, C–F 2.70 | 1.23 | 0.12 | yes |
| whole | whole | −313.8780 | −288.4049 | −0.716 | C–O 1.15, C–O 1.17 | O–La 2.69, C–F 2.71 | 1.22 | 0.08 | yes |
| whole | whole | −313.8585 | −288.4049 | −0.697 | C–O 1.15, C–O 1.16 | O–La 2.65, C–F 2.84 | 1.45 | 0.09 | yes |
| whole | whole | −313.8560 | −288.4049 | −0.694 | C–O 1.15, C–O 1.16 | O–Yb 2.51, C–F 3.30 | 1.39 | 0.11 | yes |
| whole | whole | −313.5989 | −288.4049 | −0.437 | C–O 1.16, C–O 1.16 | C–F 2.73, O–F 2.88 | 2.31 | 0.09 | yes |
| whole | whole | −313.5813 | −288.4049 | −0.419 | C–O 1.16, C–O 1.16 | C–F 2.78, O–F 2.97 | 2.38 | 0.12 | yes |

#### CO

| Started | Ended | Energy (eV) | E_slab (eV) | Adsorption energy (eV) | Its bonds (Å) | Closest contacts (Å) | Height (Å) | Face's largest move (Å) | Counts |
| --- | --- | --- | --- | --- | --- | --- | --- | --- | --- |
| whole | whole | −305.0650 | −288.4049 | −0.621 | O–C 1.12 | C–Yb 2.75, O–F 3.28 | 1.03 | 0.09 | yes |
| whole | whole | −305.0641 | −288.4049 | −0.620 | O–C 1.12 | C–F 2.74, O–F 3.33 | 1.02 | 0.10 | yes |
| whole | whole | −305.0353 | −288.4049 | −0.591 | O–C 1.12 | C–F 2.69, O–F 2.96 | 1.52 | 0.07 | yes |
| whole | whole | −305.0301 | −288.4049 | −0.586 | O–C 1.12 | C–F 2.73, O–F 2.96 | 1.55 | 0.06 | yes |
| whole | whole | −305.0157 | −288.4049 | −0.571 | O–C 1.12 | C–F 2.59, O–F 3.08 | 1.53 | 0.06 | yes |
| whole | whole | −304.8399 | −288.4049 | −0.396 | O–C 1.13 | O–F 2.86, C–F 2.90 | 1.40 | 0.07 | yes |
| whole | whole | −304.8389 | −288.4049 | −0.395 | O–C 1.13 | O–F 2.84, C–F 2.86 | 1.39 | 0.09 | yes |
| whole | whole | −304.8378 | −288.4049 | −0.393 | O–C 1.12 | O–F 2.87, C–F 2.95 | 1.40 | 0.18 | yes |
| whole | whole | −304.8370 | −288.4049 | −0.393 | O–C 1.12 | O–F 2.92, C–F 3.01 | 1.47 | 0.18 | yes, though still falling |
| whole | whole | −304.8210 | −288.4049 | −0.377 | O–C 1.12 | O–F 2.92, C–F 3.42 | 1.44 | 0.13 | yes |
| whole | whole | −304.8093 | −288.4049 | −0.365 | O–C 1.13 | C–F 3.03, O–F 3.17 | 1.62 | 0.07 | yes |
| whole | whole | −304.7464 | −288.4049 | −0.302 | O–C 1.12 | C–F 2.88, O–F 3.12 | 2.25 | 0.10 | yes |
| whole | whole | −304.7028 | −288.4049 | −0.258 | O–C 1.12 | O–F 2.82, C–F 3.00 | 1.38 | 0.08 | yes |
| whole | whole | −304.6633 | −288.4049 | −0.219 | O–C 1.12 | C–F 2.89, O–F 3.07 | 2.45 | 0.08 | yes |

#### NH₃

| Started | Ended | Energy (eV) | E_slab (eV) | Adsorption energy (eV) | Its bonds (Å) | Closest contacts (Å) | Height (Å) | Face's largest move (Å) | Counts |
| --- | --- | --- | --- | --- | --- | --- | --- | --- | --- |
| whole | whole | −310.5189 | −288.4049 | −1.337 | N–H 1.01, N–H 1.01, N–H 1.01 | H–F 2.11, N–Yb 2.56 | 0.56 | 0.16 | yes |
| whole | whole | −310.5182 | −288.4049 | −1.336 | N–H 1.01, N–H 1.01, N–H 1.01 | H–F 2.11, N–Yb 2.56 | 0.55 | 0.15 | yes |
| whole | whole | −310.5168 | −288.4049 | −1.335 | N–H 1.01, N–H 1.01, N–H 1.01 | H–F 2.17, N–Yb 2.56 | 0.56 | 0.15 | yes |
| whole | whole | −310.5045 | −288.4049 | −1.323 | N–H 1.01, N–H 1.01, N–H 1.02 | H–F 1.97, N–La 2.69 | 0.91 | 0.11 | yes |
| whole | whole | −310.5036 | −288.4049 | −1.322 | N–H 1.01, N–H 1.01, N–H 1.02 | H–F 1.98, N–La 2.68 | 0.91 | 0.11 | yes |
| whole | whole | −310.5036 | −288.4049 | −1.322 | N–H 1.01, N–H 1.01, N–H 1.02 | H–F 1.98, N–La 2.68 | 0.92 | 0.10 | yes |
| whole | whole | −310.5029 | −288.4049 | −1.321 | N–H 1.01, N–H 1.01, N–H 1.02 | H–F 1.97, N–La 2.69 | 0.89 | 0.12 | yes |
| whole | whole | −310.4975 | −288.4049 | −1.316 | N–H 1.01, N–H 1.01, N–H 1.02 | H–F 2.11, N–La 2.68 | 0.96 | 0.06 | yes |
| whole | whole | −310.4840 | −288.4049 | −1.302 | N–H 1.01, N–H 1.01, N–H 1.02 | H–F 2.02, N–La 2.69 | 0.93 | 0.20 | yes |
| whole | whole | −310.4838 | −288.4049 | −1.302 | N–H 1.01, N–H 1.01, N–H 1.02 | H–F 2.00, N–La 2.69 | 0.92 | 0.21 | yes |
| whole | whole | −309.7851 | −288.4049 | −0.603 | N–H 1.01, N–H 1.01, N–H 1.01 | H–F 2.40, N–F 3.14 | 1.66 | 0.15 | yes |
| whole | whole | −309.6358 | −288.4049 | −0.454 | N–H 1.01, N–H 1.01, N–H 1.01 | H–F 2.45, N–F 3.20 | 2.44 | 0.15 | yes |
| whole | whole | −309.6333 | −288.4049 | −0.452 | N–H 1.01, N–H 1.01, N–H 1.02 | H–F 2.09, N–F 3.09 | 2.59 | 0.11 | yes |
| whole | whole | −309.5780 | −288.4049 | −0.396 | N–H 1.01, N–H 1.01, N–H 1.01 | H–F 2.50, N–F 3.18 | 2.84 | 0.13 | yes |

For the most strongly bound try, NH₃, E = −310.5189 − (−288.4049) − (−20.7768) = −1.337 eV.

### The check in DFT

These lowest tries are run as they are in r²SCAN+rVV10+U, with a dipole correction, a 600 eV cutoff and a 2×2×1 mesh. Forces remain, since DFT relaxes nothing here and the held atoms never moved. All the spins start parallel, as in the lowest order that fits the crystal's cell. No other order or filling of the orbitals was tried in the slabs. U is 6.9 eV on Yb, as calculated for this crystal. The crystal's cell and atoms were relaxed without U, and are kept. For the clean slab VASP printed:

```
       N       E                     dE             d eps       ncg     rms          rms(c)
DAV:   1    -0.549439184911E+03   -0.54944E+03   -0.29382E-03  6885   0.291E-01    0.415E-01
DAV:   2    -0.549439210392E+03   -0.25481E-04   -0.30757E-04  4545   0.829E-02    0.375E-01
DAV:   3    -0.549439222101E+03   -0.11709E-04   -0.43173E-05  3735   0.729E-02    0.297E-01
DAV:   4    -0.549439233958E+03   -0.11857E-04   -0.15586E-05  3450   0.178E-01    0.105E-01
DAV:   5    -0.549439245574E+03   -0.11616E-04   -0.25471E-05  3525   0.427E-02
   1 F= -.54943925E+03 E0= -.54943925E+03  d E =-.167130E-24  mag=     4.0000

  FREE ENERGIE OF THE ION-ELECTRON SYSTEM (eV)
  ---------------------------------------------------
  free  energy   TOTEN  =      -549.43924557 eV

  energy  without entropy=     -549.43924557  energy(sigma->0) =     -549.43924557

 dipolmoment           0.000000      0.000000     -0.728938 electrons x Angstroem
```

With NH₃:

```
       N       E                     dE             d eps       ncg     rms          rms(c)
DAV:   1    -0.571019677175E+03   -0.57102E+03   -0.35287E-03  7830   0.292E-01    0.105E+00
DAV:   2    -0.571019711546E+03   -0.34371E-04   -0.36369E-04  5310   0.879E-02    0.971E-01
DAV:   3    -0.571019727428E+03   -0.15882E-04   -0.86105E-05  4260   0.150E-01    0.584E-01
DAV:   4    -0.571019738267E+03   -0.10840E-04   -0.43514E-05  3855   0.175E-01    0.270E-01
DAV:   5    -0.571019754943E+03   -0.16676E-04   -0.33812E-05  3870   0.939E-02
   1 F= -.57101975E+03 E0= -.57101975E+03  d E =-.348393E-53  mag=     2.0000

  FREE ENERGIE OF THE ION-ELECTRON SYSTEM (eV)
  ---------------------------------------------------
  free  energy   TOTEN  =      -571.01975494 eV

  energy  without entropy=     -571.01975494  energy(sigma->0) =     -571.01975494

 dipolmoment           0.000000      0.000000     -0.947919 electrons x Angstroem

 POSITION                                       TOTAL-FORCE (eV/Angst)
 -----------------------------------------------------------------------------------
      6.73275      3.82039     19.53237         0.035833      0.018109      0.076638
      5.15064      3.79649     19.98449        -0.024949     -0.034167      0.097054
      5.80187      5.16578     19.34466         0.019202      0.008519      0.030005
      5.80306      4.15162     19.29881        -0.169130     -0.112811     -0.555889
      1.67923      4.06936      8.10652        -0.020151     -0.093325      0.166846
      5.29847      0.94203      8.35915         0.016227     -0.047949      0.173323
      4.09857      5.98921      8.87060        -0.055047      0.036281      0.296490
      1.45609      1.83268      9.46556        -0.019129      0.000217      0.101645
      6.66029      6.41404      9.57633         0.041635     -0.001447      0.015509
      7.69591      3.75125      9.81019         0.040242      0.014144      0.037428
      7.26088      0.08718      9.73329         0.060933      0.026662      0.063528
      3.42804      3.37102      9.80295        -0.016328     -0.004257      0.023529
      3.63196      0.57013     10.22784        -0.068843     -0.007287      0.011955
      1.86832      5.40199     10.29583        -0.000047      0.072413     -0.001279
      5.78614      2.07540     10.57775         0.007890      0.042601      0.025173
      4.18959      6.31025     11.46628        -0.055808      0.061779      0.095194
      1.67219      3.28529     11.61522         0.129555     -0.071641     -0.051894
      7.00211      7.65743     11.74574         0.092222     -0.078168     -0.127736
      0.97809      0.28157     11.92262         0.183809     -0.135193      0.529640
      7.20508      4.90517     12.01941        -0.105522      0.088092      0.265423
      4.51305      3.72669     12.33186        -0.096953     -0.027863      0.271566
      3.33273      1.26756     13.21240        -0.096647      0.021261      0.169447
      2.53135      5.39686     13.35079         0.082924      0.024717      0.194250
      5.51209      6.00412     13.60500        -0.184154      0.057049      0.147225
      0.95129      2.25638     13.96612        -0.014545     -0.016682      0.164445
      7.09495      4.15226     14.44196        -0.147794     -0.246402      0.191441
      2.18706      7.51275     14.98683        -0.167652      0.104562      0.321434
      4.44167      3.24129     15.09940        -0.186111      0.113358     -0.376083
      4.82609      7.55271     15.41412        -0.207279      0.027350      0.274759
      1.86263      4.20371     15.54190         0.182582      0.104114      0.560213
      6.70709      1.87090     15.55571         0.059638     -0.085190      0.454400
      7.17867      7.12116     16.29016        -0.142834      0.094734      0.220611
      5.25969      5.49218     16.88077        -0.023324      0.519980     -0.325123
      1.47374      2.13792     16.85478         0.013207      0.089011      0.062838
      7.61051      4.11761     17.02876         0.376309     -0.087991     -0.061554
      4.33235      1.35301     17.08416        -0.128477     -0.346461      0.100053
      3.39331      3.74196     17.59265        -0.567195      0.145793     -0.088838
      1.66324      5.70246     17.64671         0.024361     -0.125298     -0.065342
      3.83337      7.48886     17.75485         0.077364     -0.028918     -0.105075
      6.62045      1.89132     18.16301         0.397231     -0.673004     -0.213537
      6.24154      7.10358     18.62738        -0.017609      0.032170     -0.002604
      1.26334      3.53698     18.98209         0.011140      0.020093      0.020382
      1.63810      3.64451      9.78465         0.010230      0.070562     -0.252114
      5.45489      0.39442     10.00066        -0.011852     -0.021469     -0.180374
      7.37598      5.97088     13.51433         0.053635      0.236568     -0.638028
      6.93386      2.38719     13.70153         0.057034      0.059363     -0.973939
      5.50154      7.31244     17.04894         0.214224     -0.161097     -0.032730
      1.57561      3.90954     17.30692        -0.102984     -0.047900     -0.132551
      5.43436      4.50470     10.28457        -0.048702      0.067599     -0.143563
      7.89464      0.26169     17.07941        -0.040724     -0.121152     -0.153042
      2.98690      7.42297      9.96617         0.059849     -0.077721     -0.195138
      3.67484      7.21975     13.44614         0.209098     -0.097374     -0.731467
      2.88199      3.31934     13.60598        -0.062262      0.020339     -0.973782
      5.48441      3.26226     16.91910         0.325678      0.573329      1.219240
 -----------------------------------------------------------------------------------
    total drift:                                0.015975      0.029598     -0.013376
```

For NH₃ alone:

```
  FREE ENERGIE OF THE ION-ELECTRON SYSTEM (eV)
  ---------------------------------------------------
  free  energy   TOTEN  =       -20.19720939 eV

  energy  without entropy=      -20.19720939  energy(sigma->0) =      -20.19720939
```

So E = −571.0198 − (−549.4392) − (−20.1972) = −1.383 eV, against PET-MAD's −1.337. The largest force on the molecule's atoms is 0.59 eV/Å.

With H₂O:

```
       N       E                     dE             d eps       ncg     rms          rms(c)
DAV:   1    -0.565605108322E+03   -0.56561E+03   -0.24988E-02  9180   0.601E-01    0.243E+00
DAV:   2    -0.565605266768E+03   -0.15845E-03   -0.21538E-03  7455   0.207E-01    0.233E+00
DAV:   3    -0.565605290570E+03   -0.23802E-04   -0.36081E-04  4950   0.210E-01    0.193E+00
DAV:   4    -0.565605337564E+03   -0.46995E-04   -0.40037E-04  4215   0.730E-01    0.620E-01
DAV:   5    -0.565605355669E+03   -0.18104E-04   -0.13706E-04  4395   0.181E-01
   1 F= -.56560536E+03 E0= -.56560536E+03  d E =-.210511E-11  mag=     2.0000

  FREE ENERGIE OF THE ION-ELECTRON SYSTEM (eV)
  ---------------------------------------------------
  free  energy   TOTEN  =      -565.60535567 eV

  energy  without entropy=     -565.60535567  energy(sigma->0) =     -565.60535567

 dipolmoment           0.000000      0.000000     -0.834721 electrons x Angstroem

 POSITION                                       TOTAL-FORCE (eV/Angst)
 -----------------------------------------------------------------------------------
      1.79153      0.64710     19.51897         0.069524     -0.045373      0.077364
      0.77382      1.79587     19.48134         0.024761      0.088562      0.128555
      0.84539      0.82564     19.48966        -0.059970     -0.036786     -0.100711
      1.67923      4.06936      8.10652        -0.020389     -0.095539      0.169270
      5.29847      0.94203      8.35915         0.017445     -0.047387      0.174952
      4.09857      5.98921      8.87060        -0.046677      0.040014      0.283285
      1.45609      1.83268      9.46556        -0.013773     -0.007837      0.102695
      6.66029      6.41404      9.57633         0.039972     -0.003723      0.014152
      7.69591      3.75125      9.81019         0.046355      0.011120      0.035882
      7.26088      0.08718      9.73329         0.065936      0.020126      0.070622
      3.42804      3.37102      9.80295        -0.018711     -0.005978      0.025682
      3.63196      0.57013     10.22784        -0.076912     -0.017893      0.005720
      1.86832      5.40199     10.29583         0.007551      0.065400      0.001681
      5.78614      2.07540     10.57775         0.007562      0.045466      0.028023
      4.18959      6.31025     11.46628        -0.067709      0.047827      0.110727
      1.67219      3.28529     11.61522         0.141211     -0.074599     -0.027525
      7.00211      7.65743     11.74574         0.086600     -0.063092     -0.145541
      0.97809      0.28157     11.92262         0.187986     -0.115654      0.500260
      7.20508      4.90517     12.01941        -0.139619      0.035912      0.215951
      4.51305      3.72669     12.33186        -0.117724     -0.040732      0.317274
      3.33273      1.26756     13.21240        -0.086228      0.092583      0.183539
      2.53135      5.39686     13.35079         0.103553     -0.070461      0.200332
      5.51209      6.00412     13.60500        -0.198508      0.038498      0.174653
      0.95129      2.25638     13.96612        -0.006787      0.035429      0.146932
      7.09495      4.15226     14.44196        -0.179412     -0.253153      0.284812
      2.18706      7.51275     14.98683        -0.063635      0.096682      0.444470
      4.44167      3.24129     15.09940         0.102474      0.088321      0.068611
      4.82609      7.55271     15.41412        -0.209556      0.021008      0.294615
      1.86263      4.20371     15.54190         0.194723      0.064520      0.592428
      6.70709      1.87090     15.55571        -0.084690      0.087620      0.671335
      7.18529      7.10113     16.14859        -0.217793      0.154371      0.419874
      5.25969      5.49218     16.88077         0.178212     -0.209036     -0.005675
      1.46981      2.12322     16.83814         0.032484      0.143990      0.082804
      7.61051      4.11761     17.02876         0.099869     -0.152202      0.141934
      4.33235      1.35301     17.08416         0.046457     -0.066207      0.023882
      3.39331      3.74196     17.59265        -0.073756      0.017597      0.018563
      1.67401      5.64871     17.67122         0.037182     -0.120633     -0.028876
      3.92987      7.44718     17.77142         0.104990     -0.037064     -0.021667
      6.62045      1.89132     18.16301        -0.219543      0.375771     -0.136320
      6.44832      7.11896     18.52052        -0.080254     -0.005213      0.020109
      1.28224      3.47862     18.98365         0.002078      0.033862     -0.052497
      1.63810      3.64451      9.78465         0.007500      0.080746     -0.261052
      5.45489      0.39442     10.00066        -0.007757     -0.033122     -0.168614
      7.37598      5.97088     13.51433         0.158138      0.318314     -0.703246
      6.93386      2.38719     13.70153         0.119601     -0.054740     -0.963977
      5.56561      7.30089     17.02004         0.294949     -0.023242     -0.318383
      1.57154      3.88128     17.29597        -0.181548     -0.084103     -0.173150
      5.43436      4.50470     10.28457        -0.032166      0.086468     -0.155815
      7.88878      0.20348     17.15152        -0.098517     -0.130522     -0.369920
      2.98690      7.42297      9.96617         0.045895     -0.048867     -0.185560
      3.67484      7.21975     13.44614         0.049931     -0.060351     -0.630119
      2.88199      3.31934     13.60598        -0.183608     -0.003061     -1.189112
      5.48441      3.26226     16.91910         0.212302     -0.183636     -0.393229
 -----------------------------------------------------------------------------------
    total drift:                                0.010904      0.031857     -0.055428
```

For H₂O alone:

```
  FREE ENERGIE OF THE ION-ELECTRON SYSTEM (eV)
  ---------------------------------------------------
  free  energy   TOTEN  =       -15.06444121 eV

  energy  without entropy=      -15.06444121  energy(sigma->0) =      -15.06444121
```

So E = −565.6054 − (−549.4392) − (−15.0644) = −1.102 eV, against PET-MAD's −1.203. The largest force on the molecule's atoms is 0.16 eV/Å.

With CO₂:

```
       N       E                     dE             d eps       ncg     rms          rms(c)
DAV:   1    -0.575193399285E+03   -0.57519E+03   -0.10058E-02  8820   0.314E-01    0.162E+00
DAV:   2    -0.575193444903E+03   -0.45618E-04   -0.53816E-04  5685   0.929E-02    0.150E+00
DAV:   3    -0.575193449267E+03   -0.43636E-05   -0.11023E-04  4470   0.197E-01    0.666E-01
DAV:   4    -0.575193470482E+03   -0.21215E-04   -0.41191E-05  3990   0.936E-02    0.462E-01
DAV:   5    -0.575193483786E+03   -0.13304E-04   -0.21771E-05  3660   0.897E-02
   1 F= -.57519348E+03 E0= -.57519348E+03  d E =-.130233E-33  mag=     0.0000

  FREE ENERGIE OF THE ION-ELECTRON SYSTEM (eV)
  ---------------------------------------------------
  free  energy   TOTEN  =      -575.19348379 eV

  energy  without entropy=     -575.19348379  energy(sigma->0) =     -575.19348379

 dipolmoment           0.000000      0.000000     -0.854983 electrons x Angstroem

 POSITION                                       TOTAL-FORCE (eV/Angst)
 -----------------------------------------------------------------------------------
      7.79570      1.34127     20.42898        -0.085561      0.149312      0.320716
      0.44529      0.51370     19.77873         0.225660     -0.322599     -0.292995
      7.31279      2.11385     21.12983        -0.086397      0.186144      0.040670
      1.67923      4.06936      8.10652        -0.019851     -0.094852      0.167690
      5.29847      0.94203      8.35915         0.017752     -0.047027      0.174366
      4.09857      5.98921      8.87060        -0.047470      0.042126      0.281295
      1.45609      1.83268      9.46556        -0.013547     -0.012149      0.101174
      6.66029      6.41404      9.57633         0.041737     -0.003189      0.014979
      7.69591      3.75125      9.81019         0.043583      0.012515      0.036292
      7.26088      0.08718      9.73329         0.065540      0.019739      0.069081
      3.42804      3.37102      9.80295        -0.016357     -0.005502      0.025866
      3.63196      0.57013     10.22784        -0.077604     -0.016598      0.005703
      1.86832      5.40199     10.29583         0.007815      0.067603      0.003368
      5.78614      2.07540     10.57775         0.008212      0.046089      0.029293
      4.18959      6.31025     11.46628        -0.071953      0.048695      0.107472
      1.67219      3.28529     11.61522         0.140752     -0.076038     -0.036521
      7.00211      7.65743     11.74574         0.089312     -0.067580     -0.137206
      0.97809      0.28157     11.92262         0.181143     -0.113674      0.514144
      7.20508      4.90517     12.01941        -0.128007      0.052062      0.231136
      4.51305      3.72669     12.33186        -0.107719     -0.047913      0.303889
      3.33273      1.26756     13.21240        -0.081432      0.069198      0.160485
      2.53135      5.39686     13.35079         0.096299     -0.032357      0.215043
      5.51209      6.00412     13.60500        -0.208170      0.045577      0.163789
      0.95129      2.25638     13.96612        -0.026631      0.023810      0.129033
      7.09495      4.15226     14.44196        -0.173181     -0.246749      0.258039
      2.18706      7.51275     14.98683        -0.147268      0.087847      0.452649
      4.44167      3.24129     15.09940         0.105958      0.089072      0.024550
      4.82609      7.55271     15.41412        -0.151419     -0.000902      0.343991
      1.86263      4.20371     15.54190         0.195977      0.052557      0.615644
      6.70709      1.87090     15.55571        -0.060989      0.057698      0.664918
      7.19129      7.12048     16.19806        -0.220006      0.128967      0.369643
      5.25969      5.49218     16.88077         0.128479     -0.101577     -0.004065
      1.46605      2.11430     16.80074         0.038076      0.150566      0.115112
      7.61051      4.11761     17.02876         0.007975     -0.164374      0.086802
      4.33235      1.35301     17.08416         0.021884     -0.023984      0.054458
      3.39331      3.74196     17.59265        -0.025618      0.016443     -0.024909
      1.67190      5.65577     17.65293         0.019264     -0.140886      0.008485
      3.88640      7.47006     17.75369         0.092836     -0.034683     -0.015504
      6.62045      1.89132     18.16301        -0.154084      0.213957     -0.111473
      6.39285      7.11165     18.55193        -0.076139      0.027034      0.037499
      1.27437      3.43605     18.95703         0.008298      0.022232      0.063178
      1.63810      3.64451      9.78465         0.009019      0.076746     -0.257445
      5.45489      0.39442     10.00066        -0.006436     -0.029519     -0.172517
      7.37598      5.97088     13.51433         0.131296      0.302856     -0.666921
      6.93386      2.38719     13.70153         0.118353     -0.031590     -0.959980
      5.54124      7.30802     17.03821         0.261665     -0.046259     -0.274410
      1.57151      3.87322     17.30079        -0.170589     -0.060256     -0.258689
      5.43436      4.50470     10.28457        -0.036545      0.080837     -0.154973
      0.06469      0.20995     17.13338        -0.075835     -0.149836     -0.515368
      2.98690      7.42297      9.96617         0.055298     -0.049854     -0.187042
      3.67484      7.21975     13.44614         0.161152     -0.083189     -0.664108
      2.88199      3.31934     13.60598        -0.172392      0.001580     -1.115489
      5.48441      3.26226     16.91910         0.167862     -0.068126     -0.340835
 -----------------------------------------------------------------------------------
    total drift:                               -0.020691      0.008660     -0.043800
```

For CO₂ alone:

```
  FREE ENERGIE OF THE ION-ELECTRON SYSTEM (eV)
  ---------------------------------------------------
  free  energy   TOTEN  =       -25.19075556 eV

  energy  without entropy=      -25.19075556  energy(sigma->0) =      -25.19075556
```

So E = −575.1935 − (−549.4392) − (−25.1908) = −0.563 eV, against PET-MAD's −0.769. The largest force on the molecule's atoms is 0.49 eV/Å.

With H₂O, split:

```
       N       E                     dE             d eps       ncg     rms          rms(c)
DAV:   1    -0.564522618792E+03   -0.56452E+03   -0.34448E-03  7305   0.350E-01    0.138E+00
DAV:   2    -0.564522637897E+03   -0.19105E-04   -0.39139E-04  5160   0.108E-01    0.134E+00
DAV:   3    -0.564522632387E+03    0.55098E-05   -0.69072E-05  4020   0.980E-02    0.113E+00
DAV:   4    -0.564522671064E+03   -0.38677E-04   -0.97573E-05  3990   0.375E-01    0.304E-01
DAV:   5    -0.564522673246E+03   -0.21818E-05   -0.38537E-05  3540   0.110E-01
   1 F= -.56452267E+03 E0= -.56452267E+03  d E =-.262051E-55  mag=     4.0000

  FREE ENERGIE OF THE ION-ELECTRON SYSTEM (eV)
  ---------------------------------------------------
  free  energy   TOTEN  =      -564.52267325 eV

  energy  without entropy=     -564.52267325  energy(sigma->0) =     -564.52267325

 dipolmoment           0.000000      0.000000     -0.727485 electrons x Angstroem

 POSITION                                       TOTAL-FORCE (eV/Angst)
 -----------------------------------------------------------------------------------
      6.49274      7.13601     19.17116        -0.014586      0.026072      0.132632
      4.47809      7.19038     19.49385         0.035490      0.001718      0.196062
      6.87219      7.06781     18.28258        -0.035546      0.020783     -0.001801
      1.67923      4.06936      8.10652        -0.018806     -0.096433      0.166156
      5.29847      0.94203      8.35915         0.017365     -0.046230      0.172855
      4.09857      5.98921      8.87060        -0.048760      0.042994      0.281809
      1.45609      1.83268      9.46556        -0.013566     -0.014004      0.102980
      6.66029      6.41404      9.57633         0.039619     -0.004384      0.010278
      7.69591      3.75125      9.81019         0.049074      0.006614      0.032306
      7.26088      0.08718      9.73329         0.069967      0.020714      0.065606
      3.42804      3.37102      9.80295        -0.018756     -0.008616      0.026900
      3.63196      0.57013     10.22784        -0.085322     -0.014900      0.007446
      1.86832      5.40199     10.29583         0.010993      0.063460     -0.000420
      5.78614      2.07540     10.57775         0.010800      0.053206      0.033235
      4.18959      6.31025     11.46628        -0.065553      0.060131      0.116783
      1.67219      3.28529     11.61522         0.144317     -0.080684     -0.017553
      7.00211      7.65743     11.74574         0.076480     -0.037593     -0.170572
      0.97809      0.28157     11.92262         0.188390     -0.123154      0.528478
      7.20508      4.90517     12.01941        -0.201858     -0.058030      0.119270
      4.51305      3.72669     12.33186        -0.115231     -0.048734      0.325600
      3.33273      1.26756     13.21240        -0.078428      0.059631      0.191406
      2.53135      5.39686     13.35079         0.125206     -0.032857      0.211929
      5.51209      6.00412     13.60500        -0.249639      0.050919      0.195238
      0.95129      2.25638     13.96612        -0.036273      0.007267      0.150429
      7.09495      4.15226     14.44196        -0.206215     -0.327161      0.299192
      2.18706      7.51275     14.98683        -0.212887      0.128674      0.569749
      4.44167      3.24129     15.09940         0.132172      0.071338      0.064429
      4.82609      7.55271     15.41412        -0.400060      0.015766      0.634915
      1.86263      4.20371     15.54190         0.166040     -0.140250      0.727936
      6.70709      1.87090     15.55571        -0.104460      0.075161      0.722087
      7.19614      7.11954     15.91050        -0.268399      0.241946      0.522455
      5.25969      5.49218     16.88077         0.142780     -0.206607     -0.149783
      1.43692      2.09527     16.86266         0.031891      0.170551      0.128809
      7.61051      4.11761     17.02876        -0.000226     -0.112175      0.025827
      4.33235      1.35301     17.08416         0.117355      0.013491     -0.152456
      3.39331      3.74196     17.59265         0.045868     -0.037300     -0.043355
      1.71409      5.68420     17.60607         0.053071     -0.198236     -0.010821
      4.06328      7.44219     17.92043         0.070714     -0.016576     -0.113617
      6.62045      1.89132     18.16301        -0.035135      0.324097     -0.048745
      4.99651      7.07160     20.27453        -0.121915      0.015610     -0.143299
      1.27411      3.53395     18.97534         0.048793     -0.016726      0.091215
      1.63810      3.64451      9.78465         0.001375      0.089379     -0.267804
      5.45489      0.39442     10.00066        -0.002946     -0.048345     -0.161018
      7.37598      5.97088     13.51433         0.312532      0.324289     -0.833668
      6.93386      2.38719     13.70153         0.143862      0.044282     -1.123717
      5.65416      7.28991     16.97742         0.441424     -0.000610     -0.278765
      1.57022      3.87572     17.30881        -0.202747     -0.033863     -0.357507
      5.43436      4.50470     10.28457        -0.005560      0.094601     -0.155113
      7.78288      0.19849     17.09930        -0.042642     -0.243948     -0.428705
      2.98690      7.42297      9.96617         0.053072     -0.055236     -0.202852
      3.67484      7.21975     13.44614         0.098169     -0.103860     -0.740875
      2.88199      3.31934     13.60598        -0.206767      0.041217     -1.165972
      5.48441      3.26226     16.91910         0.165463      0.042599     -0.285594
 -----------------------------------------------------------------------------------
    total drift:                               -0.029279      0.063125      0.039310
```

So E = −564.5227 − (−549.4392) − (−15.0644) = −0.019 eV, against PET-MAD's −0.107. The largest force on the molecule's atoms is 0.20 eV/Å.

### Result

| Molecule | PET-MAD (eV) | DFT at that geometry, where checked (eV) | Closest contacts (Å) |
| --- | --- | --- | --- |
| NH₃ | −1.34 | −1.38 | H–F 2.11, N–Yb 2.56 |
| H₂O | −1.20 | −1.10 | H–F 1.83, O–La 2.55 |
| CO₂ | −0.77 | −0.56 | C–F 2.61, O–La 2.69 |
| CO | −0.62 |  | C–Yb 2.75, O–F 3.28 |
| H₂O, split | −0.11 | −0.02 | H–F 0.94, O–Ge 1.80 |

DFT differs from PET-MAD by −0.05, +0.10, +0.21 and +0.09 eV. The largest in size, 0.21 eV, is taken as PET-MAD's error bar for the molecules that were checked.

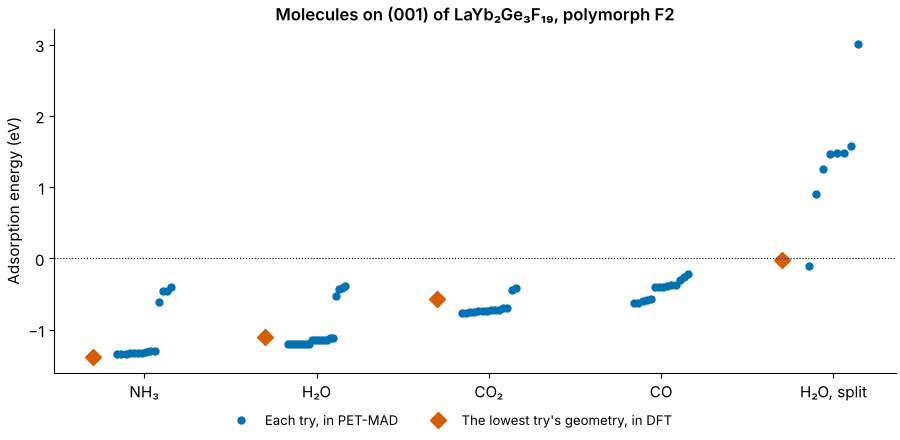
The adsorption energy at the end of each try that counts. Below zero the molecule is bound.

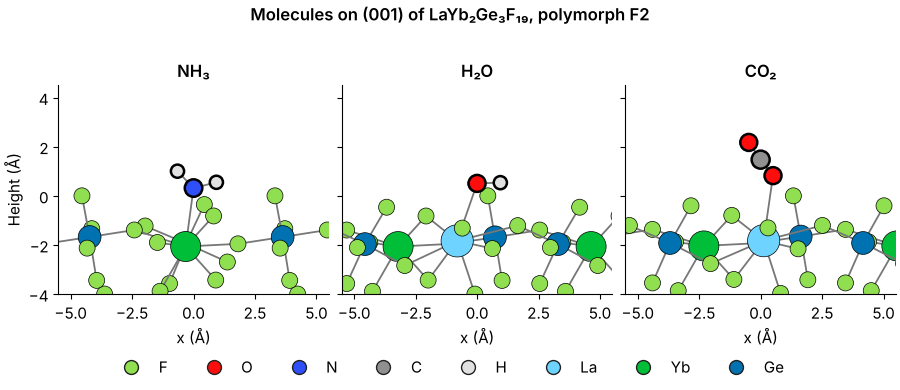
The geometries of the most strongly bound molecules in PET-MAD, seen along y, with a slice of the slab 7.2 Å deep. The molecule's atoms have heavy outlines and are drawn in front, and heights are from the face's outermost atom, which can lie outside the slice.

### Limits

These are static energies at 0 K for one molecule in each cell, with no zero-point energy or entropy. No barrier to splitting was calculated, and a search from random starts can miss the lowest site. Molecules with a spin, such as O₂, were left out, as PET-MAD has none. CO₂ was only started straight, and its lowest try stayed nearly so. Bent and bonded to the face, it might bind far more strongly. Under H₂O, split, an atom of the face moves 2.2 Å.

In DFT the net moment is 4.0 μB in size for the clean slab, but 2.0 with NH₃, 2.0 with H₂O and 0.0 with CO₂. So those energies include a change of spin state, which may be an accident of the run rather than the molecule's doing, and the ± may include it too.

## Native point defects in polymorph F2 of LaYb₂Ge₃F₁₉

### The set-up

The host is state F2-1, which belongs to polymorph F2. Its space group is P1, with 50 atoms in its smallest cell.

Each defect is put in a supercell of 100 atoms, whose edges are 10.08, 11.62 and 12.11 Å and whose angles are 77.6°, 90.4° and 77.5°. A defect lies 10.08 Å from its nearest image. The supercell's vectors are the rows (−1, 1, 0), (0, 0, −1) and (−1, −1, 0) in the small cell's. The cell is held at the perfect crystal's size and shape, as suits a dilute defect, and all the atoms move, with no symmetry imposed.

The energies are from VASP in r²SCAN+rVV10, with plane waves to 420 eV and lighter PAW datasets than the crystal's own relaxation had, as is usual for supercells. The supercell has one k-point, (0.230, −0.230, −0.208), chosen so that the waves of the shortest lattice vectors are small there, which is meant to average a defect level's dispersion. A second point, (0.188, 0.478, 0.208), is used to measure the error of that choice. VASP's output for the small cell, with these settings, ended as follows.

```
       N       E                     dE             d eps       ncg     rms          rms(c)
DAV:   1    -0.558221028363E+03   -0.55822E+03   -0.98750E-04  8142   0.219E-01    0.391E-02
DAV:   2    -0.558221001118E+03    0.27244E-04   -0.23723E-04  6855   0.699E-02    0.606E-02
DAV:   3    -0.558220997646E+03    0.34725E-05   -0.74519E-05  5529   0.374E-02
   1 F= -.55822100E+03 E0= -.55822100E+03  d E =-.538558E-17  mag=     4.0000

  free  energy   TOTEN  =      -558.22099765 eV
  energy  without entropy=     -558.22099765  energy(sigma->0) =     -558.22099765
```

VASP's last iterations for it, and its energy in eV, were these.

```
       N       E                     dE             d eps       ncg     rms          rms(c)
DAV:   1    -0.111642151777E+04   -0.11164E+04   -0.49064E-03  1072   0.529E-01    0.202E-01
DAV:   2    -0.111642119839E+04    0.31938E-03   -0.24856E-03  1032   0.196E-01    0.151E-01
DAV:   3    -0.111642124817E+04   -0.49788E-04   -0.84715E-04   984   0.964E-02
   1 F= -.11164212E+04 E0= -.11164212E+04  d E =-.465874E-17  mag=     8.0000

  free  energy   TOTEN  =     -1116.42124817 eV
  energy  without entropy=    -1116.42124817  energy(sigma->0) =    -1116.42124817
```

With the second sampling of k, which measures the error of the first, it gave this.

```
   1 F= -.11163927E+04 E0= -.11163927E+04  d E =-.343931E-52  mag=     8.0000
```

Its levels round the gap, in eV, were these.

```
 spin component 1
 k-point     1 :       0.2300   -0.2300   -0.2080
  band No.  band energies     occupation
    407      -1.9606      1.00000
    408      -1.9543      1.00000
    409      -1.1098      1.00000
    410      -1.0106      1.00000
    411      -0.5567      1.00000
    412      -0.5541      1.00000
    413       4.8353      0.00000
    414       4.9536      0.00000
    415       4.9812      0.00000
    416       5.0262      0.00000
    417       5.0325      0.00000
    418       5.0470      0.00000
 spin component 2
 k-point     1 :       0.2300   -0.2300   -0.2080
  band No.  band energies     occupation
    399      -1.9553      1.00000
    400      -1.9504      1.00000
    401      -1.1074      1.00000
    402      -1.0077      1.00000
    403      -0.5557      1.00000
    404      -0.5532      1.00000
    405       3.5160      0.00000
    406       3.5228      0.00000
    407       3.8785      0.00000
    408       3.8849      0.00000
    409       4.0696      0.00000
    410       4.0807      0.00000
```

It printed this electrostatic potential at each atom, as an electron's energy in eV. Its atoms are F 1 to 76, Ge 77 to 88, La 89 to 92 and Yb 93 to 100.

```
       1 -83.0016       2 -82.6988       3 -82.8107       4 -81.7022       5 -82.7088
       6 -82.0776       7 -82.9247       8 -82.9978       9 -83.0563      10 -82.8160
      11 -83.3331      12 -82.8921      13 -83.2146      14 -82.2389      15 -81.3499
      16 -82.6011      17 -82.9676      18 -83.0958      19 -83.0675      20 -82.6783
      21 -82.1524      22 -82.7096      23 -81.9304      24 -82.7754      25 -82.9166
      26 -82.6750      27 -82.0382      28 -83.1216      29 -82.1565      30 -82.7917
      31 -82.3943      32 -83.0191      33 -82.8633      34 -81.8943      35 -82.8421
      36 -83.1819      37 -83.2322      38 -82.9118      39 -83.0080      40 -82.6999
      41 -82.8106      42 -81.6958      43 -82.7086      44 -82.0772      45 -82.9247
      46 -82.9996      47 -83.0587      48 -82.8154      49 -83.3333      50 -82.8940
      51 -83.2143      52 -82.2304      53 -81.3530      54 -82.5992      55 -82.9690
      56 -83.0949      57 -83.0680      58 -82.6790      59 -82.1474      60 -82.7112
      61 -81.9300      62 -82.7732      63 -82.9189      64 -82.6768      65 -82.0466
      66 -83.1249      67 -82.1584      68 -82.7927      69 -82.3949      70 -83.0200
      71 -82.8666      72 -81.9004      73 -82.8434      74 -83.1799      75 -83.2322
      76 -82.9078      77 -40.3367      78 -39.1727      79 -40.5739      80 -40.0685
      81 -40.4237      82 -39.3427      83 -40.3378      84 -39.1732      85 -40.5742
      86 -40.0699      87 -40.4238      88 -39.3451      89-107.5755      90-107.1503
      91-107.5780      92-107.1481      93 -43.4031      94 -44.1095      95 -43.5473
      96 -43.7527      97 -43.4032      98 -44.1058      99 -43.5358     100 -43.7547
```

With these settings the largest force in the small cell was 0.462 eV/Å, so its atoms were relaxed again, which left 0.075 eV/Å on a 3×3×2 mesh. The perfect supercell's energy is −1116.4213 eV, or −11.1642 eV per atom, against −558.2210/50 = −11.1644 from the small cell on that mesh. Defects are compared with the perfect supercell, and the second sampling shows how much of that difference cancels. The ions' moments start parallel. A Hubbard term is added, with U − J = 6.9 eV on the f shell of Yb (fitted to give HSE06's gap), in the crystal and in every phase that holds that element.

A defect's formation energy is

E_f = E_defect − E_perfect + E_corr − Σ n_i μ_i + q (E_v + E_F),

where n_i atoms of element i are added from a reservoir at the chemical potential μ_i, q is the defect's charge, E_v is the top of the valence band, E_F is the Fermi level above it, and E_corr removes what the charge owes to the cell's finite size. The sections that follow find each term.

### The band edges and the screening

These are the small cell's levels, in eV, at the k-points that hold the valence band's top and the conduction band's bottom.

```
 spin component 2
 k-point     1 :       0.5000    0.0000    0.0000
  band No.  band energies     occupation
    199      -2.0355      1.00000
    200      -1.9519      1.00000
    201      -1.0651      1.00000
    202      -0.4641      1.00000
    203       3.5202      0.00000
    204       3.8738      0.00000
    205       4.0720      0.00000

 spin component 2
 k-point     8 :       0.0000    0.3333    0.5000
  band No.  band energies     occupation
    200      -1.9428      1.00000
    201      -1.0533      1.00000
    202      -0.6095      1.00000
    203       3.5181      0.00000
    204       3.8733      0.00000
    205       4.0737      0.00000
    206       4.2068      0.00000
```

In the small cell the valence band's top is at −0.464 eV and the conduction band's bottom at 3.518 eV, from the cell's mean electrostatic potential. That is a gap of 3.98 eV with the Hubbard term, against 0.40 eV with the fuller PAW datasets and cutoff of the crystal's own relaxation and no such term.

The edges aren't shifted to a hybrid functional's here, so E_v = −0.464 eV and the gap of 3.98 eV are those of r²SCAN+rVV10+U. The calculation of the optical properties, which has its error bar, gave this polymorph an HSE06 gap of 3.75 eV, 0.23 eV narrower than the one used here. So a level's distance from an edge may be off by about that much, and the free carriers are probably undercounted.

In the supercell the conduction bottom is a level on one or two Yb ions, presumably of their f shell. So the electrons that are called free below sit on such ions and would hop between them, and a band's count of states is only a rough guide to their number.

A charged defect is screened by both the electrons and the relaxed ions, so its correction needs the static permittivity.

The tensor is the one that DFT gave for this polymorph's dielectric response, and its principal values are 6.8, 7.4 and 8.6.

| Static permittivity | x | y | z |
|---|---|---|---|
| x | 7.34 | −0.28 | −0.11 |
| y | −0.28 | 8.01 | −0.77 |
| z | −0.11 | −0.77 | 7.52 |

### The chemical potentials

The potentials must add up to the crystal's energy, and mustn't be so high that another phase would grow instead. From the competing phases that the structure search had relaxed in its learned potential, those that bound this region were picked, with the pure elements, and calculated with the supercells' settings. Each takes the form that that potential puts lowest at 0 K, or a nearly equal one, so molecular elements are solids or lone molecules with no thermal energy. A U suits ions and not metals, so the pure metals that have one, and their alloys, may be far too high, the more so if they ran without moments. That shifts their Δμ and every value against the pure elements, but cancels under any condition that those phases don't bound. A phase whose cell had already been relaxed in DFT, for the crystal's stability, keeps that cell, and only its atoms move.

VASP's last line for each phase is this, with the cell that it's for.

```
F12Yb4          1 F= -.24135038E+03 E0= -.24135038E+03  d E =-.267618E-76  mag=     4.0000
La4             1 F= -.11819771E+03 E0= -.11818250E+03  d E =-.304059E-01
F4              1 F= -.11426469E+02 E0= -.11426469E+02  d E =-.148604E-58
F14Ge2Yb2       1 F= -.19737872E+03 E0= -.19737872E+03  d E =-.300942E-51  mag=     2.0000
Yb2             1 F= -.67602342E+02 E0= -.67598145E+02  d E =-.839408E-02
Ge6F16          1 F= -.18073688E+03 E0= -.18073688E+03  d E =-.114505E-31
F18La6          1 F= -.33774474E+03 E0= -.33774474E+03  d E =-.968827E-26
Ge2             1 F= -.27570389E+02 E0= -.27570388E+02  d E =-.188582E-05
F28Ge4La4       1 F= -.37848567E+03 E0= -.37848567E+03  d E =-.173428E-42
```

A phase's energy is its E0 over its atoms, and its formation energy is that less the pure elements' in the same proportions. For the crystal that is −11.1644 − (0.0400 × (−29.5456) + 0.0800 × (−33.7991) + 0.1200 × (−13.7852) + 0.7600 × (−2.8566)) = −3.453 eV per atom.

| Phase | Space group | Energy (eV/atom) | Formation energy (eV/atom) | In the learned potential | Source |
|---|---|---|---|---|---|
| YbF₃ | Pnma | −15.0844 | −4.492 | −4.225 | DFT |
| La | P6_3/mmc | −29.5456 | 0.000 | 0.000 | DFT |
| F | C2/c | −2.8566 | 0.000 | 0.000 | DFT |
| YbGeF₇ | P2_1 | −10.9655 | −3.457 | −3.362 | DFT |
| Yb | P6_3/mmc | −33.7991 | 0.000 | 0.000 | DFT |
| Ge₃F₈ | P2_1/c | −8.2153 | −2.378 | −2.360 | DFT |
| LaF₃ | P-3c1 | −14.0727 | −4.544 | −4.467 | DFT |
| Ge | Fd-3m | −13.7852 | 0.000 | 0.000 | DFT |
| LaGeF₇ | P2_1/c | −10.5135 | −3.477 | −3.468 | DFT |
| LaYb₂Ge₃F₁₉ | P1 | −11.1644 | −3.453 |  | DFT |

With these settings the crystal lies 25 meV per atom above a mixture of YbGeF₇, LaF₃, Ge and LaGeF₇, so no chemical potentials make it stable. A choice has to be made, and the one made here is to raise every other phase by those 25 meV per atom. The crystal then just touches that mixture, and the potentials can move only as far as the mixture's own can. This describes a metastable crystal that is kept from splitting, and a potential can exceed its pure element's by that much.

Writing Δμ for a potential less the pure element's, the crystal requires 0.0400 Δμ(La) + 0.0800 Δμ(Yb) + 0.1200 Δμ(Ge) + 0.7600 Δμ(F) = −3.453 eV. The region's corners are these, in eV.

| Δμ(La) | Δμ(Yb) | Δμ(Ge) | Δμ(F) | Phases that it touches |
|---|---|---|---|---|
| −8.31 | −8.13 | 0.02 | −3.25 | YbGeF₇, LaF₃, Ge, LaGeF₇ |

So the neighbouring phases leave the potentials no room, and there is only one condition, fixed by those rival phases.

### Choosing each defect's site

The small cell has 50 distinct sites, and the widest corners of the atoms' Voronoi cells give 8 distinct voids. Its vectors are (7.853, 0.015, 0.022), (1.416, 7.773, 0.004) and (3.508, −0.322, 11.077) Å.

| Site | Fractional coordinates | In the small cell | Nearest atom (Å) |
|---|---|---|---|
| La1 | 0.152 0.104 0.871 | 1 |  |
| La2 | 0.015 0.637 0.251 | 1 |  |
| Yb1 | 0.595 0.994 0.535 | 1 |  |
| Yb2 | 0.766 0.491 0.859 | 1 |  |
| Yb3 | 0.579 0.493 0.549 | 1 |  |
| Yb4 | 0.647 0.010 0.216 | 1 |  |
| Ge1 | 0.572 0.523 0.209 | 1 |  |
| Ge2 | 0.093 0.834 0.541 | 1 |  |
| Ge3 | 0.676 0.014 0.861 | 1 |  |
| Ge4 | 0.122 0.104 0.228 | 1 |  |
| Ge5 | 0.244 0.576 0.881 | 1 |  |
| Ge6 | 0.113 0.373 0.558 | 1 |  |
| F1 | 0.649 0.578 0.051 | 1 |  |
| F2 | 0.158 0.691 0.406 | 1 |  |
| F3 | 0.540 0.752 0.246 | 1 |  |
| F4 | 0.830 0.540 0.434 | 1 |  |
| F5 | 0.162 0.882 0.181 | 1 |  |
| F6 | 0.335 0.038 0.674 | 1 |  |
| F7 | 0.804 0.487 0.206 | 1 |  |
| F8 | 0.061 0.603 0.625 | 1 |  |
| F9 | 0.652 0.045 0.713 | 1 |  |
| F10 | 0.851 0.838 0.549 | 1 |  |
| F11 | 0.920 0.999 0.803 | 1 |  |
| F12 | 0.508 0.481 0.369 | 1 |  |
| F13 | 0.190 0.804 0.913 | 1 |  |
| F14 | 0.718 0.489 0.684 | 1 |  |
| F15 | 0.875 0.818 0.127 | 1 |  |
| F16 | 0.880 0.130 0.241 | 1 |  |
| F17 | 0.022 0.590 0.861 | 1 |  |
| F18 | 0.716 0.781 0.840 | 1 |  |
| F19 | 0.440 0.013 0.917 | 1 |  |
| F20 | 0.151 0.165 0.073 | 1 |  |
| F21 | 0.764 0.874 0.355 | 1 |  |
| F22 | 0.103 0.324 0.270 | 1 |  |
| F23 | 0.899 0.303 0.957 | 1 |  |
| F24 | 0.601 0.295 0.173 | 1 |  |
| F25 | 0.462 0.569 0.905 | 1 |  |
| F26 | 0.366 0.075 0.200 | 1 |  |
| F27 | 0.701 0.227 0.514 | 1 |  |
| F28 | 0.019 0.314 0.725 | 1 |  |
| F29 | 0.496 0.759 0.526 | 1 |  |
| F30 | 0.152 0.532 0.037 | 1 |  |
| F31 | 0.079 0.044 0.381 | 1 |  |
| F32 | 0.646 0.248 0.872 | 1 |  |
| F33 | 0.343 0.357 0.582 | 1 |  |
| F34 | 0.478 0.095 0.397 | 1 |  |
| F35 | 0.349 0.545 0.199 | 1 |  |
| F36 | 0.691 0.004 0.012 | 1 |  |
| F37 | 0.299 0.349 0.843 | 1 |  |
| F38 | 0.348 0.614 0.724 | 1 |  |
| void 1 | 0.938 0.123 0.602 | 1 | 2.4 |
| void 2 | 0.398 0.314 0.054 | 1 | 2.4 |
| void 3 | 0.556 0.790 0.704 | 1 | 2.29 |
| void 4 | 0.462 0.839 0.073 | 1 | 2.28 |
| void 5 | 0.201 0.086 0.528 | 1 | 2.25 |
| void 6 | 0.297 0.331 0.372 | 1 | 2.2 |
| void 7 | 0.443 0.834 0.776 | 1 | 2.18 |
| void 8 | 0.328 0.889 0.399 | 1 | 2.18 |

Every vacancy, interstitial and antisite was first relaxed, shaken and neutral, in the potential PET-OMat, with the far atoms held, and the lowest site of each kind went on to DFT. Cations and anions were put on one another's sites only where their electronegativities are close. Such a potential knows no charge states, so a charged defect may prefer another site. The table gives the energy that it returned for each, in eV, with a star where the relaxation hadn't ended. The perfect supercell's was −566.804.

| Defect | Sites | Chosen |
|---|---|---|
| La vacancy | La1 −549.288; La2 −549.322* | La2 |
| La interstitial | void 1 −573.219; void 2 −576.198; void 3 −574.399; void 4 −576.021*; void 5 −573.232; void 6 −574.748; void 7 −574.420; void 8 −572.774 | void 2 |
| La-on-Yb antisite | Yb1 −566.667; Yb2 −566.946; Yb3 −566.771; Yb4 −566.952 | Yb4 |
| La-on-Ge antisite | Ge1 −571.551; Ge2 −573.555; Ge3 −571.982; Ge4 −571.782; Ge5 −571.358; Ge6 −573.839 | Ge6 |
| Yb vacancy | Yb1 −550.082*; Yb2 −550.126*; Yb3 −549.796*; Yb4 −549.310* | Yb2 |
| Yb interstitial | void 1 −575.254*; void 2 −575.301; void 3 −574.891; void 4 −575.943; void 5 −572.507; void 6 −574.921*; void 7 −574.834*; void 8 −572.824 | void 4 |
| Yb-on-La antisite | La1 −566.337; La2 −566.286 | La1 |
| Yb-on-Ge antisite | Ge1 −572.309; Ge2 −572.821; Ge3 −572.643; Ge4 −572.264; Ge5 −572.253; Ge6 −572.804 | Ge2 |
| Ge vacancy | Ge1 −548.770; Ge2 −558.944*; Ge3 −554.850*; Ge4 −555.051*; Ge5 −549.353; Ge6 −558.328 | Ge2 |
| Ge interstitial | void 1 −568.963; void 2 −568.880; void 3 −567.960; void 4 −568.657; void 5 −568.954; void 6 −569.027; void 7 −567.982; void 8 −568.645 | void 6 |
| Ge-on-La antisite | La1 −557.695; La2 −557.214 | La1 |
| Ge-on-Yb antisite | Yb1 −558.833; Yb2 −557.856; Yb3 −558.108; Yb4 −557.784 | Yb1 |
| F vacancy | F1 −560.883; F2 −561.533; F3 −561.718*; F4 −561.354; F5 −561.368; F6 −561.027; F7 −560.962; F8 −561.852; F9 −561.288; F10 −561.583; F11 −560.263; F12 −560.977; F13 −560.960; F14 −560.732; F15 −561.771; F16 −561.385; F17 −560.803; F18 −560.741; F19 −561.232; F20 −561.269; F21 −561.695; F22 −561.139; F23 −561.377; F24 −561.077; F25 −561.008; F26 −561.210; F27 −561.821*; F28 −561.119; F29 −560.923; F30 −560.853; F31 −561.367*; F32 −561.255; F33 −561.370; F34 −561.737; F35 −560.982; F36 −560.396; F37 −560.524; F38 −561.006 | F8 |
| F interstitial | void 1 −569.749; void 2 −568.673*; void 3 −570.052; void 4 −568.750*; void 5 −569.760; void 6 −569.420; void 7 −569.755; void 8 −569.870 | void 3 |

Together these 106 relaxations took 5 min of wall time on 60 CPU cores.

### How a charged supercell is read

A charged supercell has a neutralising background, and its charge meets its own images. The correction is that of Kumagai and Oba: the energy of a point charge's lattice in the permittivity above is taken away, and so is q times the constant by which the potential at the far atoms differs from that point charge's. The scatter about that constant, to which strain, shifted layers and any carrier held far from the defect also add, goes into the error bar. One thing is added to their method. A host atom whose potential misses the far atoms' median by over 1.5 V, and five times their median miss, has usually changed its charge or its bonds. So it and its nearest neighbours aren't counted among the far atoms.

Each defect's orbitals are measured from the perfect supercell's highest filled level, −0.553 eV, after aligning the two cells' mean potentials. Those well inside its gap, which ends at 4.07 eV on this scale, are listed, with the last filled and first empty ones. That highest level isn't E_v, since the supercell's one k-point misses the true band edges. In the same functional those lie at 0.09 and 4.07 eV on this scale. Atoms are numbered as in each supercell.

An orbital spans 1/Σw² atoms, where w are its shares in the atoms' spheres. The perfect supercell's highest filled and lowest empty orbitals span 9.4 and 1.1. A carrier counts as gone to a band if its orbital spans over 40% as many atoms as that band's, and lies no more than 0.35 eV into the gap from it. If the orbital closely resembles the band's own, twice that depth is allowed. An orbital that spans at most 12 atoms, and is centred within 3.2 Å of the defect, always counts as the defect's own. So does one that is mostly on a single ion, or whose band's edge is itself a level of single ions.

### The defects, one by one

Each energy's error bar adds these in quadrature, in this order: its change with the second sampling of k, the charge times the scatter of the far atoms' potentials, and the energy that the optimiser still expected to gain, or that of the last three steps where a large force was left. The sum goes up to the next 0.01 eV, unless it's within 0.003 eV of the one below, and is never under 0.01 eV. In VASP's lines F is the free energy and E0 the energy without smearing, which is the one used, and the count of steps starts again whenever the program did. Each defect's first charges were guessed from its ions' nominal charges or valence electrons, and go up to three steps towards neutral or just past it. The cheaper defects at least got a further charge where the last was stable and wouldn't repel another carrier, or lost a carrier to a band, and some a second start where two charges had relaxed to different structures. Where a cation can lose or gain a lone pair, a charge two away from the nominal one was also started that way, though its carriers may have ended elsewhere, as its orbitals show. A transition level's error bar is found in the same way, from the difference of its two states' changes with k and from their other parts, over the change of charge.

The nominal charges, +3 for La, +2 for Yb, +4 for Ge and −1 for F, balance the formula and choose the charges and dopants that are tried. They needn't be the ions' real ones.

#### The La vacancy, on site La2

##### Charge 0

VASP printed this energy after each step of the relaxation, in eV, and then these last iterations.

```
   1 F= -.10673062E+04 E0= -.10673011E+04  d E =-.101726E-01  mag=     9.0000
   1 F= -.10702748E+04 E0= -.10702733E+04  d E =-.107027E+04  mag=     9.0000
   2 F= -.10652577E+04 E0= -.10652577E+04  d E =-.106526E+04  mag=     9.0000
   3 F= -.10705260E+04 E0= -.10705257E+04  d E =-.107053E+04  mag=     9.0000
   4 F= -.10705080E+04 E0= -.10705080E+04  d E =-.107051E+04  mag=     9.0000
   5 F= -.10711136E+04 E0= -.10711136E+04  d E =-.107111E+04  mag=     9.0000
   6 F= -.10710607E+04 E0= -.10710607E+04  d E =-.107106E+04  mag=     9.0000
   7 F= -.10716789E+04 E0= -.10716789E+04  d E =-.107168E+04  mag=     9.0000
   8 F= -.10716731E+04 E0= -.10716731E+04  d E =-.107167E+04  mag=     9.0000
   9 F= -.10719304E+04 E0= -.10719304E+04  d E =-.107193E+04  mag=     9.0000
  10 F= -.10719915E+04 E0= -.10719915E+04  d E =-.107199E+04  mag=     9.0000
  11 F= -.10720718E+04 E0= -.10720718E+04  d E =-.107207E+04  mag=     9.0000
  12 F= -.10721372E+04 E0= -.10721372E+04  d E =-.107214E+04  mag=     9.0000
  13 F= -.10721474E+04 E0= -.10721474E+04  d E =-.107215E+04  mag=     9.0000
  14 F= -.10719290E+04 E0= -.10719290E+04  d E =-.107193E+04  mag=     9.0000
  15 F= -.10721961E+04 E0= -.10721961E+04  d E =-.107220E+04  mag=     9.0000
  16 F= -.10722121E+04 E0= -.10722121E+04  d E =-.107221E+04  mag=     9.0000
  17 F= -.10722560E+04 E0= -.10722560E+04  d E =-.107226E+04  mag=     9.0000
  18 F= -.10722902E+04 E0= -.10722902E+04  d E =-.107229E+04  mag=     9.0000
  19 F= -.10722661E+04 E0= -.10722661E+04  d E =-.107227E+04  mag=     9.0000
  20 F= -.10723425E+04 E0= -.10723425E+04  d E =-.107234E+04  mag=     9.0000
  21 F= -.10723410E+04 E0= -.10723410E+04  d E =-.107234E+04  mag=     9.0000
  22 F= -.10723802E+04 E0= -.10723802E+04  d E =-.107238E+04  mag=     9.0000
  23 F= -.10722001E+04 E0= -.10722001E+04  d E =-.107220E+04  mag=     9.0000
  24 F= -.10724018E+04 E0= -.10724018E+04  d E =-.107240E+04  mag=     9.0000
  25 F= -.10723561E+04 E0= -.10723561E+04  d E =-.107236E+04  mag=     9.0000
  26 F= -.10724135E+04 E0= -.10724135E+04  d E =-.107241E+04  mag=     9.0000
  27 F= -.10724180E+04 E0= -.10724180E+04  d E =-.107242E+04  mag=     9.0000
  28 F= -.10722937E+04 E0= -.10722937E+04  d E =-.107229E+04  mag=     9.0000
  29 F= -.10724248E+04 E0= -.10724248E+04  d E =-.107242E+04  mag=     9.0000
  30 F= -.10723529E+04 E0= -.10723529E+04  d E =-.107235E+04  mag=     9.0000
  31 F= -.10724384E+04 E0= -.10724384E+04  d E =-.107244E+04  mag=     9.0000
  32 F= -.10724431E+04 E0= -.10724431E+04  d E =-.107244E+04  mag=     9.0000
  33 F= -.10723744E+04 E0= -.10723744E+04  d E =-.107237E+04  mag=     9.0000
  34 F= -.10724613E+04 E0= -.10724613E+04  d E =-.107246E+04  mag=     9.0000
  35 F= -.10724672E+04 E0= -.10724672E+04  d E =-.107247E+04  mag=     9.0000
  36 F= -.10721811E+04 E0= -.10721811E+04  d E =-.107218E+04  mag=     9.0000
  37 F= -.10724753E+04 E0= -.10724753E+04  d E =-.107248E+04  mag=     9.0000
  38 F= -.10723824E+04 E0= -.10723824E+04  d E =-.107238E+04  mag=     9.0000
  39 F= -.10724862E+04 E0= -.10724862E+04  d E =-.107249E+04  mag=     9.0000
  40 F= -.10724819E+04 E0= -.10724819E+04  d E =-.107248E+04  mag=     9.0000
  41 F= -.10723143E+04 E0= -.10723143E+04  d E =-.107231E+04  mag=     9.0000
  42 F= -.10725195E+04 E0= -.10725195E+04  d E =-.107252E+04  mag=     9.0000
  43 F= -.10724792E+04 E0= -.10724792E+04  d E =-.107248E+04  mag=     9.0000
  44 F= -.10725527E+04 E0= -.10725527E+04  d E =-.107255E+04  mag=     9.0000
  45 F= -.10724691E+04 E0= -.10724691E+04  d E =-.107247E+04  mag=     9.0000
  46 F= -.10725717E+04 E0= -.10725717E+04  d E =-.107257E+04  mag=     9.0000
  47 F= -.10725616E+04 E0= -.10725616E+04  d E =-.107256E+04  mag=     9.0000
  48 F= -.10725542E+04 E0= -.10725542E+04  d E =-.107255E+04  mag=     9.0000
  49 F= -.10724550E+04 E0= -.10724550E+04  d E =-.107245E+04  mag=     9.0000
  50 F= -.10725765E+04 E0= -.10725765E+04  d E =-.107258E+04  mag=     9.0000
  51 F= -.10724959E+04 E0= -.10724959E+04  d E =-.107250E+04  mag=     9.0000
  52 F= -.10725910E+04 E0= -.10725910E+04  d E =-.107259E+04  mag=     9.0000
  53 F= -.10725783E+04 E0= -.10725783E+04  d E =-.107258E+04  mag=     9.0000
  54 F= -.10725569E+04 E0= -.10725569E+04  d E =-.107256E+04  mag=     9.0000
  55 F= -.10725915E+04 E0= -.10725915E+04  d E =-.107259E+04  mag=     9.0000
  56 F= -.10725296E+04 E0= -.10725296E+04  d E =-.107253E+04  mag=     9.0000
  57 F= -.10726068E+04 E0= -.10726068E+04  d E =-.107261E+04  mag=     9.0000
   1 F= -.10726114E+04 E0= -.10726114E+04  d E =-.227780E-15  mag=     9.0000

       N       E                     dE             d eps       ncg     rms          rms(c)
DAV:   1    -0.107261133346E+04   -0.10726E+04   -0.88518E-04   952   0.536E-01    0.591E-02
DAV:   2    -0.107261137663E+04   -0.43169E-04   -0.37899E-04   912   0.108E-01    0.705E-02
DAV:   3    -0.107261139899E+04   -0.22358E-04   -0.17816E-04   912   0.767E-02
   1 F= -.10726114E+04 E0= -.10726114E+04  d E =-.227780E-15  mag=     9.0000

  free  energy   TOTEN  =     -1072.61139899 eV
  energy  without entropy=    -1072.61139899  energy(sigma->0) =    -1072.61139899
```

It has 3 holes more than the nominal charges would give. It started from PET-OMat's structure, with the bonds round one or two ions bent to hold the extra charge, slightly shaken. In 59 steps F fell by 5.31 eV, E0 ended at −1072.6114 eV, and the largest force ended at 0.138 eV/Å. The cell's moment is 9.00 μB, against 8.00 without the defect.

Its atoms are F 1 to 76, Ge 77 to 88, La 89 to 91 and Yb 92 to 99. These are the relaxed atoms nearest to the defect, and any others that moved far, with the moments that VASP found in their spheres.

| Atom | From the defect (Å) | Offset x, y, z (Å) | Moved (Å) | Moment (μB) |
|---|---|---|---|---|
| F7 | 2.14 | −1.80 −0.99 −0.61 | 0.24 | 0.00 |
| F73 | 2.46 | 2.37 −0.61 −0.24 | 0.35 | 0.00 |
| F21 | 2.51 | −1.36 1.90 0.92 | 0.23 | 0.00 |
| F43 | 2.56 | 1.42 2.13 0.17 | 1.01 | 0.00 |
| F68 | 2.60 | 0.25 −0.85 −2.44 | 0.13 | 0.00 |
| F4 | 2.63 | 0.93 −1.05 2.23 | 1.90 | 0.00 |
| F60 | 2.73 | 0.37 −2.66 0.49 | 0.37 | 0.01 |
| F10 | 3.14 | −0.91 0.41 2.98 | 1.52 | 0.00 |
| Ge84 | 3.17 | 1.04 0.53 2.95 | 1.30 | 0.00 |
| F15 | 3.47 | −0.73 2.76 −1.97 | 1.53 | 0.00 |
| F31 | 3.56 | 0.61 2.23 2.71 | 1.83 | 0.00 |
| F3 | 3.59 | −3.41 1.03 −0.45 | 0.37 | 0.00 |
| Ge77 | 3.66 | −3.53 −0.82 −0.56 | 0.25 | 0.00 |
| F12 | 3.81 | −3.46 −0.97 1.29 | 0.34 | 0.00 |
| F40 | 3.87 | 2.72 0.82 2.63 | 1.40 | 0.00 |
| F54 | 4.11 | −0.18 4.10 0.22 | 0.50 | 0.00 |
| F29 | 4.65 | −3.39 1.06 3.00 | 0.57 | 0.06 |
| F46 | 4.76 | 1.06 0.14 4.64 | 0.86 | 0.00 |
| Ge88 | 4.89 | 1.79 −3.13 3.30 | 1.05 | 0.04 |
| F69 | 5.26 | 0.50 −5.01 1.50 | 0.50 | 0.06 |
| F47 | 5.51 | −0.72 2.42 4.90 | 0.56 | 0.00 |
| F22 | 5.64 | 2.03 5.23 0.55 | 0.47 | 0.00 |
| F70 | 6.35 | 3.05 −3.02 −4.69 | 0.47 | 0.00 |
| F44 | 6.41 | −3.36 3.33 4.33 | 0.37 | 0.00 |

VASP's levels round the last filled one were these, in eV.

```
 spin component 1
 k-point     1 :       0.2300   -0.2300   -0.2080
  band No.  band energies     occupation
    402      -2.0867      1.00000
    403      -1.9661      1.00000
    404      -1.8407      1.00000
    405      -1.6370      1.00000
    406      -1.3713      1.00000
    407      -0.8182      1.00000
    408       3.7167      0.00000
    409       4.2852      0.00000
    410       4.4729      0.00000
    411       4.5050      0.00000
    412       4.5415      0.00000
    413       4.5494      0.00000
 spin component 2
 k-point     1 :       0.2300   -0.2300   -0.2080
  band No.  band energies     occupation
    393      -2.1016      1.00000
    394      -2.0850      1.00000
    395      -1.9654      1.00000
    396      -1.8403      1.00000
    397      -1.4691      1.00000
    398      -1.2179      1.00000
    399       0.5425      0.00000
    400       2.9462      0.00000
    401       3.2390      0.00000
    402       3.2953      0.00000
    403       3.3368      0.00000
    404       3.4329      0.00000
```

The mean potential at the atoms differs from the perfect cell's so that +0.422 eV is added to each, and the perfect cell's highest filled level, −0.553 eV, is taken away. The shares are from VASP's projections on the atoms.

| Spin | Band | Level (eV) | Filling | Atoms spanned | Largest shares |
|---|---|---|---|---|---|
| up | 407 | 0.16 | 1.00 | 6.9 | Ge78 28%, Ge88 21%, F8 7% |
| up | 408 | 4.69 | 0.00 | 5.7 | Ge84 37%, F31 10%, F4 9% |
| down | 398 | −0.24 | 1.00 | 4.6 | Ge88 42%, F66 12%, F44 9% |
| down | 399 | 1.52 | 0.00 | 3.7 | Ge78 49%, F8 9%, F48 8% |
| down | 400 | 3.92 | 0.00 | 1 | Yb94 99% |

E_defect − E_perfect = −1072.6114 − (−1116.4213) = 43.810 eV.

With the second sampling of k the same atoms gave this.

```
   1 F= -.10727524E+04 E0= -.10727524E+04  d E =-.243730E-11  mag=     9.0000
```

There the difference is −1072.7524 − (−1116.3927) = 43.640 eV. The error bar is √(0.170² + 0.020²), which is rounded to 0.17 eV.

Against the pure elements, with E_F = 0, E_f = 43.810 + (−29.546) = 14.26 ± 0.17 eV. It becomes 14.26 + (−8.31) = 5.95 eV when fixed by the rival phases.

##### Charge −1

VASP printed this energy after each step of the relaxation, in eV, and then these last iterations.

```
   1 F= -.10647828E+04 E0= -.10647811E+04  d E =-.339782E-02  mag=    10.0000
   1 F= -.10675895E+04 E0= -.10675895E+04  d E =-.106759E+04  mag=    10.0000
   2 F= -.10678021E+04 E0= -.10678021E+04  d E =-.106780E+04  mag=    10.0000
   3 F= -.10682518E+04 E0= -.10682508E+04  d E =-.106825E+04  mag=    10.0000
   4 F= -.10670659E+04 E0= -.10670623E+04  d E =-.106707E+04  mag=    10.0000
   5 F= -.10677860E+04 E0= -.10677829E+04  d E =-.106779E+04  mag=    10.0000
   6 F= -.10661622E+04 E0= -.10661572E+04  d E =-.106616E+04  mag=    10.0000
   7 F= -.10683130E+04 E0= -.10683087E+04  d E =-.106831E+04  mag=    10.0000
   8 F= -.10685436E+04 E0= -.10685405E+04  d E =-.106854E+04  mag=    10.0000
   9 F= -.10673707E+04 E0= -.10673707E+04  d E =-.106737E+04  mag=    10.0000
  10 F= -.10690096E+04 E0= -.10690083E+04  d E =-.106901E+04  mag=    10.0000
  11 F= -.10689134E+04 E0= -.10689134E+04  d E =-.106891E+04  mag=    10.0000
  12 F= -.10692922E+04 E0= -.10692921E+04  d E =-.106929E+04  mag=    10.0000
  13 F= -.10695954E+04 E0= -.10695954E+04  d E =-.106960E+04  mag=    10.0000
  14 F= -.10696251E+04 E0= -.10696251E+04  d E =-.106963E+04  mag=    10.0000
  15 F= -.10697009E+04 E0= -.10697009E+04  d E =-.106970E+04  mag=    10.0000
  16 F= -.10697189E+04 E0= -.10697189E+04  d E =-.106972E+04  mag=    10.0000
  17 F= -.10698423E+04 E0= -.10698423E+04  d E =-.106984E+04  mag=    10.0000
  18 F= -.10698922E+04 E0= -.10698922E+04  d E =-.106989E+04  mag=    10.0000
  19 F= -.10699526E+04 E0= -.10699526E+04  d E =-.106995E+04  mag=    10.0000
  20 F= -.10698480E+04 E0= -.10698480E+04  d E =-.106985E+04  mag=    10.0000
  21 F= -.10700051E+04 E0= -.10700051E+04  d E =-.107001E+04  mag=    10.0000
  22 F= -.10700296E+04 E0= -.10700296E+04  d E =-.107003E+04  mag=    10.0000
  23 F= -.10700751E+04 E0= -.10700751E+04  d E =-.107008E+04  mag=    10.0000
  24 F= -.10700944E+04 E0= -.10700944E+04  d E =-.107009E+04  mag=    10.0000
  25 F= -.10700570E+04 E0= -.10700570E+04  d E =-.107006E+04  mag=    10.0000
  26 F= -.10701260E+04 E0= -.10701260E+04  d E =-.107013E+04  mag=    10.0000
  27 F= -.10701628E+04 E0= -.10701628E+04  d E =-.107016E+04  mag=    10.0000
  28 F= -.10701710E+04 E0= -.10701710E+04  d E =-.107017E+04  mag=    10.0000
  29 F= -.10702528E+04 E0= -.10702528E+04  d E =-.107025E+04  mag=    10.0000
  30 F= -.10696340E+04 E0= -.10696340E+04  d E =-.106963E+04  mag=    10.0000
  31 F= -.10703066E+04 E0= -.10703066E+04  d E =-.107031E+04  mag=    10.0000
  32 F= -.10703530E+04 E0= -.10703530E+04  d E =-.107035E+04  mag=    10.0000
  33 F= -.10704129E+04 E0= -.10704129E+04  d E =-.107041E+04  mag=    10.0000
  34 F= -.10702052E+04 E0= -.10702052E+04  d E =-.107021E+04  mag=    10.0000
  35 F= -.10705073E+04 E0= -.10705073E+04  d E =-.107051E+04  mag=    10.0000
  36 F= -.10705136E+04 E0= -.10705136E+04  d E =-.107051E+04  mag=    10.0000
  37 F= -.10705890E+04 E0= -.10705890E+04  d E =-.107059E+04  mag=    10.0000
  38 F= -.10706197E+04 E0= -.10706197E+04  d E =-.107062E+04  mag=    10.0000
  39 F= -.10704877E+04 E0= -.10704877E+04  d E =-.107049E+04  mag=    10.0000
   1 F= -.10706248E+04 E0= -.10706248E+04  d E =-.113702E-30  mag=    10.0000
   1 F= -.10706934E+04 E0= -.10706934E+04  d E =-.173974E-18  mag=     8.0000
   1 F= -.10707742E+04 E0= -.10707742E+04  d E =-.107077E+04  mag=     8.0000
   2 F= -.10708267E+04 E0= -.10708267E+04  d E =-.107083E+04  mag=     8.0000
   3 F= -.10708028E+04 E0= -.10708028E+04  d E =-.107080E+04  mag=     8.0000
   4 F= -.10708453E+04 E0= -.10708453E+04  d E =-.107085E+04  mag=     8.0000
   5 F= -.10708677E+04 E0= -.10708677E+04  d E =-.107087E+04  mag=     8.0000
   6 F= -.10708308E+04 E0= -.10708308E+04  d E =-.107083E+04  mag=     8.0000
   7 F= -.10708756E+04 E0= -.10708756E+04  d E =-.107088E+04  mag=     8.0000
   8 F= -.10708855E+04 E0= -.10708855E+04  d E =-.107089E+04  mag=     8.0000
   9 F= -.10708648E+04 E0= -.10708648E+04  d E =-.107086E+04  mag=     8.0000
  10 F= -.10708981E+04 E0= -.10708981E+04  d E =-.107090E+04  mag=     8.0000
  11 F= -.10708856E+04 E0= -.10708856E+04  d E =-.107089E+04  mag=     8.0000
  12 F= -.10708976E+04 E0= -.10708976E+04  d E =-.107090E+04  mag=     8.0000
  13 F= -.10703808E+04 E0= -.10703808E+04  d E =-.107038E+04  mag=     8.0000
  14 F= -.10709773E+04 E0= -.10709773E+04  d E =-.107098E+04  mag=     8.0000
  15 F= -.10715129E+04 E0= -.10715129E+04  d E =-.107151E+04  mag=     8.0000
  16 F= -.10702752E+04 E0= -.10702752E+04  d E =-.107028E+04  mag=     8.0000
  17 F= -.10716292E+04 E0= -.10716292E+04  d E =-.107163E+04  mag=     8.0000
  18 F= -.10717972E+04 E0= -.10717972E+04  d E =-.107180E+04  mag=     8.0000
  19 F= -.10720227E+04 E0= -.10720227E+04  d E =-.107202E+04  mag=     8.0000
  20 F= -.10722311E+04 E0= -.10722311E+04  d E =-.107223E+04  mag=     8.0000
  21 F= -.10724723E+04 E0= -.10724723E+04  d E =-.107247E+04  mag=     8.0000
  22 F= -.10726173E+04 E0= -.10726173E+04  d E =-.107262E+04  mag=     8.0000
  23 F= -.10726662E+04 E0= -.10726662E+04  d E =-.107267E+04  mag=     8.0000
  24 F= -.10726984E+04 E0= -.10726984E+04  d E =-.107270E+04  mag=     8.0000
  25 F= -.10726781E+04 E0= -.10726781E+04  d E =-.107268E+04  mag=     8.0000
  26 F= -.10727534E+04 E0= -.10727534E+04  d E =-.107275E+04  mag=     8.0000
  27 F= -.10727875E+04 E0= -.10727875E+04  d E =-.107279E+04  mag=     8.0000
  28 F= -.10726982E+04 E0= -.10726982E+04  d E =-.107270E+04  mag=     8.0000
  29 F= -.10728156E+04 E0= -.10728156E+04  d E =-.107282E+04  mag=     8.0000
  30 F= -.10728284E+04 E0= -.10728284E+04  d E =-.107283E+04  mag=     8.0000
  31 F= -.10727207E+04 E0= -.10727207E+04  d E =-.107272E+04  mag=     8.0000
  32 F= -.10728390E+04 E0= -.10728390E+04  d E =-.107284E+04  mag=     8.0000
  33 F= -.10727290E+04 E0= -.10727290E+04  d E =-.107273E+04  mag=     8.0000
  34 F= -.10728509E+04 E0= -.10728509E+04  d E =-.107285E+04  mag=     8.0000
  35 F= -.10728046E+04 E0= -.10728046E+04  d E =-.107280E+04  mag=     8.0000
  36 F= -.10728629E+04 E0= -.10728629E+04  d E =-.107286E+04  mag=     8.0000
  37 F= -.10728590E+04 E0= -.10728590E+04  d E =-.107286E+04  mag=     8.0000
  38 F= -.10727363E+04 E0= -.10727363E+04  d E =-.107274E+04  mag=     8.0000
  39 F= -.10728707E+04 E0= -.10728707E+04  d E =-.107287E+04  mag=     8.0000
  40 F= -.10728652E+04 E0= -.10728652E+04  d E =-.107287E+04  mag=     8.0000
  41 F= -.10728087E+04 E0= -.10728087E+04  d E =-.107281E+04  mag=     8.0000
  42 F= -.10728817E+04 E0= -.10728817E+04  d E =-.107288E+04  mag=     8.0000
  43 F= -.10728666E+04 E0= -.10728666E+04  d E =-.107287E+04  mag=     8.0000
  44 F= -.10728329E+04 E0= -.10728329E+04  d E =-.107283E+04  mag=     8.0000
  45 F= -.10728937E+04 E0= -.10728937E+04  d E =-.107289E+04  mag=     8.0000
  46 F= -.10728547E+04 E0= -.10728547E+04  d E =-.107285E+04  mag=     8.0000
  47 F= -.10729044E+04 E0= -.10729044E+04  d E =-.107290E+04  mag=     8.0000
  48 F= -.10728984E+04 E0= -.10728984E+04  d E =-.107290E+04  mag=     8.0000
  49 F= -.10727752E+04 E0= -.10727752E+04  d E =-.107278E+04  mag=     8.0000
  50 F= -.10728959E+04 E0= -.10728959E+04  d E =-.107290E+04  mag=     8.0000
  51 F= -.10728864E+04 E0= -.10728864E+04  d E =-.107289E+04  mag=     8.0000
  52 F= -.10728330E+04 E0= -.10728330E+04  d E =-.107283E+04  mag=     8.0000
  53 F= -.10728988E+04 E0= -.10728988E+04  d E =-.107290E+04  mag=     8.0000
  54 F= -.10728865E+04 E0= -.10728865E+04  d E =-.107289E+04  mag=     8.0000
   1 F= -.10728897E+04 E0= -.10728897E+04  d E =-.498366E-15  mag=     8.0000

       N       E                     dE             d eps       ncg     rms          rms(c)
DAV:   1    -0.107288971108E+04   -0.10729E+04   -0.13095E-03   944   0.224E-01    0.567E-02
DAV:   2    -0.107288967186E+04    0.39219E-04   -0.55362E-04   928   0.121E-01    0.140E-01
DAV:   3    -0.107288967489E+04   -0.30302E-05   -0.21084E-04   936   0.720E-02
   1 F= -.10728897E+04 E0= -.10728897E+04  d E =-.498366E-15  mag=     8.0000

  free  energy   TOTEN  =     -1072.88967489 eV
  energy  without entropy=    -1072.88967489  energy(sigma->0) =    -1072.88967489
```

It has 2 holes more than the nominal charges would give. It started from the perfect crystal's positions, with the bonds round one or two ions bent to hold the extra charge, slightly shaken. In 97 steps F fell by 8.11 eV, E0 ended at −1072.8897 eV, and the largest force ended at 0.429 eV/Å. The cell's moment is 8.00 μB, against 8.00 without the defect.

Its atoms are F 1 to 76, Ge 77 to 88, La 89 to 91 and Yb 92 to 99. These are the relaxed atoms nearest to the defect, and any others that moved far, with the moments that VASP found in their spheres.

| Atom | From the defect (Å) | Offset x, y, z (Å) | Moved (Å) | Moment (μB) |
|---|---|---|---|---|
| F7 | 2.15 | −1.88 −0.93 −0.48 | 0.33 | 0.00 |
| F73 | 2.45 | 2.32 −0.71 −0.28 | 0.29 | 0.00 |
| F60 | 2.49 | 0.24 −2.48 0.09 | 0.12 | 0.00 |
| F21 | 2.53 | −1.60 1.72 0.94 | 0.29 | 0.00 |
| F43 | 2.56 | 1.36 2.00 −0.83 | 0.21 | 0.00 |
| F68 | 2.72 | 0.08 −1.00 −2.52 | 0.25 | 0.00 |
| F4 | 2.95 | −0.01 −1.58 2.49 | 1.33 | 0.00 |
| F40 | 3.20 | 2.09 0.09 2.42 | 0.84 | 0.00 |
| F10 | 3.26 | 0.28 1.92 2.63 | 0.79 | 0.00 |
| F15 | 3.53 | −0.92 2.77 −1.99 | 1.55 | 0.00 |
| Ge77 | 3.74 | −3.61 −0.83 −0.50 | 0.25 | 0.00 |
| F3 | 3.76 | −3.60 1.00 −0.47 | 0.37 | 0.00 |
| F54 | 3.82 | −0.12 3.80 0.37 | 0.60 | 0.00 |
| Yb99 | 3.86 | −2.42 2.95 −0.55 | 0.22 | 0.98 |
| Ge88 | 3.93 | 1.37 −1.27 3.46 | 0.91 | 0.00 |
| F31 | 3.95 | 2.20 2.95 1.43 | 0.72 | 0.00 |
| F12 | 3.98 | −3.61 −0.96 1.38 | 0.35 | 0.00 |
| F29 | 4.07 | −2.34 0.67 3.26 | 0.64 | 0.00 |
| Ge84 | 4.25 | 2.03 2.05 3.12 | 0.69 | 0.00 |
| F46 | 4.63 | 0.90 0.02 4.54 | 0.80 | 0.00 |
| F24 | 4.67 | −3.79 −2.66 −0.63 | 0.33 | 0.00 |
| F71 | 4.84 | 2.91 −2.06 3.27 | 0.53 | 0.00 |
| F72 | 4.93 | −2.91 3.69 1.48 | 0.31 | 0.00 |
| F20 | 4.94 | 1.20 4.44 −1.82 | 0.37 | 0.00 |

VASP's levels round the last filled one were these, in eV.

```
 spin component 1
 k-point     1 :       0.2300   -0.2300   -0.2080
  band No.  band energies     occupation
    402      -2.0124      1.00000
    403      -1.9388      1.00000
    404      -1.8154      1.00000
    405      -1.7314      1.00000
    406      -1.2145      1.00000
    407      -0.8218      1.00000
    408       3.4346      0.00000
    409       4.3045      0.00000
    410       4.4960      0.00000
    411       4.5781      0.00000
    412       4.6059      0.00000
    413       4.6496      0.00000
 spin component 2
 k-point     1 :       0.2300   -0.2300   -0.2080
  band No.  band energies     occupation
    394      -2.0094      1.00000
    395      -1.9371      1.00000
    396      -1.8147      1.00000
    397      -1.7298      1.00000
    398      -1.2132      1.00000
    399      -0.8204      1.00000
    400       3.1345      0.00000
    401       3.1520      0.00000
    402       3.2372      0.00000
    403       3.4259      0.00000
    404       3.4859      0.00000
    405       3.5718      0.00000
```

The mean potential at the atoms differs from the perfect cell's so that +0.391 eV is added to each, and the perfect cell's highest filled level, −0.553 eV, is taken away. The shares are from VASP's projections on the atoms.

| Spin | Band | Level (eV) | Filling | Atoms spanned | Largest shares |
|---|---|---|---|---|---|
| up | 407 | 0.12 | 1.00 | 4.8 | Ge82 41%, F8 13%, Ge78 10% |
| up | 408 | 4.38 | 0.00 | 5.4 | Ge88 37%, F71 11%, Ge84 11% |
| down | 399 | 0.12 | 1.00 | 4.8 | Ge82 41%, F8 13%, Ge78 10% |
| down | 400 | 4.08 | 0.00 | 1.2 | Yb93 93%, Yb94 7% |

VASP's potentials at the atoms were these, in eV.

```
       1 -83.2544       2 -83.2310       3 -82.9171       4 -83.9945       5 -83.0300
       6 -81.8482       7 -81.7796       8 -82.6799       9 -83.5218      10 -83.6624
      11 -83.7125      12 -83.3626      13 -83.7507      14 -82.8686      15 -81.7258
      16 -82.8740      17 -83.4985      18 -83.4594      19 -83.3676      20 -83.0428
      21 -81.6948      22 -82.9343      23 -82.7569      24 -82.8828      25 -83.3694
      26 -82.9742      27 -82.7641      28 -83.2321      29 -83.0237      30 -83.2408
      31 -84.0189      32 -83.4589      33 -83.3303      34 -82.3051      35 -82.7767
      36 -83.6618      37 -83.5134      38 -83.6254      39 -83.3194      40 -84.3660
      41 -83.0955      42 -82.3241      43 -81.9577      44 -82.3499      45 -83.1216
      46 -84.2129      47 -83.4198      48 -83.3342      49 -83.7418      50 -83.1708
      51 -83.4305      52 -82.6003      53 -81.8102      54 -82.5707      55 -83.3076
      56 -83.5576      57 -83.6777      58 -82.8695      59 -82.2544      60 -81.7000
      61 -82.2661      62 -82.8983      63 -83.3624      64 -82.7891      65 -82.8261
      66 -84.1817      67 -82.9185      68 -81.9497      69 -83.2015      70 -83.3836
      71 -84.4876      72 -82.0167      73 -81.8637      74 -83.2340      75 -83.6678
      76 -83.5439      77 -40.2934      78 -39.6517      79 -41.0120      80 -40.3293
      81 -40.9308      82 -39.4737      83 -40.3390      84 -40.3920      85 -40.9034
      86 -40.1839      87 -40.5499      88 -41.7556      89-107.7017      90-107.6282
      91-107.9716      92 -43.7466      93 -44.5023      94 -44.4292      95 -44.0579
      96 -43.9360      97 -44.4029      98 -44.1511      99 -43.8789
```

Ge88, 3.9 Å away, lies 2.1 V from the far atoms' median. So the alignment leaves out F66.

The point-charge model gives +0.242 eV for the images. Beyond 5.04 Å the 54 remaining far atoms' potentials differ from the model's by +0.303 V, with a scatter of 0.223 V. So E_corr = 0.242 − (−1)(0.303) = +0.545 eV.

E_defect − E_perfect = −1072.8897 − (−1116.4213) = 43.532 eV.

With the second sampling of k the same atoms gave this.

```
   1 F= -.10728818E+04 E0= -.10728818E+04  d E =-.348010E-18  mag=     8.0000
```

There the difference is −1072.8818 − (−1116.3927) = 43.511 eV. The error bar is √(0.021² + 0.223² + 0.021²), which is rounded to 0.23 eV.

Against the pure elements, with E_F = 0, E_f = 43.532 + (0.545) + (−29.546) + (−1)(−0.464) = 14.99 ± 0.23 eV. It becomes 14.99 + (−8.31) = 6.68 eV when fixed by the rival phases.

##### Charge −2

VASP printed this energy after each step of the relaxation, in eV, and then these last iterations.

```
   1 F= -.10667145E+04 E0= -.10667107E+04  d E =-.764462E-02  mag=     9.0000
   1 F= -.10657644E+04 E0= -.10657613E+04  d E =-.106576E+04  mag=     9.0000
   2 F= -.10677043E+04 E0= -.10677013E+04  d E =-.106770E+04  mag=     9.0000
   3 F= -.10685374E+04 E0= -.10685337E+04  d E =-.106854E+04  mag=     9.0000
   4 F= -.10683739E+04 E0= -.10683709E+04  d E =-.106837E+04  mag=     9.0000
   5 F= -.10688860E+04 E0= -.10688837E+04  d E =-.106889E+04  mag=     9.0000
   6 F= -.10686210E+04 E0= -.10686202E+04  d E =-.106862E+04  mag=     9.0000
   7 F= -.10690657E+04 E0= -.10690644E+04  d E =-.106907E+04  mag=     9.0000
   8 F= -.10687981E+04 E0= -.10687981E+04  d E =-.106880E+04  mag=     9.0000
   9 F= -.10691853E+04 E0= -.10691849E+04  d E =-.106919E+04  mag=     9.0000
  10 F= -.10691939E+04 E0= -.10691939E+04  d E =-.106919E+04  mag=     9.0000
  11 F= -.10693817E+04 E0= -.10693817E+04  d E =-.106938E+04  mag=     9.0000
  12 F= -.10695384E+04 E0= -.10695384E+04  d E =-.106954E+04  mag=     9.0000
  13 F= -.10696484E+04 E0= -.10696484E+04  d E =-.106965E+04  mag=     9.0000
  14 F= -.10696831E+04 E0= -.10696831E+04  d E =-.106968E+04  mag=     9.0000
  15 F= -.10697202E+04 E0= -.10697202E+04  d E =-.106972E+04  mag=     9.0000
  16 F= -.10697773E+04 E0= -.10697773E+04  d E =-.106978E+04  mag=     9.0000
  17 F= -.10690432E+04 E0= -.10690432E+04  d E =-.106904E+04  mag=     9.0000
  18 F= -.10698409E+04 E0= -.10698409E+04  d E =-.106984E+04  mag=     9.0000
  19 F= -.10699047E+04 E0= -.10699047E+04  d E =-.106990E+04  mag=     9.0000
  20 F= -.10700290E+04 E0= -.10700290E+04  d E =-.107003E+04  mag=     9.0000
  21 F= -.10702118E+04 E0= -.10702118E+04  d E =-.107021E+04  mag=     9.0000
  22 F= -.10703386E+04 E0= -.10703386E+04  d E =-.107034E+04  mag=     9.0000
  23 F= -.10703311E+04 E0= -.10703311E+04  d E =-.107033E+04  mag=     9.0000
  24 F= -.10701053E+04 E0= -.10701053E+04  d E =-.107011E+04  mag=     9.0000
  25 F= -.10704144E+04 E0= -.10704144E+04  d E =-.107041E+04  mag=     9.0000
  26 F= -.10703466E+04 E0= -.10703466E+04  d E =-.107035E+04  mag=     9.0000
  27 F= -.10704673E+04 E0= -.10704673E+04  d E =-.107047E+04  mag=     9.0000
  28 F= -.10704315E+04 E0= -.10704315E+04  d E =-.107043E+04  mag=     9.0000
  29 F= -.10704997E+04 E0= -.10704997E+04  d E =-.107050E+04  mag=     9.0000
  30 F= -.10704894E+04 E0= -.10704894E+04  d E =-.107049E+04  mag=     9.0000
  31 F= -.10702218E+04 E0= -.10702218E+04  d E =-.107022E+04  mag=     9.0000
  32 F= -.10705048E+04 E0= -.10705048E+04  d E =-.107050E+04  mag=     9.0000
  33 F= -.10703949E+04 E0= -.10703949E+04  d E =-.107039E+04  mag=     9.0000
  34 F= -.10705213E+04 E0= -.10705213E+04  d E =-.107052E+04  mag=     9.0000
  35 F= -.10703628E+04 E0= -.10703628E+04  d E =-.107036E+04  mag=     9.0000
  36 F= -.10705292E+04 E0= -.10705292E+04  d E =-.107053E+04  mag=     9.0000
  37 F= -.10704085E+04 E0= -.10704085E+04  d E =-.107041E+04  mag=     9.0000
  38 F= -.10705311E+04 E0= -.10705311E+04  d E =-.107053E+04  mag=     9.0000
   1 F= -.10705344E+04 E0= -.10705344E+04  d E =-.183302E-36  mag=     9.0000

       N       E                     dE             d eps       ncg     rms          rms(c)
DAV:   1    -0.107053444302E+04   -0.10705E+04   -0.16190E-03   968   0.470E-01    0.126E-01
DAV:   2    -0.107053442000E+04    0.23019E-04   -0.69527E-04   936   0.137E-01    0.165E-01
DAV:   3    -0.107053442804E+04   -0.80396E-05   -0.22856E-04   912   0.728E-02
   1 F= -.10705344E+04 E0= -.10705344E+04  d E =-.183302E-36  mag=     9.0000

  free  energy   TOTEN  =     -1070.53442804 eV
  energy  without entropy=    -1070.53442804  energy(sigma->0) =    -1070.53442804
```

It has 1 hole more than the nominal charges would give. It started from the perfect crystal's positions, with the bonds round one or two ions bent to hold the extra charge, slightly shaken. In 40 steps F fell by 3.82 eV, E0 ended at −1070.5344 eV, and the largest force ended at 0.266 eV/Å. The cell's moment is 9.00 μB, against 8.00 without the defect.

Its atoms are F 1 to 76, Ge 77 to 88, La 89 to 91 and Yb 92 to 99. These are the relaxed atoms nearest to the defect, and any others that moved far, with the moments that VASP found in their spheres.

| Atom | From the defect (Å) | Offset x, y, z (Å) | Moved (Å) | Moment (μB) |
|---|---|---|---|---|
| F7 | 2.25 | −1.94 −0.99 −0.54 | 0.21 | 0.00 |
| F60 | 2.41 | 0.28 −2.39 0.06 | 0.20 | 0.00 |
| F43 | 2.47 | 1.24 2.03 −0.68 | 0.17 | 0.00 |
| F40 | 2.49 | 1.97 0.19 1.52 | 0.37 | 0.07 |
| F21 | 2.55 | −1.55 1.81 0.89 | 0.34 | 0.00 |
| F73 | 2.60 | 2.39 −0.74 −0.69 | 0.22 | 0.00 |
| F68 | 2.64 | 0.01 −0.96 −2.45 | 0.25 | 0.00 |
| F4 | 2.80 | −0.69 −1.10 2.48 | 0.58 | 0.00 |
| F10 | 3.21 | 0.08 1.64 2.76 | 0.51 | 0.05 |
| Ge84 | 3.60 | 1.83 1.33 2.80 | 0.46 | 0.42 |
| F15 | 3.68 | −0.96 2.94 −2.00 | 1.69 | 0.00 |
| F3 | 3.77 | −3.61 1.00 −0.39 | 0.31 | 0.00 |
| Ge77 | 3.79 | −3.66 −0.83 −0.51 | 0.19 | 0.00 |
| F31 | 3.91 | 2.01 2.91 1.66 | 0.56 | 0.07 |
| Ge88 | 3.91 | 1.30 −2.06 3.06 | 0.37 | 0.01 |
| F54 | 3.93 | −0.15 3.91 0.46 | 0.63 | 0.00 |
| F46 | 4.20 | 1.46 −0.17 3.94 | 0.32 | 0.09 |
| F74 | 4.93 | −3.29 2.45 −2.74 | 0.61 | 0.00 |
| F20 | 4.94 | 1.26 4.46 −1.72 | 0.42 | 0.00 |
| F72 | 4.98 | −2.99 3.71 1.43 | 0.30 | 0.00 |
| La89 | 5.31 | 0.34 3.62 −3.87 | 0.38 | 0.00 |
| F14 | 5.37 | −1.33 −1.57 4.96 | 0.36 | 0.00 |
| F47 | 5.63 | −0.43 2.80 4.87 | 0.43 | 0.00 |
| F22 | 5.65 | 1.97 5.27 0.56 | 0.44 | 0.00 |

VASP's levels round the last filled one were these, in eV.

```
 spin component 1
 k-point     1 :       0.2300   -0.2300   -0.2080
  band No.  band energies     occupation
    403      -1.9580      1.00000
    404      -1.8330      1.00000
    405      -1.6000      1.00000
    406      -1.2299      1.00000
    407      -1.0490      1.00000
    408      -0.8119      1.00000
    409       4.3560      0.00000
    410       4.4984      0.00000
    411       4.5330      0.00000
    412       4.5630      0.00000
    413       4.5845      0.00000
    414       4.6139      0.00000
 spin component 2
 k-point     1 :       0.2300   -0.2300   -0.2080
  band No.  band energies     occupation
    394      -2.0130      1.00000
    395      -1.9549      1.00000
    396      -1.8312      1.00000
    397      -1.5947      1.00000
    398      -1.0928      1.00000
    399      -0.9478      1.00000
    400       0.8021      0.00000
    401       3.0955      0.00000
    402       3.1805      0.00000
    403       3.4006      0.00000
    404       3.4234      0.00000
    405       3.5829      0.00000
```

The mean potential at the atoms differs from the perfect cell's so that +0.331 eV is added to each, and the perfect cell's highest filled level, −0.553 eV, is taken away. The shares are from VASP's projections on the atoms.

| Spin | Band | Level (eV) | Filling | Atoms spanned | Largest shares |
|---|---|---|---|---|---|
| up | 408 | 0.07 | 1.00 | 7.4 | Ge88 25%, Ge84 19%, F4 11% |
| up | 409 | 5.24 | 0.00 | 8.3 | Ge79 26%, La91 19%, La89 5% |
| down | 399 | −0.06 | 1.00 | 5.8 | Ge88 33%, F4 19%, F71 12% |
| down | 400 | 1.69 | 0.00 | 3.2 | Ge84 52%, F46 10%, F40 10% |

VASP's potentials at the atoms were these, in eV.

```
       1 -83.2589       2 -83.4544       3 -82.9469       4 -81.6736       5 -82.8346
       6 -82.1298       7 -81.7998       8 -83.5427       9 -83.6604      10 -84.1194
      11 -83.6560      12 -83.2611      13 -83.6322      14 -82.6618      15 -81.8029
      16 -82.9168      17 -83.3764      18 -83.5868      19 -83.6726      20 -83.0181
      21 -81.6642      22 -83.0596      23 -82.5419      24 -83.0071      25 -83.1995
      26 -83.1302      27 -82.5890      28 -83.4925      29 -82.7040      30 -83.2663
      31 -83.9223      32 -83.5671      33 -83.3193      34 -82.4687      35 -83.0180
      36 -83.6822      37 -83.5049      38 -83.3032      39 -83.1942      40 -83.3140
      41 -83.0777      42 -82.1536      43 -82.0713      44 -82.5224      45 -83.2472
      46 -83.8418      47 -83.2865      48 -83.5745      49 -83.9597      50 -83.0964
      51 -83.4575      52 -82.5800      53 -81.9576      54 -82.6239      55 -83.1043
      56 -83.7132      57 -83.5573      58 -82.6786      59 -82.5014      60 -81.6477
      61 -82.3301      62 -83.0180      63 -83.2563      64 -82.8780      65 -82.6256
      66 -83.1175      67 -82.8928      68 -81.8678      69 -82.4154      70 -83.3222
      71 -82.7732      72 -82.2362      73 -81.8336      74 -83.3056      75 -83.5073
      76 -83.2294      77 -40.3583      78 -39.9635      79 -41.2062      80 -40.4407
      81 -40.8671      82 -39.8247      83 -40.3862      84 -40.9077      85 -40.9319
      86 -40.0404      87 -40.4549      88 -40.0399      89-107.8772      90-107.7348
      91-108.0424      92 -43.9115      93 -44.4122      94 -43.9132      95 -44.1982
      96 -44.1511      97 -44.5037      98 -43.9803      99 -43.9069
```

The point-charge model gives +0.969 eV for the images. Beyond 5.04 Å the 54 far atoms' potentials differ from the model's by +0.256 V, with a scatter of 0.171 V. So E_corr = 0.969 − (−2)(0.256) = +1.480 eV.

E_defect − E_perfect = −1070.5344 − (−1116.4213) = 45.887 eV.

The error bar lacks the part for the sampling of k, which wasn't measured. The error bar is √(0.000² + 0.341² + 0.018²), which is rounded to 0.34 eV.

Against the pure elements, with E_F = 0, E_f = 45.887 + (1.480) + (−29.546) + (−2)(−0.464) = 18.75 ± 0.34 eV. It becomes 18.75 + (−8.31) = 10.44 eV when fixed by the rival phases.

##### Charge −3

VASP printed this energy after each step of the relaxation, in eV, and then these last iterations.

```
   1 F= -.10671982E+04 E0= -.10671982E+04  d E =-.124682E-13  mag=     8.0000
   1 F= -.10687156E+04 E0= -.10687156E+04  d E =-.106872E+04  mag=     8.0000
   2 F= -.10694727E+04 E0= -.10694727E+04  d E =-.106947E+04  mag=     8.0000
   3 F= -.10694959E+04 E0= -.10694959E+04  d E =-.106950E+04  mag=     8.0000
   4 F= -.10699672E+04 E0= -.10699672E+04  d E =-.106997E+04  mag=     8.0000
   5 F= -.10698957E+04 E0= -.10698957E+04  d E =-.106990E+04  mag=     8.0000
   6 F= -.10700607E+04 E0= -.10700607E+04  d E =-.107006E+04  mag=     8.0000
   7 F= -.10701239E+04 E0= -.10701239E+04  d E =-.107012E+04  mag=     8.0000
   8 F= -.10701519E+04 E0= -.10701519E+04  d E =-.107015E+04  mag=     8.0000
   9 F= -.10702259E+04 E0= -.10702259E+04  d E =-.107023E+04  mag=     8.0000
  10 F= -.10702132E+04 E0= -.10702132E+04  d E =-.107021E+04  mag=     8.0000
  11 F= -.10704801E+04 E0= -.10704801E+04  d E =-.107048E+04  mag=     8.0000
  12 F= -.10706080E+04 E0= -.10706080E+04  d E =-.107061E+04  mag=     8.0000
  13 F= -.10707549E+04 E0= -.10707549E+04  d E =-.107075E+04  mag=     8.0000
  14 F= -.10707223E+04 E0= -.10707223E+04  d E =-.107072E+04  mag=     8.0000
  15 F= -.10708385E+04 E0= -.10708385E+04  d E =-.107084E+04  mag=     8.0000
  16 F= -.10709419E+04 E0= -.10709419E+04  d E =-.107094E+04  mag=     8.0000
  17 F= -.10709715E+04 E0= -.10709715E+04  d E =-.107097E+04  mag=     8.0000
  18 F= -.10710079E+04 E0= -.10710079E+04  d E =-.107101E+04  mag=     8.0000
  19 F= -.10710330E+04 E0= -.10710330E+04  d E =-.107103E+04  mag=     8.0000
  20 F= -.10707686E+04 E0= -.10707686E+04  d E =-.107077E+04  mag=     8.0000
  21 F= -.10710529E+04 E0= -.10710529E+04  d E =-.107105E+04  mag=     8.0000
  22 F= -.10709850E+04 E0= -.10709850E+04  d E =-.107099E+04  mag=     8.0000
  23 F= -.10710795E+04 E0= -.10710795E+04  d E =-.107108E+04  mag=     8.0000
  24 F= -.10710637E+04 E0= -.10710637E+04  d E =-.107106E+04  mag=     8.0000
  25 F= -.10710988E+04 E0= -.10710988E+04  d E =-.107110E+04  mag=     8.0000
  26 F= -.10707840E+04 E0= -.10707840E+04  d E =-.107078E+04  mag=     8.0000
  27 F= -.10710890E+04 E0= -.10710890E+04  d E =-.107109E+04  mag=     8.0000
  28 F= -.10708993E+04 E0= -.10708993E+04  d E =-.107090E+04  mag=     8.0000
  29 F= -.10710766E+04 E0= -.10710766E+04  d E =-.107108E+04  mag=     8.0000
  30 F= -.10710721E+04 E0= -.10710721E+04  d E =-.107107E+04  mag=     8.0000
  31 F= -.10708526E+04 E0= -.10708526E+04  d E =-.107085E+04  mag=     8.0000
  32 F= -.10710838E+04 E0= -.10710838E+04  d E =-.107108E+04  mag=     8.0000
   1 F= -.10710874E+04 E0= -.10710874E+04  d E =-.119059E-20  mag=     8.0000

       N       E                     dE             d eps       ncg     rms          rms(c)
DAV:   1    -0.107108732853E+04   -0.10711E+04   -0.36337E-04   928   0.316E-01    0.928E-02
DAV:   2    -0.107108734934E+04   -0.20808E-04   -0.20357E-04   912   0.764E-02    0.104E-01
DAV:   3    -0.107108736219E+04   -0.12851E-04   -0.12443E-04   912   0.701E-02
   1 F= -.10710874E+04 E0= -.10710874E+04  d E =-.119059E-20  mag=     8.0000

  free  energy   TOTEN  =     -1071.08736219 eV
  energy  without entropy=    -1071.08736219  energy(sigma->0) =    -1071.08736219
```

At this charge every ion could keep its nominal one. It started from the perfect crystal's positions, slightly shaken. In 34 steps F fell by 3.89 eV, E0 ended at −1071.0874 eV, and the largest force ended at 0.259 eV/Å. The cell's moment is 8.00 μB, against 8.00 without the defect.

Its atoms are F 1 to 76, Ge 77 to 88, La 89 to 91 and Yb 92 to 99. These are the relaxed atoms nearest to the defect, and any others that moved far, with the moments that VASP found in their spheres.

| Atom | From the defect (Å) | Offset x, y, z (Å) | Moved (Å) | Moment (μB) |
|---|---|---|---|---|
| F7 | 2.23 | −1.91 −1.01 −0.56 | 0.21 | 0.00 |
| F43 | 2.47 | 1.24 2.00 −0.74 | 0.12 | 0.00 |
| F73 | 2.50 | 2.34 −0.71 −0.51 | 0.09 | 0.00 |
| F21 | 2.51 | −1.49 1.81 0.91 | 0.27 | 0.00 |
| F60 | 2.52 | 0.28 −2.49 0.27 | 0.06 | 0.00 |
| F68 | 2.68 | 0.12 −0.99 −2.48 | 0.25 | 0.00 |
| F4 | 2.71 | −0.72 −1.02 2.40 | 0.49 | 0.00 |
| F40 | 2.74 | 1.89 −0.05 1.99 | 0.49 | 0.00 |
| F10 | 3.27 | 0.07 1.56 2.87 | 0.37 | 0.00 |
| Ge88 | 3.56 | 1.21 −1.80 2.82 | 0.70 | 0.00 |
| F15 | 3.63 | −0.96 2.83 −2.06 | 1.61 | 0.00 |
| F3 | 3.70 | −3.54 0.99 −0.39 | 0.30 | 0.00 |
| Ge77 | 3.77 | −3.63 −0.84 −0.56 | 0.21 | 0.00 |
| Yb99 | 3.88 | −2.42 2.98 −0.55 | 0.22 | 0.98 |
| F31 | 3.89 | 1.83 3.06 1.56 | 0.34 | 0.00 |
| F54 | 3.95 | −0.28 3.93 0.24 | 0.41 | 0.00 |
| F46 | 4.41 | 1.12 −0.38 4.25 | 0.37 | 0.00 |
| F20 | 4.88 | 1.25 4.37 −1.79 | 0.32 | 0.00 |
| F74 | 5.06 | −3.32 2.73 −2.67 | 0.46 | 0.00 |
| F71 | 5.09 | 3.20 −1.87 3.49 | 0.35 | 0.00 |
| La89 | 5.35 | 0.31 3.65 −3.90 | 0.36 | 0.00 |
| F47 | 5.66 | −0.50 2.76 4.91 | 0.35 | 0.00 |
| F57 | 6.40 | 1.11 −4.82 −4.05 | 0.39 | 0.00 |

VASP's levels round the last filled one were these, in eV.

```
 spin component 1
 k-point     1 :       0.2300   -0.2300   -0.2080
  band No.  band energies     occupation
    403      -2.0230      1.00000
    404      -1.8946      1.00000
    405      -1.5509      1.00000
    406      -1.3543      1.00000
    407      -1.0360      1.00000
    408      -0.5251      1.00000
    409       4.3653      0.00000
    410       4.5298      0.00000
    411       4.5999      0.00000
    412       4.6800      0.00000
    413       4.6947      0.00000
    414       4.7226      0.00000
 spin component 2
 k-point     1 :       0.2300   -0.2300   -0.2080
  band No.  band energies     occupation
    395      -2.0238      1.00000
    396      -1.8926      1.00000
    397      -1.5497      1.00000
    398      -1.3509      1.00000
    399      -1.0347      1.00000
    400      -0.5217      1.00000
    401       3.0393      0.00000
    402       3.3346      0.00000
    403       3.3939      0.00000
    404       3.4998      0.00000
    405       3.5741      0.00000
    406       3.6003      0.00000
```

The mean potential at the atoms differs from the perfect cell's so that +0.307 eV is added to each, and the perfect cell's highest filled level, −0.553 eV, is taken away. The shares are from VASP's projections on the atoms.

| Spin | Band | Level (eV) | Filling | Atoms spanned | Largest shares |
|---|---|---|---|---|---|
| up | 408 | 0.33 | 1.00 | 5.1 | Ge88 38%, F4 13%, F71 12% |
| up | 409 | 5.22 | 0.00 | 15.3 | Ge79 20%, Ge85 8%, La91 8% |
| down | 400 | 0.34 | 1.00 | 5.1 | Ge88 38%, F4 13%, F71 12% |
| down | 401 | 3.90 | 0.00 | 1 | Yb97 100% |

VASP's potentials at the atoms were these, in eV.

```
       1 -83.1896       2 -83.4053       3 -82.9645       4 -82.0176       5 -83.1417
       6 -82.1820       7 -81.9008       8 -83.1355       9 -83.7335      10 -83.2635
      11 -83.7946      12 -83.2467      13 -83.5594      14 -82.5921      15 -81.7628
      16 -83.1474      17 -83.4854      18 -83.5501      19 -83.7420      20 -82.8370
      21 -81.6783      22 -82.9464      23 -82.2488      24 -83.0911      25 -83.1832
      26 -82.8685      27 -82.6701      28 -83.5282      29 -82.7338      30 -83.4066
      31 -82.5449      32 -83.6337      33 -83.3411      34 -82.5357      35 -82.9769
      36 -83.7323      37 -83.5721      38 -83.4172      39 -83.3454      40 -83.3600
      41 -83.1710      42 -82.1077      43 -81.7660      44 -82.2327      45 -83.3586
      46 -83.1297      47 -83.4352      48 -83.5157      49 -83.9555      50 -83.1929
      51 -83.4342      52 -82.6451      53 -81.8895      54 -82.5248      55 -83.2865
      56 -83.7452      57 -83.6350      58 -82.8528      59 -82.4273      60 -82.1851
      61 -82.5080      62 -83.1991      63 -83.4290      64 -82.9963      65 -82.5312
      66 -82.2301      67 -82.8073      68 -82.0600      69 -83.1067      70 -83.5339
      71 -82.0700      72 -82.1281      73 -82.0441      74 -83.4738      75 -83.6253
      76 -83.2783      77 -40.4230      78 -39.9721      79 -41.2549      80 -40.0847
      81 -40.9415      82 -39.7616      83 -40.5279      84 -39.7527      85 -41.0723
      86 -40.4254      87 -40.5816      88 -39.5975      89-107.8287      90-107.7947
      91-107.8881      92 -43.7750      93 -44.2840      94 -44.0398      95 -44.2452
      96 -44.1200      97 -44.5962      98 -43.8469      99 -44.0184
```

The point-charge model gives +2.180 eV for the images. Beyond 5.04 Å the 55 far atoms' potentials differ from the model's by +0.152 V, with a scatter of 0.277 V. So E_corr = 2.180 − (−3)(0.152) = +2.636 eV.

E_defect − E_perfect = −1071.0874 − (−1116.4213) = 45.334 eV.

With the second sampling of k the same atoms gave this.

```
   1 F= -.10710764E+04 E0= -.10710764E+04  d E =-.482116E-24  mag=     8.0000
```

There the difference is −1071.0764 − (−1116.3927) = 45.316 eV. The error bar is √(0.018² + 0.832² + 0.017²), which is rounded to 0.83 eV.

Against the pure elements, with E_F = 0, E_f = 45.334 + (2.636) + (−29.546) + (−3)(−0.464) = 19.82 ± 0.83 eV. It becomes 19.82 + (−8.31) = 11.50 eV when fixed by the rival phases.

##### Its transition levels

Its lowest states cross where E_F = (14.99 − (14.26))/1 = 0.73 eV, from 0 to −1 and E_F = (19.82 − (14.99))/2 = 2.41 eV, from −1 to −3.

#### The La interstitial, from void 2

##### Charge +2

VASP printed this energy after each step of the relaxation, in eV, and then these last iterations.

```
   1 F= -.11528068E+04 E0= -.11528061E+04  d E =-.126854E-02  mag=     7.0000
   1 F= -.11545757E+04 E0= -.11545757E+04  d E =-.115458E+04  mag=     7.0000
   2 F= -.11550549E+04 E0= -.11550549E+04  d E =-.115505E+04  mag=     7.0000
   3 F= -.11551664E+04 E0= -.11551664E+04  d E =-.115517E+04  mag=     7.0000
   4 F= -.11553330E+04 E0= -.11553330E+04  d E =-.115533E+04  mag=     7.0000
   5 F= -.11554116E+04 E0= -.11554116E+04  d E =-.115541E+04  mag=     7.0000
   6 F= -.11555090E+04 E0= -.11555090E+04  d E =-.115551E+04  mag=     7.0000
   7 F= -.11555260E+04 E0= -.11555260E+04  d E =-.115553E+04  mag=     7.0000
   8 F= -.11555607E+04 E0= -.11555607E+04  d E =-.115556E+04  mag=     7.0000
   9 F= -.11555334E+04 E0= -.11555334E+04  d E =-.115553E+04  mag=     7.0000
  10 F= -.11555873E+04 E0= -.11555873E+04  d E =-.115559E+04  mag=     7.0000
  11 F= -.11555925E+04 E0= -.11555925E+04  d E =-.115559E+04  mag=     7.0000
  12 F= -.11555077E+04 E0= -.11555077E+04  d E =-.115551E+04  mag=     7.0000
  13 F= -.11556073E+04 E0= -.11556073E+04  d E =-.115561E+04  mag=     7.0000
  14 F= -.11555469E+04 E0= -.11555469E+04  d E =-.115555E+04  mag=     7.0000
  15 F= -.11556221E+04 E0= -.11556221E+04  d E =-.115562E+04  mag=     7.0000
  16 F= -.11555687E+04 E0= -.11555687E+04  d E =-.115557E+04  mag=     7.0000
  17 F= -.11556270E+04 E0= -.11556270E+04  d E =-.115563E+04  mag=     7.0000
  18 F= -.11556181E+04 E0= -.11556181E+04  d E =-.115562E+04  mag=     7.0000
  19 F= -.11555770E+04 E0= -.11555770E+04  d E =-.115558E+04  mag=     7.0000
  20 F= -.11556299E+04 E0= -.11556299E+04  d E =-.115563E+04  mag=     7.0000
  21 F= -.11556172E+04 E0= -.11556172E+04  d E =-.115562E+04  mag=     7.0000
  22 F= -.11556060E+04 E0= -.11556060E+04  d E =-.115561E+04  mag=     7.0000
  23 F= -.11554650E+04 E0= -.11554650E+04  d E =-.115547E+04  mag=     7.0000
  24 F= -.11556139E+04 E0= -.11556139E+04  d E =-.115561E+04  mag=     7.0000
   1 F= -.11556182E+04 E0= -.11556182E+04  d E =-.379921E-16  mag=     7.0000

       N       E                     dE             d eps       ncg     rms          rms(c)
DAV:   1    -0.115561810493E+04   -0.11556E+04   -0.13838E-03  1016   0.424E-01    0.273E-01
DAV:   2    -0.115561816528E+04   -0.60353E-04   -0.71611E-04   976   0.130E-01    0.304E-01
DAV:   3    -0.115561819094E+04   -0.25659E-04   -0.34123E-04   888   0.117E-01
   1 F= -.11556182E+04 E0= -.11556182E+04  d E =-.379921E-16  mag=     7.0000

  free  energy   TOTEN  =     -1155.61819094 eV
  energy  without entropy=    -1155.61819094  energy(sigma->0) =    -1155.61819094
```

It has 1 electron more than the nominal charges would give. It started from PET-OMat's structure, with the bonds round one or two ions bent to hold the extra charge, slightly shaken. In 26 steps F fell by 2.81 eV, E0 ended at −1155.6182 eV, and the largest force ended at 0.231 eV/Å. The cell's moment is 7.00 μB, against 8.00 without the defect.

Its atoms are F 1 to 76, Ge 77 to 88, La 89 to 93 and Yb 94 to 101. These are the relaxed atoms nearest to the defect, and any others that moved far, with the moments that VASP found in their spheres.

| Atom | From the defect (Å) | Offset x, y, z (Å) | Moved (Å) | Moment (μB) |
|---|---|---|---|---|
| La93 (the defect's) | 0.00 | 0.00 0.00 0.00 |  | 0.00 |
| F70 | 2.31 | 1.24 −0.13 −1.95 | 0.30 | −0.03 |
| F74 | 2.42 | 1.64 −1.78 0.03 | 0.61 | −0.07 |
| F58 | 2.50 | −2.21 −1.08 0.41 | 0.06 | 0.00 |
| F62 | 2.50 | 1.77 −0.01 1.77 | 0.29 | 0.00 |
| F57 | 2.50 | −0.69 −1.99 −1.36 | 0.24 | −0.08 |
| F64 | 2.50 | −0.22 −1.73 1.80 | 0.08 | 0.00 |
| F63 | 2.56 | 0.07 2.12 −1.44 | 0.15 | 0.00 |
| F68 | 2.56 | −1.84 1.78 0.03 | 0.06 | 0.00 |
| F73 | 2.57 | 0.28 1.87 1.74 | 0.08 | 0.00 |
| F75 | 2.65 | −1.67 0.44 −2.00 | 0.22 | 0.00 |
| F39 | 2.74 | 2.01 1.85 0.07 | 0.28 | 0.00 |
| F60 | 2.88 | −1.59 0.17 2.40 | 0.20 | 0.00 |
| Ge87 | 3.36 | −1.72 2.29 −1.75 | 0.16 | 0.00 |
| Ge85 | 3.45 | 1.05 −2.45 −2.19 | 0.35 | −0.43 |
| Yb99 | 3.73 | 2.53 1.62 −2.21 | 0.32 | 0.98 |
| F11 | 4.72 | 2.78 −2.47 −2.91 | 0.36 | −0.11 |
| F18 | 4.97 | 0.63 −4.20 −2.58 | 0.50 | −0.08 |

These pairs are much closer than any of their kind in the perfect crystal: La–La at 4.01 Å and La–La at 4.15 Å.

VASP's levels round the last filled one were these, in eV.

```
 spin component 1
 k-point     1 :       0.2300   -0.2300   -0.2080
  band No.  band energies     occupation
    411      -1.6162      1.00000
    412      -1.4463      1.00000
    413      -0.7033      1.00000
    414      -0.5148      1.00000
    415      -0.1545      1.00000
    416      -0.0052      1.00000
    417       2.8148      0.00000
    418       4.7539      0.00000
    419       4.8286      0.00000
    420       4.8606      0.00000
    421       4.8733      0.00000
    422       4.9527      0.00000
 spin component 2
 k-point     1 :       0.2300   -0.2300   -0.2080
  band No.  band energies     occupation
    404      -1.4392      1.00000
    405      -0.7009      1.00000
    406      -0.5176      1.00000
    407      -0.1540      1.00000
    408      -0.0178      1.00000
    409       1.3751      1.00000
    410       3.8953      0.00000
    411       4.0946      0.00000
    412       4.2815      0.00000
    413       4.4165      0.00000
    414       4.5766      0.00000
    415       4.6755      0.00000
```

The mean potential at the atoms differs from the perfect cell's so that −0.311 eV is added to each, and the perfect cell's highest filled level, −0.553 eV, is taken away. The shares are from VASP's projections on the atoms.

| Spin | Band | Level (eV) | Filling | Atoms spanned | Largest shares |
|---|---|---|---|---|---|
| up | 416 | 0.24 | 1.00 | 5.4 | Ge84 35%, Ge88 18%, F46 11% |
| up | 417 | 3.06 | 0.00 | 3.5 | Ge85 49%, F11 12%, F18 9% |
| down | 408 | 0.22 | 1.00 | 5.7 | Ge84 34%, Ge88 19%, F46 11% |
| down | 409 | 1.62 | 1.00 | 3.9 | Ge85 46%, F11 12%, F74 10% |
| down | 410 | 4.14 | 0.00 | 1 | Yb99 99% |

VASP's potentials at the atoms were these, in eV.

```
       1 -82.4385       2 -82.2116       3 -82.4175       4 -81.3547       5 -82.8554
       6 -81.5618       7 -82.4536       8 -82.6578       9 -82.5599      10 -82.2361
      11 -82.7765      12 -82.2415      13 -82.8558      14 -81.6830      15 -81.1176
      16 -82.8547      17 -82.7753      18 -82.8955      19 -82.6577      20 -82.0459
      21 -82.2948      22 -82.1872      23 -81.6583      24 -82.3719      25 -82.5821
      26 -82.1687      27 -81.4381      28 -82.8011      29 -81.5230      30 -82.2671
      31 -81.8368      32 -82.7453      33 -82.5015      34 -81.3727      35 -82.3152
      36 -82.7012      37 -82.7450      38 -82.3213      39 -83.1421      40 -82.2491
      41 -83.1591      42 -81.2900      43 -82.1959      44 -81.8149      45 -83.0337
      46 -82.3923      47 -82.8425      48 -82.3053      49 -83.0500      50 -83.0026
      51 -83.1167      52 -81.9401      53 -80.8346      54 -82.2312      55 -83.0900
      56 -82.9661      57 -82.8189      58 -83.2842      59 -81.6846      60 -83.1652
      61 -81.5062      62 -83.4113      63 -83.0278      64 -83.2026      65 -81.4777
      66 -82.6660      67 -81.6341      68 -83.2985      69 -82.4105      70 -82.4017
      71 -82.3873      72 -81.4326      73 -83.5062      74 -82.0940      75 -83.4987
      76 -82.7588      77 -39.7990      78 -38.6487      79 -40.1224      80 -39.5067
      81 -39.9128      82 -38.9876      83 -40.5925      84 -38.5981      85 -39.6506
      86 -40.3210      87 -40.4899      88 -38.7911      89-107.0298      90-106.7440
      91-107.3361      92-106.7622      93-107.7548      94 -42.8987      95 -43.5331
      96 -42.9273      97 -43.3359      98 -42.7569      99 -43.7102     100 -43.0281
     101 -43.1735
```

The point-charge model gives +0.969 eV for the images. Beyond 5.04 Å the 56 far atoms' potentials differ from the model's by −0.304 V, with a scatter of 0.133 V. So E_corr = 0.969 − (+2)(−0.304) = +1.576 eV.

E_defect − E_perfect = −1155.6182 − (−1116.4213) = −39.197 eV.

With the second sampling of k the same atoms gave this.

```
   1 F= -.11556275E+04 E0= -.11556275E+04  d E =-.707845E-17  mag=     7.0000
```

There the difference is −1155.6274 − (−1116.3927) = −39.235 eV. The error bar is √(0.038² + 0.266² + 0.018²), which is rounded to 0.27 eV.

Against the pure elements, with E_F = 0, E_f = −39.197 + (1.576) − (−29.546) + (+2)(−0.464) = −9.00 ± 0.27 eV. It becomes −9.00 − (−8.31) = −0.69 eV when fixed by the rival phases.

##### Charge +1

VASP printed this energy after each step of the relaxation, in eV, and then these last iterations.

```
   1 F= -.11514874E+04 E0= -.11514874E+04  d E =-.266506E-21  mag=     8.0000
   1 F= -.11531918E+04 E0= -.11531918E+04  d E =-.115319E+04  mag=     8.0000
   2 F= -.11533783E+04 E0= -.11533783E+04  d E =-.115338E+04  mag=     8.0000
   3 F= -.11536102E+04 E0= -.11536102E+04  d E =-.115361E+04  mag=     8.0000
   4 F= -.11537336E+04 E0= -.11537336E+04  d E =-.115373E+04  mag=     8.0000
   5 F= -.11538386E+04 E0= -.11538386E+04  d E =-.115384E+04  mag=     8.0000
   6 F= -.11538551E+04 E0= -.11538551E+04  d E =-.115386E+04  mag=     8.0000
   7 F= -.11538919E+04 E0= -.11538919E+04  d E =-.115389E+04  mag=     8.0000
   8 F= -.11536024E+04 E0= -.11536024E+04  d E =-.115360E+04  mag=     8.0000
   9 F= -.11539345E+04 E0= -.11539345E+04  d E =-.115393E+04  mag=     8.0000
  10 F= -.11538668E+04 E0= -.11538668E+04  d E =-.115387E+04  mag=     8.0000
  11 F= -.11539652E+04 E0= -.11539652E+04  d E =-.115397E+04  mag=     8.0000
  12 F= -.11539573E+04 E0= -.11539573E+04  d E =-.115396E+04  mag=     8.0000
  13 F= -.11540040E+04 E0= -.11540040E+04  d E =-.115400E+04  mag=     8.0000
  14 F= -.11539809E+04 E0= -.11539809E+04  d E =-.115398E+04  mag=     8.0000
  15 F= -.11540177E+04 E0= -.11540177E+04  d E =-.115402E+04  mag=     8.0000
  16 F= -.11540226E+04 E0= -.11540226E+04  d E =-.115402E+04  mag=     8.0000
  17 F= -.11539806E+04 E0= -.11539806E+04  d E =-.115398E+04  mag=     8.0000
  18 F= -.11540453E+04 E0= -.11540453E+04  d E =-.115405E+04  mag=     8.0000
  19 F= -.11540140E+04 E0= -.11540140E+04  d E =-.115401E+04  mag=     8.0000
  20 F= -.11540566E+04 E0= -.11540566E+04  d E =-.115406E+04  mag=     8.0000
  21 F= -.11540298E+04 E0= -.11540298E+04  d E =-.115403E+04  mag=     8.0000
  22 F= -.11540617E+04 E0= -.11540617E+04  d E =-.115406E+04  mag=     8.0000
  23 F= -.11540606E+04 E0= -.11540606E+04  d E =-.115406E+04  mag=     8.0000
  24 F= -.11539511E+04 E0= -.11539511E+04  d E =-.115395E+04  mag=     8.0000
  25 F= -.11540598E+04 E0= -.11540598E+04  d E =-.115406E+04  mag=     8.0000
  26 F= -.11540445E+04 E0= -.11540445E+04  d E =-.115404E+04  mag=     8.0000
  27 F= -.11540181E+04 E0= -.11540181E+04  d E =-.115402E+04  mag=     8.0000
   1 F= -.11540478E+04 E0= -.11540478E+04  d E =-.452577E-44  mag=     8.0000

       N       E                     dE             d eps       ncg     rms          rms(c)
DAV:   1    -0.115404786519E+04   -0.11540E+04   -0.29049E-03  1056   0.368E-01    0.121E-01
DAV:   2    -0.115404782787E+04    0.37316E-04   -0.11271E-03   984   0.171E-01    0.832E-02
DAV:   3    -0.115404784704E+04   -0.19167E-04   -0.39205E-04   912   0.108E-01
   1 F= -.11540478E+04 E0= -.11540478E+04  d E =-.452577E-44  mag=     8.0000

  free  energy   TOTEN  =     -1154.04784704 eV
  energy  without entropy=    -1154.04784704  energy(sigma->0) =    -1154.04784704
```

It has 2 electrons more than the nominal charges would give. It started from PET-OMat's structure, with the bonds round one or two ions bent to hold the extra charge, slightly shaken. In 29 steps F fell by 2.56 eV, E0 ended at −1154.0478 eV, and the largest force ended at 0.253 eV/Å. The cell's moment is 8.00 μB, against 8.00 without the defect.

Its atoms are F 1 to 76, Ge 77 to 88, La 89 to 93 and Yb 94 to 101. These are the relaxed atoms nearest to the defect, and any others that moved far, with the moments that VASP found in their spheres.

| Atom | From the defect (Å) | Offset x, y, z (Å) | Moved (Å) | Moment (μB) |
|---|---|---|---|---|
| La93 (the defect's) | 0.00 | 0.00 0.00 0.00 |  | 0.00 |
| F70 | 2.27 | 1.20 0.01 −1.92 | 0.38 | 0.00 |
| F57 | 2.33 | −0.93 −1.83 −1.10 | 0.40 | 0.00 |
| F74 | 2.33 | 1.72 −1.55 0.24 | 0.86 | 0.00 |
| F64 | 2.53 | −0.29 −1.63 1.92 | 0.14 | 0.00 |
| F58 | 2.56 | −2.34 −0.84 0.61 | 0.27 | 0.00 |
| F62 | 2.60 | 1.66 0.11 2.00 | 0.48 | 0.00 |
| F63 | 2.62 | −0.01 2.24 −1.36 | 0.18 | 0.00 |
| F68 | 2.65 | −1.91 1.83 0.11 | 0.10 | 0.00 |
| F73 | 2.66 | 0.18 1.96 1.78 | 0.11 | 0.00 |
| F75 | 2.67 | −1.73 0.54 −1.96 | 0.21 | 0.00 |
| F39 | 2.72 | 1.94 1.90 0.15 | 0.30 | 0.00 |
| F60 | 3.18 | −1.67 0.24 2.69 | 0.15 | 0.00 |
| Ge83 | 3.41 | 1.98 1.91 2.00 | 0.19 | 0.00 |
| Ge85 | 3.66 | 1.08 −2.85 −2.04 | 0.77 | 0.00 |
| Yb99 | 3.71 | 2.45 1.71 −2.20 | 0.34 | 0.98 |
| F61 | 3.71 | 3.56 0.34 −1.00 | 0.32 | 0.00 |
| F50 | 4.66 | 2.03 1.77 3.81 | 0.36 | 0.00 |
| F11 | 4.79 | 2.77 −2.50 −3.00 | 0.55 | 0.00 |
| F18 | 5.38 | 0.63 −4.48 −2.91 | 0.96 | 0.00 |
| F32 | 7.21 | −7.02 −0.38 −1.61 | 0.30 | 0.00 |
| F14 | 7.66 | −0.36 −6.64 −3.81 | 0.55 | 0.00 |

These pairs are much closer than any of their kind in the perfect crystal: La–La at 3.95 Å and La–La at 4.26 Å.

VASP's levels round the last filled one were these, in eV.

```
 spin component 1
 k-point     1 :       0.2300   -0.2300   -0.2080
  band No.  band energies     occupation
    412      -1.5785      1.00000
    413      -0.8282      1.00000
    414      -0.5298      1.00000
    415      -0.3068      1.00000
    416       0.0318      1.00000
    417       0.7513      1.00000
    418       4.9921      0.00000
    419       5.1713      0.00000
    420       5.2592      0.00000
    421       5.2712      0.00000
    422       5.2865      0.00000
    423       5.3084      0.00000
 spin component 2
 k-point     1 :       0.2300   -0.2300   -0.2080
  band No.  band energies     occupation
    404      -1.5707      1.00000
    405      -0.8246      1.00000
    406      -0.5265      1.00000
    407      -0.3053      1.00000
    408       0.0328      1.00000
    409       0.7526      1.00000
    410       3.9776      0.00000
    411       4.1453      0.00000
    412       4.2051      0.00000
    413       4.4406      0.00000
    414       4.5248      0.00000
    415       4.6354      0.00000
```

The mean potential at the atoms differs from the perfect cell's so that −0.352 eV is added to each, and the perfect cell's highest filled level, −0.553 eV, is taken away. The shares are from VASP's projections on the atoms.

| Spin | Band | Level (eV) | Filling | Atoms spanned | Largest shares |
|---|---|---|---|---|---|
| up | 416 | 0.23 | 1.00 | 5.7 | Ge84 37%, Ge88 13%, F46 9% |
| up | 417 | 0.95 | 1.00 | 4.1 | Ge85 44%, F11 14%, F18 12% |
| up | 418 | 5.19 | 0.00 | 12.3 | Ge83 22%, La93 12%, Ge87 9% |
| down | 408 | 0.23 | 1.00 | 5.7 | Ge84 37%, Ge88 13%, F46 9% |
| down | 409 | 0.95 | 1.00 | 4.1 | Ge85 44%, F11 14%, F18 12% |
| down | 410 | 4.18 | 0.00 | 1 | Yb99 100% |

VASP's potentials at the atoms were these, in eV.

```
       1 -82.5746       2 -82.3656       3 -82.5318       4 -81.3702       5 -82.8182
       6 -81.5759       7 -82.6268       8 -82.8049       9 -82.5820      10 -82.1424
      11 -81.9939      12 -82.3803      13 -82.9021      14 -81.5919      15 -81.1742
      16 -82.7144      17 -82.8726      18 -82.1289      19 -82.6807      20 -82.0958
      21 -82.0519      22 -82.2816      23 -81.7002      24 -82.5844      25 -82.7415
      26 -82.2511      27 -81.4913      28 -82.9506      29 -81.5906      30 -82.4355
      31 -81.7825      32 -82.9511      33 -82.5809      34 -81.4622      35 -82.5084
      36 -82.7096      37 -82.7345      38 -82.5124      39 -83.0460      40 -82.0990
      41 -83.2128      42 -81.3627      43 -82.2344      44 -81.7517      45 -83.0029
      46 -82.3380      47 -81.9922      48 -82.4455      49 -83.0174      50 -82.9909
      51 -83.0400      52 -82.0724      53 -81.0088      54 -82.2987      55 -82.8995
      56 -83.0880      57 -81.6930      58 -82.9986      59 -81.7286      60 -82.9787
      61 -81.4952      62 -83.2392      63 -82.7931      64 -83.1179      65 -81.5697
      66 -82.7398      67 -81.7082      68 -83.1128      69 -82.5028      70 -81.8734
      71 -82.4926      72 -81.3785      73 -83.4090      74 -81.6520      75 -83.3847
      76 -82.6462      77 -39.9893      78 -38.8508      79 -40.1878      80 -39.5638
      81 -40.0348      82 -39.1343      83 -40.5720      84 -38.4892      85 -38.2345
      86 -40.2551      87 -40.3641      88 -38.8460      89-107.0248      90-106.8945
      91-107.1579      92-106.7404      93-107.3340      94 -42.8245      95 -43.4635
      96 -42.9727      97 -43.4263      98 -42.8432      99 -43.6250     100 -43.0880
     101 -43.1612
```

Ge85, 3.7 Å away, lies 2.1 V from the far atoms' median. So the alignment leaves out F18.

The point-charge model gives +0.242 eV for the images. Beyond 5.04 Å the 56 remaining far atoms' potentials differ from the model's by −0.332 V, with a scatter of 0.152 V. So E_corr = 0.242 − (+1)(−0.332) = +0.574 eV.

E_defect − E_perfect = −1154.0478 − (−1116.4213) = −37.627 eV.

With the second sampling of k the same atoms gave this.

```
   1 F= -.11540465E+04 E0= -.11540465E+04  d E =-.328361E-58  mag=     8.0000
```

There the difference is −1154.0465 − (−1116.3927) = −37.654 eV. The error bar is √(0.027² + 0.152² + 0.020²), which is rounded to 0.16 eV.

Against the pure elements, with E_F = 0, E_f = −37.627 + (0.574) − (−29.546) + (+1)(−0.464) = −7.97 ± 0.16 eV. It becomes −7.97 − (−8.31) = 0.34 eV when fixed by the rival phases.

##### Its transition levels

Its lowest states cross where E_F = (−7.97 − (−9.00))/1 = 1.03 eV, from +2 to +1. This leaves out charge +3, for which no run reached a usable energy, and which could add a level or replace one.

#### The La-on-Yb antisite, on site Yb4

##### Charge +1

VASP printed this energy after each step of the relaxation, in eV, and then these last iterations.

```
   1 F= -.11098659E+04 E0= -.11098603E+04  d E =-.112838E-01  mag=     7.0000
   1 F= -.11115244E+04 E0= -.11115188E+04  d E =-.111152E+04  mag=     7.0000
   2 F= -.11115210E+04 E0= -.11115154E+04  d E =-.111152E+04  mag=     7.0000
   3 F= -.11118034E+04 E0= -.11117977E+04  d E =-.111180E+04  mag=     7.0000
   4 F= -.11118048E+04 E0= -.11117991E+04  d E =-.111180E+04  mag=     7.0000
   5 F= -.11118468E+04 E0= -.11118411E+04  d E =-.111185E+04  mag=     7.0000
   6 F= -.11117920E+04 E0= -.11117864E+04  d E =-.111179E+04  mag=     7.0000
   7 F= -.11118847E+04 E0= -.11118790E+04  d E =-.111188E+04  mag=     7.0000
   8 F= -.11118485E+04 E0= -.11118429E+04  d E =-.111185E+04  mag=     7.0000
   9 F= -.11119073E+04 E0= -.11119016E+04  d E =-.111191E+04  mag=     7.0000
  10 F= -.11118440E+04 E0= -.11118384E+04  d E =-.111184E+04  mag=     7.0000
  11 F= -.11119120E+04 E0= -.11119064E+04  d E =-.111191E+04  mag=     7.0000
  12 F= -.11118945E+04 E0= -.11118889E+04  d E =-.111189E+04  mag=     7.0000
  13 F= -.11118964E+04 E0= -.11118907E+04  d E =-.111190E+04  mag=     7.0000
  14 F= -.11117736E+04 E0= -.11117680E+04  d E =-.111177E+04  mag=     7.0000
  15 F= -.11119066E+04 E0= -.11119009E+04  d E =-.111191E+04  mag=     7.0000
  16 F= -.11118792E+04 E0= -.11118736E+04  d E =-.111188E+04  mag=     7.0000
   1 F= -.11119114E+04 E0= -.11119058E+04  d E =-.112838E-01  mag=     7.0000

       N       E                     dE             d eps       ncg     rms          rms(c)
DAV:   1    -0.111191114931E+04   -0.11119E+04   -0.23548E-03  1040   0.312E-01    0.195E-01
DAV:   2    -0.111191132045E+04   -0.17114E-03   -0.10524E-03   952   0.166E-01    0.141E-01
DAV:   3    -0.111191144885E+04   -0.12839E-03   -0.59128E-04   952   0.129E-01
   1 F= -.11119114E+04 E0= -.11119058E+04  d E =-.112838E-01  mag=     7.0000

  free  energy   TOTEN  =     -1111.91144885 eV
  energy  without entropy=    -1111.90016505  energy(sigma->0) =    -1111.90580695
```

It started from the perfect crystal's positions, slightly shaken. In 18 steps F fell by 2.05 eV, E0 ended at −1111.9058 eV, and the largest force ended at 0.214 eV/Å. The cell's moment is 7.00 μB, against 8.00 without the defect.

Its atoms are F 1 to 76, Ge 77 to 88, La 89 to 93 and Yb 94 to 100. These are the relaxed atoms nearest to the defect, and any others that moved far, with the moments that VASP found in their spheres.

| Atom | From the defect (Å) | Offset x, y, z (Å) | Moved (Å) | Moment (μB) |
|---|---|---|---|---|
| La93 (the defect's) | 0.00 | 0.00 0.00 0.00 | 0.06 | 0.00 |
| F15 | 2.28 | 1.27 −1.62 −0.97 | 0.16 | 0.00 |
| F64 | 2.35 | −2.27 0.54 −0.21 | 0.14 | 0.00 |
| F72 | 2.36 | −0.68 0.53 2.19 | 0.22 | 0.00 |
| F62 | 2.39 | −0.13 2.32 −0.55 | 0.23 | 0.00 |
| F21 | 2.40 | 1.24 −1.20 1.67 | 0.14 | 0.00 |
| F3 | 2.46 | −1.14 −2.14 0.38 | 0.13 | 0.00 |
| F54 | 2.47 | 2.21 0.95 0.59 | 0.31 | 0.00 |
| F74 | 2.48 | −0.08 −0.03 −2.48 | 0.40 | 0.00 |
| Yb94 | 3.65 | 0.62 −0.31 3.58 | 0.10 | 0.98 |
| F43 | 3.87 | 3.73 −1.03 −0.19 | 0.17 | 0.00 |
| La92 | 3.92 | 2.48 −3.00 0.44 | 0.06 | 0.00 |
| F61 | 3.99 | 1.46 2.35 −2.87 | 0.04 | 0.00 |
| F50 | 4.00 | 0.15 3.61 1.71 | 0.04 | 0.00 |
| F11 | 4.91 | 0.60 0.03 −4.87 | 0.32 | −0.01 |

These pairs are much closer than any of their kind in the perfect crystal: La–La at 3.92 Å and La–La at 4.79 Å.

VASP's levels round the last filled one were these, in eV.

```
 spin component 1
 k-point     1 :       0.2300   -0.2300   -0.2080
  band No.  band energies     occupation
    399      -1.9213      1.00000
    400      -1.8983      1.00000
    401      -1.7935      1.00000
    402      -1.0626      1.00000
    403      -0.7712      1.00000
    404      -0.5579      1.00000
    405       0.0707      0.50000
    406       5.0752      0.00000
    407       5.0926      0.00000
    408       5.1265      0.00000
    409       5.1573      0.00000
    410       5.1802      0.00000
 spin component 2
 k-point     1 :       0.2300   -0.2300   -0.2080
  band No.  band energies     occupation
    393      -1.8916      1.00000
    394      -1.7833      1.00000
    395      -0.9667      1.00000
    396      -0.8069      1.00000
    397      -0.4654      1.00000
    398      -0.0849      0.50000
    399       3.8360      0.00000
    400       3.8367      0.00000
    401       4.1460      0.00000
    402       4.2732      0.00000
    403       4.2878      0.00000
    404       4.3019      0.00000
```

The mean potential at the atoms differs from the perfect cell's so that −0.168 eV is added to each, and the perfect cell's highest filled level, −0.553 eV, is taken away. The shares are from VASP's projections on the atoms.

| Spin | Band | Level (eV) | Filling | Atoms spanned | Largest shares |
|---|---|---|---|---|---|
| up | 404 | −0.17 | 1.00 | 6.9 | Ge78 25%, Ge82 24%, F8 10% |
| up | 405 | 0.46 | 0.50 | 3.8 | Ge84 48%, F46 10%, F40 9% |
| down | 398 | 0.30 | 0.50 | 4.1 | Ge78 45%, F8 10%, Ge82 10% |
| down | 399 | 4.22 | 0.00 | 2 | Yb99 52%, Yb95 48% |

The defect, or an ion beside it, has taken one or more electrons from the host, each of which leaves a hole. The orbital that holds the hole, or part of it, spans 4.1 atoms and lies near the valence band's edge, so the hole has gone to the band. From this start the defect doesn't localise that carrier, so this isn't counted as a charge state of its own. The carrier is taken as free, which leaves out any weaker binding.

##### Charge 0

VASP printed this energy after each step of the relaxation, in eV, and then these last iterations.

```
   1 F= -.11107497E+04 E0= -.11107497E+04  d E =-.253217E-18  mag=     7.0000
   1 F= -.11109861E+04 E0= -.11109861E+04  d E =-.111099E+04  mag=     7.0000
   2 F= -.11116374E+04 E0= -.11116374E+04  d E =-.111164E+04  mag=     7.0000
   3 F= -.11113832E+04 E0= -.11113832E+04  d E =-.111138E+04  mag=     7.0000
   4 F= -.11120178E+04 E0= -.11120178E+04  d E =-.111202E+04  mag=     7.0000
   5 F= -.11117548E+04 E0= -.11117548E+04  d E =-.111175E+04  mag=     7.0000
   6 F= -.11121061E+04 E0= -.11121061E+04  d E =-.111211E+04  mag=     7.0000
   7 F= -.11120584E+04 E0= -.11120584E+04  d E =-.111206E+04  mag=     7.0000
   8 F= -.11121245E+04 E0= -.11121245E+04  d E =-.111212E+04  mag=     7.0000
   9 F= -.11120764E+04 E0= -.11120764E+04  d E =-.111208E+04  mag=     7.0000
  10 F= -.11121282E+04 E0= -.11121282E+04  d E =-.111213E+04  mag=     7.0000
  11 F= -.11121086E+04 E0= -.11121086E+04  d E =-.111211E+04  mag=     7.0000
  12 F= -.11121080E+04 E0= -.11121080E+04  d E =-.111211E+04  mag=     7.0000
  13 F= -.11120646E+04 E0= -.11120646E+04  d E =-.111206E+04  mag=     7.0000
  14 F= -.11121248E+04 E0= -.11121248E+04  d E =-.111212E+04  mag=     7.0000
  15 F= -.11120828E+04 E0= -.11120828E+04  d E =-.111208E+04  mag=     7.0000
   1 F= -.11121278E+04 E0= -.11121278E+04  d E =-.157587E-23  mag=     7.0000

       N       E                     dE             d eps       ncg     rms          rms(c)
DAV:   1    -0.111212768588E+04   -0.11121E+04   -0.12440E-03  1000   0.312E-01    0.593E-02
DAV:   2    -0.111212774274E+04   -0.56852E-04   -0.58597E-04   960   0.149E-01    0.108E-01
DAV:   3    -0.111212776980E+04   -0.27068E-04   -0.28875E-04   960   0.101E-01
   1 F= -.11121278E+04 E0= -.11121278E+04  d E =-.157587E-23  mag=     7.0000

  free  energy   TOTEN  =     -1112.12776980 eV
  energy  without entropy=    -1112.12776980  energy(sigma->0) =    -1112.12776980
```

It has 1 electron more than the nominal charges would give. It started from PET-OMat's structure, with the bonds round one or two ions bent to hold the extra charge, slightly shaken. In 17 steps F fell by 1.38 eV, E0 ended at −1112.1278 eV, and the largest force ended at 0.134 eV/Å. The cell's moment is 7.00 μB, against 8.00 without the defect.

Its atoms are F 1 to 76, Ge 77 to 88, La 89 to 93 and Yb 94 to 100. These are the relaxed atoms nearest to the defect, and any others that moved far, with the moments that VASP found in their spheres.

| Atom | From the defect (Å) | Offset x, y, z (Å) | Moved (Å) | Moment (μB) |
|---|---|---|---|---|
| La93 (the defect's) | 0.00 | 0.00 0.00 0.00 | 0.08 | 0.00 |
| F15 | 2.28 | 1.27 −1.63 −0.97 | 0.14 | 0.00 |
| F72 | 2.34 | −0.67 0.48 2.19 | 0.25 | 0.00 |
| F64 | 2.36 | −2.28 0.54 −0.29 | 0.16 | 0.00 |
| F62 | 2.39 | −0.13 2.31 −0.59 | 0.23 | 0.00 |
| F21 | 2.40 | 1.30 −1.18 1.64 | 0.19 | 0.00 |
| F54 | 2.44 | 2.20 0.97 0.45 | 0.25 | 0.00 |
| F74 | 2.44 | −0.24 −0.14 −2.43 | 0.25 | 0.00 |
| F3 | 2.45 | −1.14 −2.14 0.34 | 0.11 | 0.00 |
| Yb94 | 3.65 | 0.70 −0.32 3.57 | 0.10 | 0.98 |
| F43 | 3.89 | 3.74 −1.03 −0.30 | 0.11 | 0.00 |
| La92 | 3.92 | 2.50 −2.99 0.43 | 0.05 | 0.00 |
| F50 | 3.98 | 0.14 3.62 1.65 | 0.05 | 0.00 |
| F65 | 3.99 | 1.67 1.54 3.28 | 0.07 | 0.00 |

These pairs are much closer than any of their kind in the perfect crystal: La–La at 3.92 Å.

VASP's levels round the last filled one were these, in eV.

```
 spin component 1
 k-point     1 :       0.2300   -0.2300   -0.2080
  band No.  band energies     occupation
    400      -1.8338      1.00000
    401      -1.7357      1.00000
    402      -0.8828      1.00000
    403      -0.7786      1.00000
    404      -0.3372      1.00000
    405      -0.3143      1.00000
    406       5.0512      0.00000
    407       5.1087      0.00000
    408       5.1599      0.00000
    409       5.1749      0.00000
    410       5.2035      0.00000
    411       5.2282      0.00000
 spin component 2
 k-point     1 :       0.2300   -0.2300   -0.2080
  band No.  band energies     occupation
    393      -1.8254      1.00000
    394      -1.7276      1.00000
    395      -0.8807      1.00000
    396      -0.7758      1.00000
    397      -0.3361      1.00000
    398      -0.3132      1.00000
    399       3.7154      0.00000
    400       3.7161      0.00000
    401       4.1685      0.00000
    402       4.2313      0.00000
    403       4.3051      0.00000
    404       4.4088      0.00000
```

The mean potential at the atoms differs from the perfect cell's so that −0.193 eV is added to each, and the perfect cell's highest filled level, −0.553 eV, is taken away. The shares are from VASP's projections on the atoms.

| Spin | Band | Level (eV) | Filling | Atoms spanned | Largest shares |
|---|---|---|---|---|---|
| up | 405 | 0.05 | 1.00 | 5.7 | Ge84 34%, Ge88 19%, F46 11% |
| up | 406 | 5.41 | 0.00 | 9.7 | La89 27%, Ge85 10%, La91 7% |
| down | 398 | 0.05 | 1.00 | 5.7 | Ge84 34%, Ge88 19%, F46 11% |
| down | 399 | 4.08 | 0.00 | 1.3 | Yb95 86%, Yb99 14% |

E_defect − E_perfect = −1112.1278 − (−1116.4213) = 4.293 eV.

With the second sampling of k the same atoms gave this.

```
   1 F= -.11120906E+04 E0= -.11120906E+04  d E =-.367236E-58  mag=     7.0000
```

There the difference is −1112.0906 − (−1116.3927) = 4.302 eV. The error bar is √(0.009² + 0.006²), which is rounded to 0.01 eV.

Against the pure elements, with E_F = 0, E_f = 4.293 − (−29.546) + (−33.799) = 0.04 ± 0.01 eV. It becomes 0.04 − (−8.31) + (−8.13) = 0.23 eV when fixed by the rival phases.

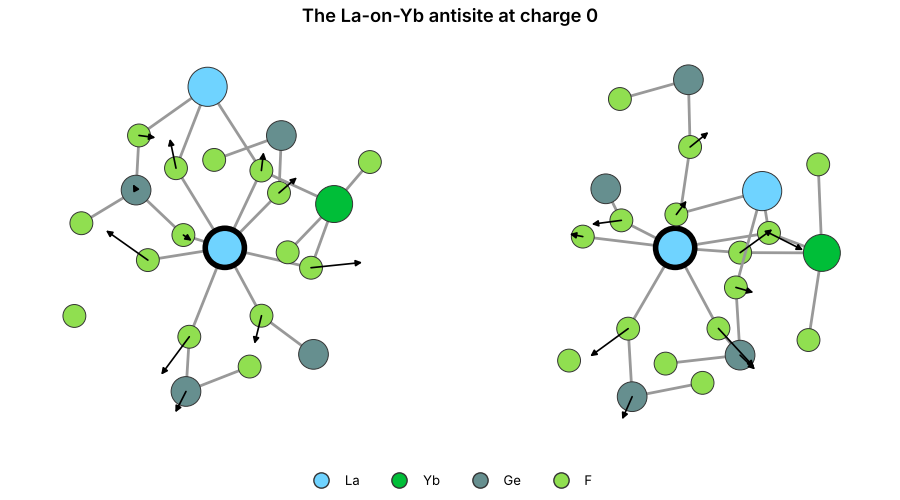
The relaxed atoms within 4.1 Å of the La-on-Yb antisite at charge 0, in two views. The defect's own atom has a thick black ring. An arrow starts at an atom's new place and shows the move that brought it there, 5 times enlarged, where that is over 0.1 Å.

#### The Yb vacancy, on site Yb2

##### Charge 0

VASP printed this energy after each step of the relaxation, in eV, and then these last iterations.

```
   1 F= -.10649229E+04 E0= -.10649225E+04  d E =-.675474E-03  mag=     8.0000
   1 F= -.10679767E+04 E0= -.10679767E+04  d E =-.106798E+04  mag=     8.0000
   2 F= -.10677520E+04 E0= -.10677520E+04  d E =-.106775E+04  mag=     8.0000
   3 F= -.10684278E+04 E0= -.10684278E+04  d E =-.106843E+04  mag=     8.0000
   4 F= -.10684306E+04 E0= -.10684306E+04  d E =-.106843E+04  mag=     8.0000
   5 F= -.10686946E+04 E0= -.10686946E+04  d E =-.106869E+04  mag=     8.0000
   6 F= -.10686852E+04 E0= -.10686852E+04  d E =-.106869E+04  mag=     8.0000
   7 F= -.10689073E+04 E0= -.10689073E+04  d E =-.106891E+04  mag=     8.0000
   8 F= -.10688303E+04 E0= -.10688303E+04  d E =-.106883E+04  mag=     8.0000
   9 F= -.10689736E+04 E0= -.10689736E+04  d E =-.106897E+04  mag=     8.0000
  10 F= -.10689294E+04 E0= -.10689294E+04  d E =-.106893E+04  mag=     8.0000
  11 F= -.10689958E+04 E0= -.10689958E+04  d E =-.106900E+04  mag=     8.0000
  12 F= -.10690005E+04 E0= -.10690005E+04  d E =-.106900E+04  mag=     8.0000
  13 F= -.10689434E+04 E0= -.10689434E+04  d E =-.106894E+04  mag=     8.0000
  14 F= -.10690135E+04 E0= -.10690135E+04  d E =-.106901E+04  mag=     8.0000
  15 F= -.10690139E+04 E0= -.10690139E+04  d E =-.106901E+04  mag=     8.0000
  16 F= -.10689566E+04 E0= -.10689566E+04  d E =-.106896E+04  mag=     8.0000
  17 F= -.10690319E+04 E0= -.10690319E+04  d E =-.106903E+04  mag=     8.0000
  18 F= -.10690232E+04 E0= -.10690232E+04  d E =-.106902E+04  mag=     8.0000
  19 F= -.10689451E+04 E0= -.10689451E+04  d E =-.106895E+04  mag=     8.0000
  20 F= -.10690586E+04 E0= -.10690586E+04  d E =-.106906E+04  mag=     8.0000
  21 F= -.10690097E+04 E0= -.10690097E+04  d E =-.106901E+04  mag=     8.0000
  22 F= -.10690774E+04 E0= -.10690774E+04  d E =-.106908E+04  mag=     8.0000
  23 F= -.10690799E+04 E0= -.10690799E+04  d E =-.106908E+04  mag=     8.0000
  24 F= -.10690769E+04 E0= -.10690769E+04  d E =-.106908E+04  mag=     8.0000
  25 F= -.10690080E+04 E0= -.10690080E+04  d E =-.106901E+04  mag=     8.0000
  26 F= -.10690902E+04 E0= -.10690902E+04  d E =-.106909E+04  mag=     8.0000
  27 F= -.10690568E+04 E0= -.10690568E+04  d E =-.106906E+04  mag=     8.0000
  28 F= -.10691056E+04 E0= -.10691056E+04  d E =-.106911E+04  mag=     8.0000
  29 F= -.10690904E+04 E0= -.10690904E+04  d E =-.106909E+04  mag=     8.0000
  30 F= -.10690806E+04 E0= -.10690806E+04  d E =-.106908E+04  mag=     8.0000
  31 F= -.10689335E+04 E0= -.10689335E+04  d E =-.106893E+04  mag=     8.0000
  32 F= -.10691053E+04 E0= -.10691053E+04  d E =-.106911E+04  mag=     8.0000
  33 F= -.10690140E+04 E0= -.10690140E+04  d E =-.106901E+04  mag=     8.0000
  34 F= -.10691173E+04 E0= -.10691173E+04  d E =-.106912E+04  mag=     8.0000
  35 F= -.10691151E+04 E0= -.10691151E+04  d E =-.106912E+04  mag=     8.0000
  36 F= -.10689558E+04 E0= -.10689558E+04  d E =-.106896E+04  mag=     8.0000
  37 F= -.10691209E+04 E0= -.10691209E+04  d E =-.106912E+04  mag=     8.0000
  38 F= -.10690357E+04 E0= -.10690357E+04  d E =-.106904E+04  mag=     8.0000
  39 F= -.10691361E+04 E0= -.10691361E+04  d E =-.106914E+04  mag=     8.0000
  40 F= -.10691281E+04 E0= -.10691281E+04  d E =-.106913E+04  mag=     8.0000
  41 F= -.10691629E+04 E0= -.10691629E+04  d E =-.106916E+04  mag=     8.0000
  42 F= -.10687472E+04 E0= -.10687472E+04  d E =-.106875E+04  mag=     8.0000
  43 F= -.10691641E+04 E0= -.10691641E+04  d E =-.106916E+04  mag=     8.0000
  44 F= -.10689851E+04 E0= -.10689851E+04  d E =-.106899E+04  mag=     8.0000
  45 F= -.10691464E+04 E0= -.10691464E+04  d E =-.106915E+04  mag=     8.0000
  46 F= -.10691202E+04 E0= -.10691202E+04  d E =-.106912E+04  mag=     8.0000
  47 F= -.10689007E+04 E0= -.10689007E+04  d E =-.106890E+04  mag=     8.0000
  48 F= -.10691235E+04 E0= -.10691235E+04  d E =-.106912E+04  mag=     8.0000
   1 F= -.10691278E+04 E0= -.10691278E+04  d E =-.174876E-59  mag=     8.0000
   1 F= -.10693473E+04 E0= -.10693473E+04  d E =-.299265E-57  mag=     8.0000

       N       E                     dE             d eps       ncg     rms          rms(c)
DAV:   1    -0.106934743567E+04   -0.10693E+04   -0.75892E-03  1272   0.349E-01    0.799E-01
DAV:   2    -0.106934729052E+04    0.14515E-03   -0.20352E-03   944   0.197E-01    0.796E-01
DAV:   3    -0.106934732484E+04   -0.34328E-04   -0.52178E-04   916   0.118E-01
   1 F= -.10693473E+04 E0= -.10693473E+04  d E =-.299265E-57  mag=     8.0000

  free  energy   TOTEN  =     -1069.34732484 eV
  energy  without entropy=    -1069.34732484  energy(sigma->0) =    -1069.34732484
```

It has 2 holes more than the nominal charges would give. It started from PET-OMat's structure, with the bonds round one or two ions bent to hold the extra charge, slightly shaken. In 51 steps F fell by 4.42 eV, E0 ended at −1069.3473 eV, and the largest force ended at 0.269 eV/Å. The cell's moment is 8.00 μB, against 8.00 without the defect.

Its atoms are F 1 to 76, Ge 77 to 88, La 89 to 92 and Yb 93 to 99. These are the relaxed atoms nearest to the defect, and any others that moved far, with the moments that VASP found in their spheres.

| Atom | From the defect (Å) | Offset x, y, z (Å) | Moved (Å) | Moment (μB) |
|---|---|---|---|---|
| F28 | 1.80 | 0.76 −1.46 −0.74 | 0.93 | 0.00 |
| Ge82 | 1.87 | 0.88 0.06 −1.65 | 2.00 | 0.00 |
| F17 | 2.08 | 2.00 0.53 −0.24 | 0.40 | 0.00 |
| F39 | 2.09 | 0.09 0.24 2.08 | 0.40 | 0.00 |
| F52 | 2.12 | −0.87 0.11 −1.93 | 0.15 | 0.00 |
| F56 | 2.25 | −0.03 2.25 0.17 | 0.37 | 0.00 |
| F63 | 2.28 | −2.16 0.44 0.58 | 0.23 | 0.00 |
| F70 | 2.86 | −1.53 −2.35 0.56 | 0.73 | 0.00 |
| F8 | 3.01 | 1.09 1.72 −2.22 | 0.94 | 0.00 |
| F33 | 3.50 | 1.76 −0.65 −2.95 | 1.63 | 0.00 |
| F61 | 3.72 | 0.83 −2.95 2.10 | 1.86 | 0.00 |
| Ge83 | 3.79 | −0.16 0.14 3.79 | 0.09 | 0.00 |
| Ge87 | 3.90 | −3.86 0.52 0.24 | 0.17 | 0.00 |
| F76 | 3.91 | −3.47 0.94 −1.53 | 0.17 | 0.00 |
| La89 | 3.94 | 2.33 −3.14 0.43 | 0.45 | 0.00 |
| F37 | 3.97 | 3.77 −1.25 −0.06 | 0.31 | 0.00 |
| F11 | 4.06 | 0.20 −4.02 −0.51 | 0.31 | 0.00 |
| F62 | 4.21 | −0.44 −1.65 3.84 | 0.34 | 0.00 |
| Ge85 | 4.30 | −1.55 −4.01 0.04 | 0.37 | 0.00 |
| F9 | 4.34 | −0.89 3.98 −1.50 | 0.44 | 0.00 |
| F13 | 4.35 | 3.70 2.29 0.13 | 0.58 | 0.00 |
| F38 | 4.48 | 4.10 0.56 −1.70 | 0.59 | 0.00 |
| F42 | 4.64 | −0.94 0.81 −4.47 | 0.35 | 0.00 |
| F20 | 4.86 | 3.34 −2.34 2.64 | 0.37 | 0.00 |

VASP's levels round the last filled one were these, in eV.

```
 spin component 1
 k-point     1 :       0.2300   -0.2300   -0.2080
  band No.  band energies     occupation
    395      -1.7615      1.00000
    396      -1.6986      1.00000
    397      -1.6082      1.00000
    398      -1.5295      1.00000
    399      -1.0172      1.00000
    400      -0.8600      1.00000
    401       3.6225      0.00000
    402       4.5132      0.00000
    403       4.7634      0.00000
    404       4.8092      0.00000
    405       4.8793      0.00000
    406       4.9009      0.00000
 spin component 2
 k-point     1 :       0.2300   -0.2300   -0.2080
  band No.  band energies     occupation
    387      -1.8031      1.00000
    388      -1.7608      1.00000
    389      -1.6981      1.00000
    390      -1.6073      1.00000
    391      -1.4257      1.00000
    392      -0.9826      1.00000
    393       0.7148      0.00000
    394       3.3574      0.00000
    395       3.3986      0.00000
    396       3.6030      0.00000
    397       3.6253      0.00000
    398       3.6506      0.00000
```

The mean potential at the atoms differs from the perfect cell's so that +0.209 eV is added to each, and the perfect cell's highest filled level, −0.553 eV, is taken away. The shares are from VASP's projections on the atoms.

| Spin | Band | Level (eV) | Filling | Atoms spanned | Largest shares |
|---|---|---|---|---|---|
| up | 400 | −0.10 | 1.00 | 7 | Ge84 32%, Ge88 10%, F46 9% |
| up | 401 | 4.38 | 0.00 | 6.3 | Ge82 35%, Ge81 11%, F28 8% |
| down | 392 | −0.22 | 1.00 | 3.7 | Ge78 48%, F2 11%, F48 11% |
| down | 393 | 1.48 | 0.00 | 3.3 | Ge84 53%, F46 8%, F10 8% |

E_defect − E_perfect = −1069.3473 − (−1116.4213) = 47.074 eV.

With the second sampling of k the same atoms gave this.

```
   1 F= -.10693504E+04 E0= -.10693504E+04  d E =-.114430E-21  mag=     8.0000
```

There the difference is −1069.3504 − (−1116.3927) = 47.042 eV. The error bar is √(0.032² + 0.183²), which is rounded to 0.19 eV.

Against the pure elements, with E_F = 0, E_f = 47.074 + (−33.799) = 13.27 ± 0.19 eV. It becomes 13.27 + (−8.13) = 5.15 eV when fixed by the rival phases.

##### Charge −1

VASP printed this energy after each step of the relaxation, in eV, and then these last iterations.

```
   1 F= -.10616620E+04 E0= -.10616566E+04  d E =-.109274E-01  mag=     7.9150
   1 F= -.10633178E+04 E0= -.10633136E+04  d E =-.106332E+04  mag=     9.0000
   2 F= -.10633398E+04 E0= -.10633345E+04  d E =-.106334E+04  mag=     9.0000
   3 F= -.10640886E+04 E0= -.10640832E+04  d E =-.106409E+04  mag=     9.0000
   4 F= -.10648700E+04 E0= -.10648631E+04  d E =-.106487E+04  mag=     8.2890
   5 F= -.10656167E+04 E0= -.10656167E+04  d E =-.106562E+04  mag=     7.0000
   6 F= -.10655008E+04 E0= -.10655008E+04  d E =-.106550E+04  mag=     7.0000
   7 F= -.10659745E+04 E0= -.10659745E+04  d E =-.106597E+04  mag=     7.0000
   8 F= -.10664402E+04 E0= -.10664402E+04  d E =-.106644E+04  mag=     7.0000
   9 F= -.10667228E+04 E0= -.10667228E+04  d E =-.106672E+04  mag=     7.0000
  10 F= -.10672447E+04 E0= -.10672447E+04  d E =-.106724E+04  mag=     7.0000
  11 F= -.10677696E+04 E0= -.10677696E+04  d E =-.106777E+04  mag=     7.0000
  12 F= -.10665103E+04 E0= -.10665103E+04  d E =-.106651E+04  mag=     7.0000
  13 F= -.10680422E+04 E0= -.10680422E+04  d E =-.106804E+04  mag=     7.0000
  14 F= -.10681966E+04 E0= -.10681966E+04  d E =-.106820E+04  mag=     7.0000
  15 F= -.10679091E+04 E0= -.10679091E+04  d E =-.106791E+04  mag=     7.0000
  16 F= -.10683643E+04 E0= -.10683643E+04  d E =-.106836E+04  mag=     7.0000
  17 F= -.10683930E+04 E0= -.10683930E+04  d E =-.106839E+04  mag=     7.0000
  18 F= -.10684754E+04 E0= -.10684754E+04  d E =-.106848E+04  mag=     7.0000
  19 F= -.10684856E+04 E0= -.10684856E+04  d E =-.106849E+04  mag=     7.0000
  20 F= -.10685691E+04 E0= -.10685691E+04  d E =-.106857E+04  mag=     7.0000
  21 F= -.10686023E+04 E0= -.10686023E+04  d E =-.106860E+04  mag=     7.0000
  22 F= -.10687374E+04 E0= -.10687374E+04  d E =-.106874E+04  mag=     7.0000
  23 F= -.10687669E+04 E0= -.10687669E+04  d E =-.106877E+04  mag=     7.0000
  24 F= -.10690006E+04 E0= -.10690006E+04  d E =-.106900E+04  mag=     7.0000
  25 F= -.10689580E+04 E0= -.10689580E+04  d E =-.106896E+04  mag=     7.0000
  26 F= -.10690956E+04 E0= -.10690956E+04  d E =-.106910E+04  mag=     7.0000
  27 F= -.10691463E+04 E0= -.10691463E+04  d E =-.106915E+04  mag=     7.0000
  28 F= -.10691765E+04 E0= -.10691765E+04  d E =-.106918E+04  mag=     7.0000
  29 F= -.10690722E+04 E0= -.10690722E+04  d E =-.106907E+04  mag=     7.0000
  30 F= -.10692304E+04 E0= -.10692304E+04  d E =-.106923E+04  mag=     7.0000
  31 F= -.10692197E+04 E0= -.10692197E+04  d E =-.106922E+04  mag=     7.0000
  32 F= -.10692788E+04 E0= -.10692788E+04  d E =-.106928E+04  mag=     7.0000
  33 F= -.10692695E+04 E0= -.10692695E+04  d E =-.106927E+04  mag=     7.0000
  34 F= -.10693091E+04 E0= -.10693091E+04  d E =-.106931E+04  mag=     7.0000
  35 F= -.10690712E+04 E0= -.10690712E+04  d E =-.106907E+04  mag=     7.0000
  36 F= -.10693081E+04 E0= -.10693081E+04  d E =-.106931E+04  mag=     7.0000
  37 F= -.10692944E+04 E0= -.10692944E+04  d E =-.106929E+04  mag=     7.0000
  38 F= -.10686701E+04 E0= -.10686701E+04  d E =-.106867E+04  mag=     7.0000
  39 F= -.10692825E+04 E0= -.10692825E+04  d E =-.106928E+04  mag=     7.0000
  40 F= -.10692486E+04 E0= -.10692486E+04  d E =-.106925E+04  mag=     7.0000
  41 F= -.10690703E+04 E0= -.10690703E+04  d E =-.106907E+04  mag=     7.0000
   1 F= -.10694300E+04 E0= -.10694300E+04  d E =-.182046E-17  mag=     7.0000
   1 F= -.10693272E+04 E0= -.10693272E+04  d E =-.388579E-13  mag=     7.0000
   1 F= -.10695253E+04 E0= -.10695253E+04  d E =-.362431E-15  mag=     7.0000
   1 F= -.10695529E+04 E0= -.10695529E+04  d E =-.231100E-17  mag=     7.0000
   1 F= -.10695740E+04 E0= -.10695740E+04  d E =-.230312E-17  mag=     7.0000

       N       E                     dE             d eps       ncg     rms          rms(c)
DAV:   1    -0.106957363070E+04   -0.10696E+04   -0.29937E-03   984   0.320E-01    0.951E-02
DAV:   2    -0.106957362792E+04    0.27856E-05   -0.14325E-03   944   0.154E-01    0.989E-02
DAV:   3    -0.106957402483E+04   -0.39692E-03   -0.17302E-03   984   0.127E-01
   1 F= -.10695740E+04 E0= -.10695740E+04  d E =-.230312E-17  mag=     7.0000

  free  energy   TOTEN  =     -1069.57402483 eV
  energy  without entropy=    -1069.57402483  energy(sigma->0) =    -1069.57402483
```

It has 1 hole more than the nominal charges would give. It started from the perfect crystal's positions, with the bonds round one or two ions bent to hold the extra charge, slightly shaken. In 47 steps F fell by 7.91 eV, E0 ended at −1069.5740 eV, and the largest force ended at 0.314 eV/Å. The cell's moment is 7.00 μB, against 8.00 without the defect.

Its atoms are F 1 to 76, Ge 77 to 88, La 89 to 92 and Yb 93 to 99. These are the relaxed atoms nearest to the defect, and any others that moved far, with the moments that VASP found in their spheres.

| Atom | From the defect (Å) | Offset x, y, z (Å) | Moved (Å) | Moment (μB) |
|---|---|---|---|---|
| F28 | 1.86 | 0.80 −1.46 −0.84 | 0.88 | 0.00 |
| Ge82 | 1.98 | 1.02 0.08 −1.69 | 1.97 | 0.00 |
| F39 | 2.09 | 0.12 0.38 2.05 | 0.30 | 0.00 |
| F17 | 2.13 | 2.06 0.48 −0.21 | 0.40 | 0.00 |
| F52 | 2.15 | −0.72 0.20 −2.02 | 0.28 | 0.00 |
| F63 | 2.18 | −2.08 0.44 0.47 | 0.21 | 0.00 |
| F56 | 2.34 | −0.04 2.34 −0.02 | 0.24 | 0.00 |
| F70 | 2.83 | −1.52 −2.31 0.59 | 0.78 | 0.00 |
| F8 | 3.12 | 1.35 1.73 −2.22 | 0.85 | 0.00 |
| F33 | 3.60 | 1.93 −0.63 −2.98 | 1.50 | 0.00 |
| F61 | 3.68 | 0.86 −2.96 2.02 | 1.86 | 0.00 |
| Ge83 | 3.76 | −0.12 0.19 3.75 | 0.08 | 0.00 |
| Ge87 | 3.82 | −3.78 0.53 0.17 | 0.19 | 0.00 |
| F76 | 3.90 | −3.45 0.87 −1.61 | 0.25 | 0.00 |
| La89 | 3.94 | 2.39 −3.11 0.40 | 0.45 | 0.00 |
| F11 | 4.03 | 0.27 −4.00 −0.44 | 0.36 | 0.00 |
| Ge85 | 4.24 | −1.50 −3.96 0.04 | 0.35 | 0.00 |
| F13 | 4.36 | 3.70 2.30 0.10 | 0.60 | 0.00 |
| F38 | 4.56 | 4.18 0.61 −1.73 | 0.55 | 0.00 |
| F20 | 4.82 | 3.40 −2.27 2.55 | 0.37 | 0.00 |
| F6 | 4.91 | 3.07 −3.32 −1.92 | 0.31 | 0.00 |
| F74 | 5.02 | −1.18 −4.56 1.72 | 0.94 | 0.00 |
| F48 | 5.06 | 0.21 3.58 −3.57 | 0.65 | 0.00 |
| F57 | 5.37 | −3.28 −4.25 0.31 | 0.68 | 0.00 |

VASP's levels round the last filled one were these, in eV.

```
 spin component 1
 k-point     1 :       0.2300   -0.2300   -0.2080
  band No.  band energies     occupation
    395      -1.8911      1.00000
    396      -1.7966      1.00000
    397      -1.7301      1.00000
    398      -1.3518      1.00000
    399      -1.0858      1.00000
    400      -0.7099      1.00000
    401       3.4870      0.00000
    402       4.6118      0.00000
    403       4.7688      0.00000
    404       4.8138      0.00000
    405       4.8618      0.00000
    406       4.8732      0.00000
 spin component 2
 k-point     1 :       0.2300   -0.2300   -0.2080
  band No.  band energies     occupation
    388      -1.8910      1.00000
    389      -1.7964      1.00000
    390      -1.7299      1.00000
    391      -1.3492      1.00000
    392      -1.0841      1.00000
    393      -0.7089      1.00000
    394       3.3314      0.00000
    395       3.4881      0.00000
    396       3.6263      0.00000
    397       3.6435      0.00000
    398       3.6710      0.00000
    399       3.9186      0.00000
```

The mean potential at the atoms differs from the perfect cell's so that +0.180 eV is added to each, and the perfect cell's highest filled level, −0.553 eV, is taken away. The shares are from VASP's projections on the atoms.

| Spin | Band | Level (eV) | Filling | Atoms spanned | Largest shares |
|---|---|---|---|---|---|
| up | 400 | 0.02 | 1.00 | 6.4 | Ge84 30%, Ge88 20%, F46 10% |
| up | 401 | 4.22 | 0.00 | 6.2 | Ge82 35%, Ge81 10%, F28 8% |
| down | 393 | 0.02 | 1.00 | 6.5 | Ge84 30%, Ge88 20%, F46 10% |
| down | 394 | 4.06 | 0.00 | 1 | Yb94 99% |

VASP's potentials at the atoms were these, in eV.

```
       1 -83.2375       2 -83.0317       3 -82.9653       4 -82.3784       5 -83.1546
       6 -81.7901       7 -83.1495       8 -83.5785       9 -82.9261      10 -83.0576
      11 -82.8934      12 -83.3422      13 -83.9339      14 -82.5674      15 -81.5597
      16 -83.0411      17 -84.6471      18 -83.1279      19 -82.8185      20 -82.7224
      21 -82.0500      22 -82.8481      23 -82.1092      24 -83.1332      25 -83.6068
      26 -82.8189      27 -82.9552      28 -83.5831      29 -82.7811      30 -83.2548
      31 -82.6822      32 -83.0101      33 -83.2053      34 -82.0273      35 -83.1897
      36 -83.0871      37 -83.7860      38 -83.8540      39 -81.5758      40 -82.7637
      41 -82.8903      42 -82.0396      43 -82.8902      44 -82.2694      45 -83.0499
      46 -83.1890      47 -82.6267      48 -83.1604      49 -83.1278      50 -82.9716
      51 -83.2131      52 -84.0281      53 -81.6541      54 -82.6040      55 -82.8365
      56 -81.9280      57 -82.9338      58 -83.1702      59 -82.1659      60 -83.1319
      61 -81.7157      62 -82.5706      63 -81.4981      64 -82.8947      65 -82.5208
      66 -83.3769      67 -82.6387      68 -82.7069      69 -83.4821      70 -81.6427
      71 -83.2311      72 -81.8273      73 -82.8171      74 -82.5028      75 -83.1249
      76 -83.0061      77 -40.6684      78 -39.6294      79 -40.2660      80 -40.2299
      81 -41.2655      82 -41.3679      83 -40.0751      84 -39.3694      85 -40.0337
      86 -40.5844      87 -40.1106      88 -39.5979      89-107.7132      90-107.4699
      91-107.6726      92-107.2740      93 -43.6658      94 -44.3042      95 -43.9790
      96 -43.9463      97 -43.6999      98 -43.9942      99 -43.6936
```

The point-charge model gives +0.242 eV for the images. Beyond 5.04 Å the 57 far atoms' potentials differ from the model's by +0.182 V, with a scatter of 0.229 V. So E_corr = 0.242 − (−1)(0.182) = +0.425 eV.

E_defect − E_perfect = −1069.5740 − (−1116.4213) = 46.847 eV.

With the second sampling of k the same atoms gave this.

```
   1 F= -.10695113E+04 E0= -.10695113E+04  d E =-.102219E-17  mag=     7.0000
```

There the difference is −1069.5113 − (−1116.3927) = 46.881 eV. The error bar is √(0.034² + 0.229² + 0.144²), which is rounded to 0.27 eV.

Against the pure elements, with E_F = 0, E_f = 46.847 + (0.425) + (−33.799) + (−1)(−0.464) = 13.94 ± 0.27 eV. It becomes 13.94 + (−8.13) = 5.81 eV when fixed by the rival phases.

##### Charge −2

VASP printed this energy after each step of the relaxation, in eV, and then these last iterations.

```
   1 F= -.10630402E+04 E0= -.10630345E+04  d E =-.112838E-01  mag=     7.0000
   1 F= -.10640713E+04 E0= -.10640652E+04  d E =-.106407E+04  mag=     7.0000
   2 F= -.10651093E+04 E0= -.10651026E+04  d E =-.106511E+04  mag=     7.0000
   3 F= -.10638462E+04 E0= -.10638406E+04  d E =-.106385E+04  mag=     7.0000
   4 F= -.10652413E+04 E0= -.10652347E+04  d E =-.106524E+04  mag=     7.0000
   5 F= -.10650160E+04 E0= -.10650104E+04  d E =-.106502E+04  mag=     7.0000
   6 F= -.10653442E+04 E0= -.10653382E+04  d E =-.106534E+04  mag=     7.0000
   7 F= -.10655426E+04 E0= -.10655369E+04  d E =-.106554E+04  mag=     7.0000
   8 F= -.10658527E+04 E0= -.10658471E+04  d E =-.106585E+04  mag=     7.0000
   9 F= -.10654574E+04 E0= -.10654518E+04  d E =-.106546E+04  mag=     7.0000
  10 F= -.10659888E+04 E0= -.10659832E+04  d E =-.106599E+04  mag=     7.0000
  11 F= -.10660317E+04 E0= -.10660261E+04  d E =-.106603E+04  mag=     7.0000
  12 F= -.10661647E+04 E0= -.10661590E+04  d E =-.106616E+04  mag=     7.0000
  13 F= -.10660825E+04 E0= -.10660769E+04  d E =-.106608E+04  mag=     7.0000
  14 F= -.10662205E+04 E0= -.10662149E+04  d E =-.106622E+04  mag=     7.0000
  15 F= -.10662621E+04 E0= -.10662565E+04  d E =-.106626E+04  mag=     7.0000
  16 F= -.10662717E+04 E0= -.10662661E+04  d E =-.106627E+04  mag=     7.0000
  17 F= -.10663219E+04 E0= -.10663163E+04  d E =-.106632E+04  mag=     7.0000
  18 F= -.10662545E+04 E0= -.10662489E+04  d E =-.106625E+04  mag=     7.0000
  19 F= -.10663797E+04 E0= -.10663741E+04  d E =-.106638E+04  mag=     7.0000
  20 F= -.10664663E+04 E0= -.10664607E+04  d E =-.106647E+04  mag=     7.0000
  21 F= -.10666020E+04 E0= -.10665964E+04  d E =-.106660E+04  mag=     7.0000
  22 F= -.10666870E+04 E0= -.10666813E+04  d E =-.106669E+04  mag=     7.0000
  23 F= -.10666145E+04 E0= -.10666089E+04  d E =-.106661E+04  mag=     7.0000
  24 F= -.10668010E+04 E0= -.10667953E+04  d E =-.106680E+04  mag=     7.0000
  25 F= -.10667523E+04 E0= -.10667467E+04  d E =-.106675E+04  mag=     7.0000
  26 F= -.10668544E+04 E0= -.10668488E+04  d E =-.106685E+04  mag=     7.0000
  27 F= -.10668471E+04 E0= -.10668414E+04  d E =-.106685E+04  mag=     7.0000
  28 F= -.10668900E+04 E0= -.10668844E+04  d E =-.106689E+04  mag=     7.0000
  29 F= -.10668421E+04 E0= -.10668364E+04  d E =-.106684E+04  mag=     7.0000
  30 F= -.10669069E+04 E0= -.10669012E+04  d E =-.106691E+04  mag=     7.0000
  31 F= -.10668994E+04 E0= -.10668937E+04  d E =-.106690E+04  mag=     7.0000
  32 F= -.10668917E+04 E0= -.10668861E+04  d E =-.106689E+04  mag=     7.0000
  33 F= -.10669486E+04 E0= -.10669430E+04  d E =-.106695E+04  mag=     7.0000
  34 F= -.10668263E+04 E0= -.10668206E+04  d E =-.106683E+04  mag=     7.0000
  35 F= -.10669619E+04 E0= -.10669562E+04  d E =-.106696E+04  mag=     7.0000
  36 F= -.10669011E+04 E0= -.10668954E+04  d E =-.106690E+04  mag=     7.0000
  37 F= -.10669702E+04 E0= -.10669646E+04  d E =-.106697E+04  mag=     7.0000
  38 F= -.10669684E+04 E0= -.10669627E+04  d E =-.106697E+04  mag=     7.0000
  39 F= -.10667869E+04 E0= -.10667813E+04  d E =-.106679E+04  mag=     7.0000
  40 F= -.10669619E+04 E0= -.10669563E+04  d E =-.106696E+04  mag=     7.0000
  41 F= -.10669182E+04 E0= -.10669125E+04  d E =-.106692E+04  mag=     7.0000
  42 F= -.10669744E+04 E0= -.10669688E+04  d E =-.106697E+04  mag=     7.0000
  43 F= -.10669798E+04 E0= -.10669742E+04  d E =-.106698E+04  mag=     7.0000
  44 F= -.10668193E+04 E0= -.10668137E+04  d E =-.106682E+04  mag=     7.0000
  45 F= -.10669781E+04 E0= -.10669725E+04  d E =-.106698E+04  mag=     7.0000
  46 F= -.10669280E+04 E0= -.10669224E+04  d E =-.106693E+04  mag=     7.0000
  47 F= -.10669827E+04 E0= -.10669771E+04  d E =-.106698E+04  mag=     7.0000
  48 F= -.10669913E+04 E0= -.10669857E+04  d E =-.106699E+04  mag=     7.0000
  49 F= -.10669325E+04 E0= -.10669269E+04  d E =-.106693E+04  mag=     7.0000
  50 F= -.10669959E+04 E0= -.10669903E+04  d E =-.106700E+04  mag=     7.0000
  51 F= -.10669885E+04 E0= -.10669829E+04  d E =-.106699E+04  mag=     7.0000
  52 F= -.10669522E+04 E0= -.10669465E+04  d E =-.106695E+04  mag=     7.0000
  53 F= -.10666893E+04 E0= -.10666836E+04  d E =-.106669E+04  mag=     7.0000
  54 F= -.10669398E+04 E0= -.10669341E+04  d E =-.106694E+04  mag=     7.0000
  55 F= -.10669461E+04 E0= -.10669405E+04  d E =-.106695E+04  mag=     7.0000
   1 F= -.10669484E+04 E0= -.10669427E+04  d E =-.112838E-01  mag=     7.0000
   1 F= -.10670026E+04 E0= -.10669969E+04  d E =-.112838E-01  mag=     7.0000

       N       E                     dE             d eps       ncg     rms          rms(c)
DAV:   1    -0.106700235037E+04   -0.10670E+04   -0.41257E-03  1096   0.305E-01    0.292E-01
DAV:   2    -0.106700230797E+04    0.42403E-04   -0.15436E-03   976   0.171E-01    0.302E-01
DAV:   3    -0.106700258306E+04   -0.27509E-03   -0.11905E-03   952   0.118E-01
   1 F= -.10670026E+04 E0= -.10669969E+04  d E =-.112838E-01  mag=     7.0000

  free  energy   TOTEN  =     -1067.00258306 eV
  energy  without entropy=    -1066.99129927  energy(sigma->0) =    -1066.99694117
```

At this charge every ion could keep its nominal one. It started from the perfect crystal's positions, slightly shaken. In 58 steps F fell by 3.96 eV, E0 ended at −1066.9969 eV, and the largest force ended at 0.210 eV/Å. The cell's moment is 7.00 μB, against 8.00 without the defect.

Its atoms are F 1 to 76, Ge 77 to 88, La 89 to 92 and Yb 93 to 99. These are the relaxed atoms nearest to the defect, and any others that moved far, with the moments that VASP found in their spheres.

| Atom | From the defect (Å) | Offset x, y, z (Å) | Moved (Å) | Moment (μB) |
|---|---|---|---|---|
| F39 | 2.18 | −0.05 0.55 2.11 | 0.08 | 0.00 |
| F17 | 2.26 | 2.23 0.36 0.16 | 0.46 | 0.00 |
| F63 | 2.26 | −2.14 0.61 0.42 | 0.07 | 0.00 |
| F28 | 2.38 | 1.25 −1.46 −1.40 | 0.21 | 0.00 |
| F52 | 2.39 | −0.72 −0.06 −2.27 | 0.46 | 0.00 |
| F56 | 2.44 | −0.11 2.43 −0.25 | 0.20 | 0.00 |
| F70 | 2.66 | −1.41 −2.20 0.50 | 0.56 | 0.00 |
| Ge82 | 3.04 | 1.10 −0.36 −2.81 | 0.81 | 0.00 |
| F8 | 3.05 | 1.54 1.32 −2.28 | 0.45 | 0.00 |
| F61 | 3.62 | 0.89 −2.90 1.97 | 1.74 | 0.00 |
| La89 | 3.78 | 2.42 −2.89 0.31 | 0.30 | 0.00 |
| Ge83 | 3.81 | −0.19 0.23 3.80 | 0.08 | 0.00 |
| Ge87 | 3.92 | −3.85 0.67 0.20 | 0.03 | 0.00 |
| F11 | 3.93 | 0.28 −3.88 −0.54 | 0.17 | 0.00 |
| F33 | 4.41 | 2.94 −0.62 −3.22 | 0.49 | 0.00 |
| F74 | 4.90 | −1.13 −4.46 1.68 | 0.79 | 0.00 |
| F57 | 5.23 | −3.23 −4.10 0.35 | 0.51 | 0.00 |
| F18 | 5.85 | −1.47 −5.64 −0.55 | 0.36 | 0.00 |

VASP's levels round the last filled one were these, in eV.

```
 spin component 1
 k-point     1 :       0.2300   -0.2300   -0.2080
  band No.  band energies     occupation
    395      -1.9053      1.00000
    396      -1.7831      1.00000
    397      -1.6365      1.00000
    398      -1.4730      1.00000
    399      -1.3174      1.00000
    400      -0.9184      1.00000
    401       0.3649      0.50000
    402       4.5808      0.00000
    403       4.7627      0.00000
    404       4.7894      0.00000
    405       4.8119      0.00000
    406       4.8269      0.00000
 spin component 2
 k-point     1 :       0.2300   -0.2300   -0.2080
  band No.  band energies     occupation
    389      -1.7830      1.00000
    390      -1.6364      1.00000
    391      -1.4705      1.00000
    392      -1.3159      1.00000
    393      -0.9175      1.00000
    394       0.3659      0.50000
    395       3.2727      0.00000
    396       3.5647      0.00000
    397       3.6116      0.00000
    398       3.6123      0.00000
    399       3.7334      0.00000
    400       3.8345      0.00000
```

The mean potential at the atoms differs from the perfect cell's so that +0.137 eV is added to each, and the perfect cell's highest filled level, −0.553 eV, is taken away. The shares are from VASP's projections on the atoms.

| Spin | Band | Level (eV) | Filling | Atoms spanned | Largest shares |
|---|---|---|---|---|---|
| up | 400 | −0.23 | 1.00 | 6.1 | Ge84 30%, Ge88 21%, F46 11% |
| up | 401 | 1.06 | 0.50 | 3.3 | Ge82 50%, F33 14%, F52 14% |
| down | 394 | 1.06 | 0.50 | 3.3 | Ge82 50%, F33 14%, F52 14% |
| down | 395 | 3.96 | 0.00 | 1 | Yb94 100% |

Some of these orbitals are only partly filled, so a further distortion or another spin state could lower the energy.

VASP's potentials at the atoms were these, in eV.

```
       1 -83.3564       2 -83.2850       3 -82.9014       4 -81.9975       5 -83.2071
       6 -82.0288       7 -83.2647       8 -83.7330       9 -82.9126      10 -83.2081
      11 -83.0191      12 -83.3260      13 -83.2483      14 -82.3549      15 -81.6230
      16 -82.9945      17 -82.1088      18 -83.1559      19 -82.8393      20 -82.8137
      21 -82.2082      22 -83.0233      23 -82.0535      24 -83.1426      25 -83.0553
      26 -82.9833      27 -82.6507      28 -83.5572      29 -82.6137      30 -82.9099
      31 -82.7956      32 -83.0773      33 -83.0089      34 -82.0980      35 -83.2071
      36 -83.0009      37 -83.0412      38 -83.1796      39 -81.4885      40 -82.9786
      41 -82.9835      42 -82.2454      43 -82.9748      44 -82.3365      45 -82.9616
      46 -83.3967      47 -82.7627      48 -83.4014      49 -83.1732      50 -83.0194
      51 -83.0092      52 -83.1547      53 -81.7156      54 -82.8039      55 -82.9061
      56 -81.7028      57 -83.0289      58 -83.0835      59 -82.2279      60 -83.2270
      61 -81.6972      62 -82.7530      63 -81.4679      64 -82.9393      65 -82.5282
      66 -83.5182      67 -82.6826      68 -82.6903      69 -83.1225      70 -81.7859
      71 -83.2575      72 -81.8554      73 -82.8715      74 -82.7141      75 -83.0568
      76 -82.9386      77 -40.6897      78 -39.8830      79 -40.2360      80 -40.3758
      81 -40.3536      82 -40.5482      83 -40.1045      84 -39.5804      85 -40.1832
      86 -40.5921      87 -40.1235      88 -39.7643      89-107.8140      90-107.4751
      91-107.7024      92-107.3691      93 -43.7337      94 -44.3576      95 -44.0080
      96 -44.0099      97 -43.7771      98 -44.0537      99 -43.8944
```

The point-charge model gives +0.969 eV for the images. Beyond 5.04 Å the 56 far atoms' potentials differ from the model's by +0.133 V, with a scatter of 0.175 V. So E_corr = 0.969 − (−2)(0.133) = +1.234 eV.

E_defect − E_perfect = −1066.9969 − (−1116.4213) = 49.424 eV.

With the second sampling of k the same atoms gave this.

```
   1 F= -.10668163E+04 E0= -.10668106E+04  d E =-.112838E-01  mag=     7.0000
```

There the difference is −1066.8106 − (−1116.3927) = 49.582 eV. The error bar is √(0.158² + 0.350² + 0.011²), which is rounded to 0.39 eV.

Against the pure elements, with E_F = 0, E_f = 49.424 + (1.234) + (−33.799) + (−2)(−0.464) = 17.79 ± 0.39 eV. It becomes 17.79 + (−8.13) = 9.66 eV when fixed by the rival phases.

##### Its transition levels

Its lowest states cross where E_F = (13.94 − (13.27))/1 = 0.66 eV, from 0 to −1 and E_F = (17.79 − (13.94))/1 = 3.85 eV, from −1 to −2.

#### The Yb interstitial, from void 4

##### Charge +2

VASP printed this energy after each step of the relaxation, in eV, and then these last iterations.

```
   1 F= -.11569290E+04 E0= -.11569232E+04  d E =-.116276E-01  mag=     9.0000
   1 F= -.11574370E+04 E0= -.11574314E+04  d E =-.115744E+04  mag=     9.0000
   2 F= -.11580566E+04 E0= -.11580510E+04  d E =-.115806E+04  mag=     9.0000
   3 F= -.11583842E+04 E0= -.11583785E+04  d E =-.115838E+04  mag=     9.0000
   4 F= -.11584818E+04 E0= -.11584761E+04  d E =-.115848E+04  mag=     9.0000
   5 F= -.11585164E+04 E0= -.11585108E+04  d E =-.115852E+04  mag=     9.0000
   6 F= -.11585441E+04 E0= -.11585384E+04  d E =-.115854E+04  mag=     9.0000
   7 F= -.11584913E+04 E0= -.11584856E+04  d E =-.115849E+04  mag=     9.0000
   8 F= -.11585692E+04 E0= -.11585635E+04  d E =-.115857E+04  mag=     9.0000
   9 F= -.11585544E+04 E0= -.11585487E+04  d E =-.115855E+04  mag=     9.0000
  10 F= -.11585095E+04 E0= -.11585039E+04  d E =-.115851E+04  mag=     9.0000
  11 F= -.11585685E+04 E0= -.11585628E+04  d E =-.115857E+04  mag=     9.0000
  12 F= -.11585486E+04 E0= -.11585429E+04  d E =-.115855E+04  mag=     9.0000
  13 F= -.11585705E+04 E0= -.11585649E+04  d E =-.115857E+04  mag=     9.0000
  14 F= -.11580191E+04 E0= -.11580135E+04  d E =-.115802E+04  mag=     9.0000
  15 F= -.11585590E+04 E0= -.11585534E+04  d E =-.115856E+04  mag=     9.0000
   1 F= -.11585634E+04 E0= -.11585578E+04  d E =-.112838E-01  mag=     9.0000

       N       E                     dE             d eps       ncg     rms          rms(c)
DAV:   1    -0.115856371150E+04   -0.11586E+04   -0.38337E-03  1008   0.404E-01    0.253E-01
DAV:   2    -0.115856342337E+04    0.28813E-03   -0.22004E-03  1008   0.175E-01    0.306E-01
DAV:   3    -0.115856344249E+04   -0.19117E-04   -0.43768E-04   944   0.847E-02
   1 F= -.11585634E+04 E0= -.11585578E+04  d E =-.112838E-01  mag=     9.0000

  free  energy   TOTEN  =     -1158.56344249 eV
  energy  without entropy=    -1158.55215870  energy(sigma->0) =    -1158.55780060
```

At this charge every ion could keep its nominal one. It started from PET-OMat's structure, slightly shaken. In 17 steps F fell by 1.63 eV, E0 ended at −1158.5578 eV, and the largest force ended at 0.238 eV/Å. The cell's moment is 9.00 μB, against 8.00 without the defect.

Its atoms are F 1 to 76, Ge 77 to 88, La 89 to 92 and Yb 93 to 101. These are the relaxed atoms nearest to the defect, and any others that moved far, with the moments that VASP found in their spheres.

| Atom | From the defect (Å) | Offset x, y, z (Å) | Moved (Å) | Moment (μB) |
|---|---|---|---|---|
| Yb101 (the defect's) | 0.00 | 0.00 0.00 0.00 |  | 0.98 |
| F19 | 2.10 | −0.45 1.58 −1.31 | 0.18 | 0.00 |
| F43 | 2.20 | −1.78 0.49 1.20 | 0.27 | 0.00 |
| F36 | 2.23 | 1.76 1.34 −0.28 | 0.35 | 0.00 |
| F39 | 2.26 | 1.27 −1.87 −0.02 | 0.19 | 0.00 |
| F56 | 2.28 | 1.04 −0.33 −2.01 | 0.39 | 0.00 |
| F63 | 2.29 | −0.88 −1.66 −1.30 | 0.30 | 0.00 |
| F41 | 2.30 | 1.24 −0.41 1.89 | 0.25 | 0.00 |
| F26 | 2.38 | 0.11 1.88 1.45 | 0.33 | 0.00 |
| F73 | 2.43 | −0.63 −1.84 1.46 | 0.33 | 0.00 |
| F51 | 2.91 | −2.58 0.12 −1.33 | 0.16 | 0.00 |
| Ge83 | 3.14 | 1.09 −2.32 1.82 | 0.15 | 0.00 |
| Ge79 | 3.24 | 1.32 1.79 −2.36 | 0.31 | 0.00 |
| F20 | 3.41 | −1.93 2.81 0.18 | 0.10 | 0.00 |
| La89 | 4.19 | −2.55 2.39 −2.31 | 0.32 | 0.00 |
| F9 | 4.21 | −0.14 2.11 −3.64 | 0.75 | 0.00 |
| F48 | 5.55 | 1.30 0.78 −5.34 | 0.33 | 0.00 |
| F6 | 5.63 | −2.42 2.12 −4.63 | 0.59 | 0.00 |

These pairs are much closer than any of their kind in the perfect crystal: Ge–Yb at 3.14 Å.

VASP's levels round the last filled one were these, in eV.

```
 spin component 1
 k-point     1 :       0.2300   -0.2300   -0.2080
  band No.  band energies     occupation
    419      -1.7705      1.00000
    420      -0.8643      1.00000
    421      -0.7161      1.00000
    422      -0.3227      1.00000
    423      -0.1862      1.00000
    424       1.7594      0.50000
    425       4.5326      0.00000
    426       4.9944      0.00000
    427       5.0787      0.00000
    428       5.1201      0.00000
    429       5.1317      0.00000
    430       5.1584      0.00000
 spin component 2
 k-point     1 :       0.2300   -0.2300   -0.2080
  band No.  band energies     occupation
    409      -1.8308      1.00000
    410      -1.7618      1.00000
    411      -0.8615      1.00000
    412      -0.7132      1.00000
    413      -0.3212      1.00000
    414      -0.1852      1.00000
    415       1.7612      0.50000
    416       2.7898      0.00000
    417       3.7034      0.00000
    418       3.8799      0.00000
    419       3.9101      0.00000
    420       4.2075      0.00000
```

The mean potential at the atoms differs from the perfect cell's so that −0.121 eV is added to each, and the perfect cell's highest filled level, −0.553 eV, is taken away. The shares are from VASP's projections on the atoms.

| Spin | Band | Level (eV) | Filling | Atoms spanned | Largest shares |
|---|---|---|---|---|---|
| up | 422 | 0.11 | 1.00 | 5.4 | Ge78 37%, Ge82 15%, F8 11% |
| up | 423 | 0.25 | 1.00 | 5.3 | Ge84 37%, Ge88 16%, F46 11% |
| up | 424 | 2.19 | 0.50 | 3.9 | Ge79 46%, F49 13%, F9 11% |
| up | 425 | 4.96 | 0.00 | 5.4 | Ge83 40%, F50 8%, F73 7% |
| down | 413 | 0.11 | 1.00 | 5.4 | Ge78 37%, Ge82 15%, F8 11% |
| down | 414 | 0.25 | 1.00 | 5.3 | Ge84 37%, Ge88 16%, F46 11% |
| down | 415 | 2.19 | 0.50 | 3.9 | Ge79 46%, F49 13%, F9 11% |
| down | 416 | 3.22 | 0.00 | 1 | Yb101 100% |

Some of these orbitals are only partly filled, so a further distortion or another spin state could lower the energy.

VASP's potentials at the atoms were these, in eV.

```
       1 -82.6109       2 -82.5226       3 -82.6373       4 -81.5397       5 -82.4217
       6 -81.6838       7 -82.6857       8 -82.6584       9 -82.9401      10 -82.4523
      11 -82.9427      12 -82.4964      13 -82.7876      14 -81.8134      15 -81.1475
      16 -82.7275      17 -82.8017      18 -82.7284      19 -83.4673      20 -82.6424
      21 -81.9242      22 -82.8600      23 -81.4967      24 -82.8283      25 -82.5732
      26 -83.2465      27 -81.6296      28 -83.1241      29 -81.7133      30 -82.4661
      31 -82.4802      32 -83.0136      33 -82.6605      34 -81.8910      35 -82.6412
      36 -82.9382      37 -82.9388      38 -82.5155      39 -84.1289      40 -82.4341
      41 -83.8103      42 -81.4922      43 -83.7005      44 -81.6965      45 -83.4481
      46 -82.7536      47 -82.6421      48 -82.5554      49 -82.9814      50 -83.4374
      51 -83.2965      52 -82.2685      53 -81.3889      54 -82.8474      55 -82.9688
      56 -82.9347      57 -82.6622      58 -82.3461      59 -82.2014      60 -82.5727
      61 -81.8356      62 -83.3334      63 -83.4907      64 -82.5106      65 -81.7321
      66 -82.7728      67 -81.9154      68 -82.7017      69 -82.0463      70 -82.8265
      71 -82.5929      72 -81.4308      73 -83.8127      74 -82.7509      75 -83.0813
      76 -82.7898      77 -40.0392      78 -38.9019      79 -40.1407      80 -40.3647
      81 -40.0419      82 -39.1329      83 -41.0463      84 -38.7822      85 -40.1598
      86 -39.8015      87 -40.3966      88 -39.0029      89-107.4978      90-106.9805
      91-107.1634      92-106.9415      93 -42.9886      94 -43.7201      95 -43.1085
      96 -43.7319      97 -43.0862      98 -43.8931      99 -43.2958     100 -43.3992
     101 -44.8188
```

The point-charge model gives +0.969 eV for the images. Beyond 5.04 Å the 59 far atoms' potentials differ from the model's by −0.138 V, with a scatter of 0.118 V. So E_corr = 0.969 − (+2)(−0.138) = +1.245 eV.

E_defect − E_perfect = −1158.5578 − (−1116.4213) = −42.137 eV.

With the second sampling of k the same atoms gave this.

```
   1 F= -.11585764E+04 E0= -.11585707E+04  d E =-.112838E-01  mag=     9.0000
```

There the difference is −1158.5707 − (−1116.3927) = −42.178 eV. The error bar is √(0.041² + 0.235² + 0.013²), which is rounded to 0.24 eV.

Against the pure elements, with E_F = 0, E_f = −42.137 + (1.245) − (−33.799) + (+2)(−0.464) = −8.02 ± 0.24 eV. It becomes −8.02 − (−8.13) = 0.11 eV when fixed by the rival phases.

##### Charge +1

VASP printed this energy after each step of the relaxation, in eV, and then these last iterations.

```
   1 F= -.11564337E+04 E0= -.11564337E+04  d E =-.171891E-11  mag=     9.0000
   1 F= -.11568788E+04 E0= -.11568788E+04  d E =-.115688E+04  mag=     9.0000
   2 F= -.11574692E+04 E0= -.11574692E+04  d E =-.115747E+04  mag=     9.0000
   3 F= -.11574590E+04 E0= -.11574590E+04  d E =-.115746E+04  mag=     9.0000
   4 F= -.11576131E+04 E0= -.11576131E+04  d E =-.115761E+04  mag=     9.0000
   5 F= -.11575979E+04 E0= -.11575979E+04  d E =-.115760E+04  mag=     9.0000
   6 F= -.11576355E+04 E0= -.11576355E+04  d E =-.115764E+04  mag=     9.0000
   7 F= -.11572053E+04 E0= -.11572053E+04  d E =-.115721E+04  mag=     9.0000
   8 F= -.11576538E+04 E0= -.11576538E+04  d E =-.115765E+04  mag=     9.0000
   9 F= -.11575874E+04 E0= -.11575874E+04  d E =-.115759E+04  mag=     9.0000
  10 F= -.11576690E+04 E0= -.11576690E+04  d E =-.115767E+04  mag=     9.0000
  11 F= -.11576737E+04 E0= -.11576737E+04  d E =-.115767E+04  mag=     9.0000
  12 F= -.11575642E+04 E0= -.11575642E+04  d E =-.115756E+04  mag=     9.0000
  13 F= -.11577062E+04 E0= -.11577062E+04  d E =-.115771E+04  mag=     9.0000
  14 F= -.11576384E+04 E0= -.11576384E+04  d E =-.115764E+04  mag=     9.0000
  15 F= -.11577297E+04 E0= -.11577297E+04  d E =-.115773E+04  mag=     9.0000
  16 F= -.11577123E+04 E0= -.11577123E+04  d E =-.115771E+04  mag=     9.0000
  17 F= -.11577473E+04 E0= -.11577473E+04  d E =-.115775E+04  mag=     9.0000
  18 F= -.11576012E+04 E0= -.11576012E+04  d E =-.115760E+04  mag=     9.0000
  19 F= -.11577518E+04 E0= -.11577518E+04  d E =-.115775E+04  mag=     9.0000
  20 F= -.11575897E+04 E0= -.11575897E+04  d E =-.115759E+04  mag=     9.0000
  21 F= -.11577411E+04 E0= -.11577411E+04  d E =-.115774E+04  mag=     9.0000
  22 F= -.11576881E+04 E0= -.11576881E+04  d E =-.115769E+04  mag=     9.0000
  23 F= -.11577344E+04 E0= -.11577344E+04  d E =-.115773E+04  mag=     9.0000
  24 F= -.11577415E+04 E0= -.11577415E+04  d E =-.115774E+04  mag=     9.0000
   1 F= -.11577439E+04 E0= -.11577439E+04  d E =-.718677E-49  mag=     9.0000

       N       E                     dE             d eps       ncg     rms          rms(c)
DAV:   1    -0.115774387920E+04   -0.11577E+04   -0.33945E-04   968   0.311E-01    0.163E-01
DAV:   2    -0.115774389869E+04   -0.19494E-04   -0.19347E-04   944   0.749E-02    0.167E-01
DAV:   3    -0.115774390876E+04   -0.10070E-04   -0.99866E-05   944   0.585E-02
   1 F= -.11577439E+04 E0= -.11577439E+04  d E =-.718677E-49  mag=     9.0000

  free  energy   TOTEN  =     -1157.74390876 eV
  energy  without entropy=    -1157.74390876  energy(sigma->0) =    -1157.74390876
```

It has 1 electron more than the nominal charges would give. It started from PET-OMat's structure, with the bonds round one or two ions bent to hold the extra charge, slightly shaken. In 26 steps F fell by 1.31 eV, E0 ended at −1157.7439 eV, and the largest force ended at 0.264 eV/Å. The cell's moment is 9.00 μB, against 8.00 without the defect.

Its atoms are F 1 to 76, Ge 77 to 88, La 89 to 92 and Yb 93 to 101. These are the relaxed atoms nearest to the defect, and any others that moved far, with the moments that VASP found in their spheres.

| Atom | From the defect (Å) | Offset x, y, z (Å) | Moved (Å) | Moment (μB) |
|---|---|---|---|---|
| Yb101 (the defect's) | 0.00 | 0.00 0.00 0.00 |  | 0.98 |
| F19 | 2.04 | −0.60 1.41 −1.34 | 0.26 | 0.00 |
| F36 | 2.12 | 1.66 1.31 −0.15 | 0.34 | 0.00 |
| F56 | 2.19 | 1.05 −0.48 −1.87 | 0.44 | 0.00 |
| F63 | 2.25 | −1.02 −1.61 −1.21 | 0.35 | 0.00 |
| F43 | 2.26 | −1.85 0.43 1.23 | 0.34 | 0.00 |
| F39 | 2.31 | 1.13 −2.02 0.07 | 0.21 | 0.00 |
| F41 | 2.33 | 1.14 −0.49 1.97 | 0.27 | 0.00 |
| F26 | 2.41 | 0.02 1.85 1.55 | 0.32 | 0.00 |
| F73 | 2.61 | −0.75 −1.93 1.59 | 0.29 | 0.00 |
| F51 | 3.13 | −2.86 0.11 −1.25 | 0.18 | 0.00 |
| Ge83 | 3.21 | 0.97 −2.38 1.91 | 0.13 | 0.00 |
| F20 | 3.41 | −1.98 2.76 0.23 | 0.14 | 0.00 |
| Ge79 | 3.43 | 1.42 1.77 −2.57 | 0.66 | 0.00 |
| Yb96 | 3.50 | 2.45 1.68 1.85 | 0.30 | 0.98 |
| F31 | 4.17 | −1.65 1.51 3.52 | 0.34 | 0.00 |
| La89 | 4.18 | −2.59 2.30 −2.34 | 0.46 | 0.00 |
| F49 | 4.27 | 3.30 1.40 −2.32 | 0.52 | 0.00 |
| F9 | 4.35 | −0.66 2.20 −3.70 | 1.21 | 0.00 |
| F34 | 4.62 | 1.60 2.27 3.69 | 0.31 | 0.00 |
| F61 | 4.85 | 2.49 −4.01 −1.13 | 0.31 | 0.00 |
| F48 | 5.45 | 1.05 0.67 −5.31 | 0.32 | 0.00 |
| F6 | 6.01 | −2.80 2.22 −4.83 | 1.04 | 0.00 |
| Yb97 | 6.07 | −0.86 1.75 −5.75 | 0.32 | 0.98 |

VASP's levels round the last filled one were these, in eV.

```
 spin component 1
 k-point     1 :       0.2300   -0.2300   -0.2080
  band No.  band energies     occupation
    419      -1.8229      1.00000
    420      -0.9797      1.00000
    421      -0.8027      1.00000
    422      -0.4023      1.00000
    423      -0.2137      1.00000
    424       0.1938      1.00000
    425       4.6379      0.00000
    426       4.9728      0.00000
    427       5.0987      0.00000
    428       5.1838      0.00000
    429       5.2470      0.00000
    430       5.2567      0.00000
 spin component 2
 k-point     1 :       0.2300   -0.2300   -0.2080
  band No.  band energies     occupation
    410      -1.8189      1.00000
    411      -0.9767      1.00000
    412      -0.7998      1.00000
    413      -0.4008      1.00000
    414      -0.2125      1.00000
    415       0.1960      1.00000
    416       3.3185      0.00000
    417       3.8644      0.00000
    418       3.9814      0.00000
    419       4.0014      0.00000
    420       4.1327      0.00000
    421       4.1845      0.00000
```

The mean potential at the atoms differs from the perfect cell's so that −0.162 eV is added to each, and the perfect cell's highest filled level, −0.553 eV, is taken away. The shares are from VASP's projections on the atoms.

| Spin | Band | Level (eV) | Filling | Atoms spanned | Largest shares |
|---|---|---|---|---|---|
| up | 423 | 0.18 | 1.00 | 5.3 | Ge84 38%, Ge88 10%, F46 10% |
| up | 424 | 0.58 | 1.00 | 4.6 | Ge79 42%, F49 12%, F9 10% |
| up | 425 | 5.03 | 0.00 | 6.3 | Ge83 37%, F50 7%, F73 7% |
| down | 414 | 0.18 | 1.00 | 5.3 | Ge84 38%, Ge88 10%, F46 10% |
| down | 415 | 0.59 | 1.00 | 4.6 | Ge79 42%, F49 12%, F9 10% |
| down | 416 | 3.71 | 0.00 | 1 | Yb101 99% |

VASP's potentials at the atoms were these, in eV.

```
       1 -82.7322       2 -82.5800       3 -82.7480       4 -81.5356       5 -82.4999
       6 -81.5155       7 -82.8052       8 -82.6016       9 -81.9508      10 -82.5643
      11 -83.0956      12 -82.5587      13 -82.5428      14 -81.8784      15 -81.2646
      16 -82.7909      17 -82.6944      18 -82.7399      19 -82.5451      20 -82.3880
      21 -81.9932      22 -82.8175      23 -81.3862      24 -82.8994      25 -82.5335
      26 -83.1332      27 -81.6975      28 -83.3018      29 -81.7103      30 -82.4180
      31 -82.3822      32 -82.4338      33 -82.8651      34 -81.9084      35 -82.6985
      36 -82.3456      37 -82.7048      38 -82.4785      39 -83.9549      40 -82.4815
      41 -83.6522      42 -81.6335      43 -83.4444      44 -81.7396      45 -83.3915
      46 -82.9076      47 -82.7631      48 -82.5153      49 -82.3029      50 -83.4145
      51 -83.1335      52 -82.2574      53 -81.3365      54 -82.9107      55 -83.0779
      56 -82.3709      57 -82.7851      58 -82.4600      59 -82.1374      60 -82.7339
      61 -81.5848      62 -83.3203      63 -83.4979      64 -82.5969      65 -81.8367
      66 -82.8927      67 -82.0872      68 -82.7622      69 -82.0789      70 -82.8505
      71 -82.7676      72 -81.6309      73 -83.6311      74 -82.8399      75 -83.1571
      76 -82.8842      77 -40.1460      78 -38.9309      79 -38.9687      80 -40.2662
      81 -39.9449      82 -39.3017      83 -40.9672      84 -38.8846      85 -40.2728
      86 -39.9066      87 -40.4320      88 -39.1539      89-107.3378      90-107.0460
      91-107.0389      92-107.0315      93 -43.1024      94 -43.6328      95 -43.2089
      96 -43.6269      97 -42.9791      98 -43.7524      99 -43.4303     100 -43.4784
     101 -44.2758
```

The point-charge model gives +0.242 eV for the images. Beyond 5.04 Å the 58 far atoms' potentials differ from the model's by −0.159 V, with a scatter of 0.175 V. So E_corr = 0.242 − (+1)(−0.159) = +0.401 eV.

E_defect − E_perfect = −1157.7439 − (−1116.4213) = −41.323 eV.

With the second sampling of k the same atoms gave this.

```
   1 F= -.11576926E+04 E0= -.11576926E+04  d E =-.113432E-66  mag=     9.0000
```

There the difference is −1157.6926 − (−1116.3927) = −41.300 eV. The error bar is √(0.023² + 0.175² + 0.014²), which is rounded to 0.18 eV.

Against the pure elements, with E_F = 0, E_f = −41.323 + (0.401) − (−33.799) + (+1)(−0.464) = −7.59 ± 0.18 eV. It becomes −7.59 − (−8.13) = 0.54 eV when fixed by the rival phases.

##### Charge 0

VASP printed this energy after each step of the relaxation, in eV, and then these last iterations.

```
   1 F= -.11526242E+04 E0= -.11526197E+04  d E =-.911445E-02  mag=     8.0000
   1 F= -.11537338E+04 E0= -.11537338E+04  d E =-.115373E+04  mag=     8.0000
   2 F= -.11540156E+04 E0= -.11540156E+04  d E =-.115402E+04  mag=     8.0000
   3 F= -.11540987E+04 E0= -.11540987E+04  d E =-.115410E+04  mag=     8.0000
   4 F= -.11542131E+04 E0= -.11542131E+04  d E =-.115421E+04  mag=     8.0000
   5 F= -.11542334E+04 E0= -.11542334E+04  d E =-.115423E+04  mag=     8.0000
   6 F= -.11540995E+04 E0= -.11540995E+04  d E =-.115410E+04  mag=     8.0000
   7 F= -.11542660E+04 E0= -.11542660E+04  d E =-.115427E+04  mag=     8.0000
   8 F= -.11541990E+04 E0= -.11541990E+04  d E =-.115420E+04  mag=     8.0000
   9 F= -.11542775E+04 E0= -.11542775E+04  d E =-.115428E+04  mag=     8.0000
  10 F= -.11542665E+04 E0= -.11542665E+04  d E =-.115427E+04  mag=     8.0000
  11 F= -.11542859E+04 E0= -.11542859E+04  d E =-.115429E+04  mag=     8.0000
  12 F= -.11538401E+04 E0= -.11538401E+04  d E =-.115384E+04  mag=     8.0000
  13 F= -.11542893E+04 E0= -.11542893E+04  d E =-.115429E+04  mag=     8.0000
  14 F= -.11539242E+04 E0= -.11539242E+04  d E =-.115392E+04  mag=     8.0000
  15 F= -.11542610E+04 E0= -.11542610E+04  d E =-.115426E+04  mag=     8.0000
  16 F= -.11539519E+04 E0= -.11539519E+04  d E =-.115395E+04  mag=     8.0000
  17 F= -.11542394E+04 E0= -.11542394E+04  d E =-.115424E+04  mag=     8.0000
  18 F= -.11541339E+04 E0= -.11541339E+04  d E =-.115413E+04  mag=     8.0000
   1 F= -.11543831E+04 E0= -.11543831E+04  d E =-.342374E-54  mag=     8.0000
   1 F= -.11543523E+04 E0= -.11543523E+04  d E =-.673901E-59  mag=     8.0000
   1 F= -.11544220E+04 E0= -.11544220E+04  d E =-.614440E-51  mag=     8.0000
   1 F= -.11544481E+04 E0= -.11544481E+04  d E =-.476970E-57  mag=     8.0000
   1 F= -.11544928E+04 E0= -.11544928E+04  d E =-.419445E-62  mag=     8.0000
   1 F= -.11544587E+04 E0= -.11544587E+04  d E =-.830472E-41  mag=     8.0000
   1 F= -.11545609E+04 E0= -.11545609E+04  d E =-.559080E-54  mag=     8.0000
   1 F= -.11546620E+04 E0= -.11546620E+04  d E =-.606488E-38  mag=     8.0000
   1 F= -.11545747E+04 E0= -.11545747E+04  d E =-.108598E-66  mag=     8.0000
   1 F= -.11547625E+04 E0= -.11547625E+04  d E =-.640682E-55  mag=     8.0000
   1 F= -.11548438E+04 E0= -.11548438E+04  d E =-.104178E-57  mag=     8.0000
   1 F= -.11548696E+04 E0= -.11548696E+04  d E =-.733149E-39  mag=     8.0000
   1 F= -.11549029E+04 E0= -.11549029E+04  d E =-.248240E-26  mag=     8.0000
   1 F= -.11548833E+04 E0= -.11548833E+04  d E =-.666071E-32  mag=     8.0000
   1 F= -.11548869E+04 E0= -.11548869E+04  d E =-.115489E+04  mag=     8.0000
   2 F= -.11547146E+04 E0= -.11547146E+04  d E =-.115471E+04  mag=     8.0000
   3 F= -.11549031E+04 E0= -.11549031E+04  d E =-.115490E+04  mag=     8.0000
   4 F= -.11548560E+04 E0= -.11548560E+04  d E =-.115486E+04  mag=     8.0000
   5 F= -.11549108E+04 E0= -.11549108E+04  d E =-.115491E+04  mag=     8.0000
   6 F= -.11549079E+04 E0= -.11549079E+04  d E =-.115491E+04  mag=     8.0000
   7 F= -.11548906E+04 E0= -.11548906E+04  d E =-.115489E+04  mag=     8.0000
   8 F= -.11549051E+04 E0= -.11549051E+04  d E =-.115491E+04  mag=     8.0000
   9 F= -.11546780E+04 E0= -.11546780E+04  d E =-.115468E+04  mag=     8.0000
  10 F= -.11549082E+04 E0= -.11549082E+04  d E =-.115491E+04  mag=     8.0000
  11 F= -.11547892E+04 E0= -.11547892E+04  d E =-.115479E+04  mag=     8.0000
  12 F= -.11548970E+04 E0= -.11548970E+04  d E =-.115490E+04  mag=     8.0000
   1 F= -.11549003E+04 E0= -.11549003E+04  d E =-.217541E-50  mag=     8.0000
   1 F= -.11548819E+04 E0= -.11548819E+04  d E =-.136535E-62  mag=     8.0000
   1 F= -.11548860E+04 E0= -.11548860E+04  d E =-.115489E+04  mag=     8.0000
   2 F= -.11548350E+04 E0= -.11548350E+04  d E =-.115484E+04  mag=     8.0000
   3 F= -.11549051E+04 E0= -.11549051E+04  d E =-.115491E+04  mag=     8.0000
   4 F= -.11548801E+04 E0= -.11548801E+04  d E =-.115488E+04  mag=     8.0000
   5 F= -.11549147E+04 E0= -.11549147E+04  d E =-.115491E+04  mag=     8.0000
   6 F= -.11549128E+04 E0= -.11549128E+04  d E =-.115491E+04  mag=     8.0000
   7 F= -.11547361E+04 E0= -.11547361E+04  d E =-.115474E+04  mag=     8.0000
   8 F= -.11548968E+04 E0= -.11548968E+04  d E =-.115490E+04  mag=     8.0000
   9 F= -.11548996E+04 E0= -.11548996E+04  d E =-.115490E+04  mag=     8.0000
  10 F= -.11547598E+04 E0= -.11547598E+04  d E =-.115476E+04  mag=     8.0000
  11 F= -.11548994E+04 E0= -.11548994E+04  d E =-.115490E+04  mag=     8.0000
  12 F= -.11549036E+04 E0= -.11549036E+04  d E =-.115490E+04  mag=     8.0000
   1 F= -.11549059E+04 E0= -.11549059E+04  d E =-.117593E-47  mag=     8.0000

       N       E                     dE             d eps       ncg     rms          rms(c)
DAV:   1    -0.115490582927E+04   -0.11549E+04   -0.33065E-04   984   0.297E-01    0.102E-01
DAV:   2    -0.115490584811E+04   -0.18845E-04   -0.18911E-04   944   0.692E-02    0.918E-02
DAV:   3    -0.115490585852E+04   -0.10414E-04   -0.10584E-04   944   0.635E-02
   1 F= -.11549059E+04 E0= -.11549059E+04  d E =-.117593E-47  mag=     8.0000

  free  energy   TOTEN  =     -1154.90585852 eV
  energy  without entropy=    -1154.90585852  energy(sigma->0) =    -1154.90585852
```

It has 2 electrons more than the nominal charges would give. It started from PET-OMat's structure, with the bonds round one or two ions bent to hold the extra charge, slightly shaken. In 60 steps F fell by 2.28 eV, E0 ended at −1154.9059 eV, and the largest force ended at 0.228 eV/Å. The cell's moment is 8.00 μB, against 8.00 without the defect.

Its atoms are F 1 to 76, Ge 77 to 88, La 89 to 92 and Yb 93 to 101. These are the relaxed atoms nearest to the defect, and any others that moved far, with the moments that VASP found in their spheres.

| Atom | From the defect (Å) | Offset x, y, z (Å) | Moved (Å) | Moment (μB) |
|---|---|---|---|---|
| Yb101 (the defect's) | 0.00 | 0.00 0.00 0.00 |  | 0.00 |
| F19 | 2.22 | −0.31 1.85 −1.19 | 0.27 | 0.00 |
| F56 | 2.31 | 1.15 −0.35 −1.97 | 0.26 | 0.00 |
| F36 | 2.36 | 1.90 1.39 −0.21 | 0.19 | 0.00 |
| F39 | 2.39 | 1.31 −1.99 0.06 | 0.19 | 0.00 |
| F43 | 2.39 | −1.69 0.42 1.64 | 0.07 | 0.00 |
| F63 | 2.42 | −0.74 −1.87 −1.36 | 0.08 | 0.00 |
| F41 | 2.49 | 1.33 −0.52 2.04 | 0.26 | 0.00 |
| F26 | 2.54 | 0.19 1.91 1.67 | 0.21 | 0.00 |
| F51 | 2.59 | −2.31 0.03 −1.18 | 0.29 | 0.00 |
| F73 | 2.69 | −0.58 −2.03 1.66 | 0.24 | 0.00 |
| Ge83 | 3.24 | 1.19 −2.38 1.85 | 0.15 | 0.00 |
| F20 | 3.31 | −2.00 2.60 0.43 | 0.25 | 0.00 |
| Ge79 | 3.32 | 1.49 1.87 −2.31 | 0.49 | 0.00 |
| Yb98 | 3.63 | 1.54 −2.40 −2.25 | 0.37 | 0.98 |
| F9 | 3.99 | −0.95 1.37 −3.63 | 1.72 | 0.00 |
| F32 | 4.35 | 1.77 3.65 −1.57 | 0.39 | 0.00 |
| F49 | 4.35 | 3.43 1.37 −2.31 | 0.46 | 0.00 |
| F34 | 4.76 | 1.92 2.25 3.73 | 0.33 | 0.00 |
| F61 | 4.81 | 2.68 −3.84 −1.10 | 0.31 | 0.00 |
| F8 | 5.01 | 2.39 −1.38 −4.18 | 0.60 | 0.00 |
| F48 | 5.42 | 1.21 0.64 −5.25 | 0.34 | 0.00 |
| F67 | 5.63 | 1.75 −0.58 5.32 | 0.34 | 0.00 |
| F23 | 5.87 | 4.16 4.05 −0.86 | 0.34 | 0.00 |

VASP's levels round the last filled one were these, in eV.

```
 spin component 1
 k-point     1 :       0.2300   -0.2300   -0.2080
  band No.  band energies     occupation
    419       2.9549      1.00000
    420       2.9680      1.00000
    421       2.9766      1.00000
    422       2.9787      1.00000
    423       2.9976      1.00000
    424       3.0014      1.00000
    425       4.8675      0.00000
    426       5.0601      0.00000
    427       5.1286      0.00000
    428       5.1660      0.00000
    429       5.2089      0.00000
    430       5.2466      0.00000
 spin component 2
 k-point     1 :       0.2300   -0.2300   -0.2080
  band No.  band energies     occupation
    411       2.9551      1.00000
    412       2.9682      1.00000
    413       2.9769      1.00000
    414       2.9797      1.00000
    415       2.9986      1.00000
    416       3.0019      1.00000
    417       3.9408      0.00000
    418       3.9463      0.00000
    419       3.9543      0.00000
    420       4.0085      0.00000
    421       4.2179      0.00000
    422       4.2257      0.00000
```

The mean potential at the atoms differs from the perfect cell's so that −0.157 eV is added to each, and the perfect cell's highest filled level, −0.553 eV, is taken away. The shares are from VASP's projections on the atoms.

| Spin | Band | Level (eV) | Filling | Atoms spanned | Largest shares |
|---|---|---|---|---|---|
| up | 419 | 3.35 | 1.00 | 1 | Yb101 99% |
| up | 420 | 3.36 | 1.00 | 1 | Yb101 100% |
| up | 421 | 3.37 | 1.00 | 1 | Yb101 100% |
| up | 422 | 3.37 | 1.00 | 1 | Yb101 99% |
| up | 423 | 3.39 | 1.00 | 1 | Yb101 99% |
| up | 424 | 3.40 | 1.00 | 1 | Yb101 99% |
| up | 425 | 5.26 | 0.00 | 12.5 | Ge83 24%, Ge80 9%, F50 4% |
| down | 411 | 3.35 | 1.00 | 1 | Yb101 99% |
| down | 412 | 3.36 | 1.00 | 1 | Yb101 100% |
| down | 413 | 3.37 | 1.00 | 1 | Yb101 100% |
| down | 414 | 3.38 | 1.00 | 1 | Yb101 99% |
| down | 415 | 3.39 | 1.00 | 1 | Yb101 99% |
| down | 416 | 3.40 | 1.00 | 1 | Yb101 99% |
| down | 417 | 4.34 | 0.00 | 1 | Yb94 99% |

E_defect − E_perfect = −1154.9059 − (−1116.4213) = −38.485 eV.

With the second sampling of k the same atoms gave this.

```
   1 F= -.11548641E+04 E0= -.11548641E+04  d E =-.340584E-13  mag=     8.0000
```

There the difference is −1154.8641 − (−1116.3927) = −38.471 eV. The error bar is √(0.013² + 0.015²), which is rounded to 0.02 eV.

Against the pure elements, with E_F = 0, E_f = −38.485 − (−33.799) = −4.69 ± 0.02 eV. It becomes −4.69 − (−8.13) = 3.44 eV when fixed by the rival phases.

##### Its transition levels

Its lowest states cross where E_F = (−7.59 − (−8.02))/1 = 0.43 eV, from +2 to +1 and E_F = (−4.69 − (−7.59))/1 = 2.90 eV, from +1 to 0.

#### The Yb-on-La antisite, on site La1

##### Charge 0

VASP printed this energy after each step of the relaxation, in eV, and then these last iterations.

```
   1 F= -.11196766E+04 E0= -.11196766E+04  d E =-.173429E-17  mag=     9.0000
   1 F= -.11203182E+04 E0= -.11203182E+04  d E =-.112032E+04  mag=     9.0000
   2 F= -.11202963E+04 E0= -.11202963E+04  d E =-.112030E+04  mag=     9.0000
   3 F= -.11203812E+04 E0= -.11203812E+04  d E =-.112038E+04  mag=     9.0000
   4 F= -.11203222E+04 E0= -.11203222E+04  d E =-.112032E+04  mag=     9.0000
   5 F= -.11203984E+04 E0= -.11203984E+04  d E =-.112040E+04  mag=     9.0000
   6 F= -.11203718E+04 E0= -.11203718E+04  d E =-.112037E+04  mag=     9.0000
   7 F= -.11204054E+04 E0= -.11204054E+04  d E =-.112041E+04  mag=     9.0000
   8 F= -.11203997E+04 E0= -.11203997E+04  d E =-.112040E+04  mag=     9.0000
   9 F= -.11204062E+04 E0= -.11204062E+04  d E =-.112041E+04  mag=     9.0000
  10 F= -.11194762E+04 E0= -.11194762E+04  d E =-.111948E+04  mag=     9.0000
  11 F= -.11203891E+04 E0= -.11203891E+04  d E =-.112039E+04  mag=     9.0000
  12 F= -.11203795E+04 E0= -.11203795E+04  d E =-.112038E+04  mag=     9.0000
  13 F= -.11203638E+04 E0= -.11203638E+04  d E =-.112036E+04  mag=     9.0000
  14 F= -.11203483E+04 E0= -.11203483E+04  d E =-.112035E+04  mag=     9.0000
   1 F= -.11203526E+04 E0= -.11203526E+04  d E =-.203616E-44  mag=     9.0000
   1 F= -.11204088E+04 E0= -.11204088E+04  d E =-.391028E-46  mag=     9.0000

       N       E                     dE             d eps       ncg     rms          rms(c)
DAV:   1    -0.112040875823E+04   -0.11204E+04   -0.16647E-03  1096   0.292E-01    0.202E-01
DAV:   2    -0.112040881085E+04   -0.52623E-04   -0.51110E-04   976   0.140E-01    0.144E-01
DAV:   3    -0.112040884085E+04   -0.30004E-04   -0.29455E-04   960   0.918E-02
   1 F= -.11204088E+04 E0= -.11204088E+04  d E =-.391028E-46  mag=     9.0000

  free  energy   TOTEN  =     -1120.40884085 eV
  energy  without entropy=    -1120.40884085  energy(sigma->0) =    -1120.40884085
```

It has 1 hole more than the nominal charges would give. It started from PET-OMat's structure, with the bonds round one or two ions bent to hold the extra charge, slightly shaken. In 17 steps F fell by 0.73 eV, E0 ended at −1120.4088 eV, and the largest force ended at 0.214 eV/Å. The cell's moment is 9.00 μB, against 8.00 without the defect.

Its atoms are F 1 to 76, Ge 77 to 88, La 89 to 91 and Yb 92 to 100. These are the relaxed atoms nearest to the defect, and any others that moved far, with the moments that VASP found in their spheres.

| Atom | From the defect (Å) | Offset x, y, z (Å) | Moved (Å) | Moment (μB) |
|---|---|---|---|---|
| Yb96 (the defect's) | 0.00 | 0.00 0.00 0.00 | 0.05 | 0.98 |
| F23 | 2.11 | −1.33 1.42 0.81 | 0.19 | 0.00 |
| F44 | 2.14 | 0.64 −0.41 −2.00 | 0.23 | 0.00 |
| F75 | 2.20 | 1.22 1.82 −0.23 | 0.18 | 0.00 |
| F58 | 2.23 | 0.63 0.25 2.13 | 0.21 | 0.00 |
| F13 | 2.23 | −0.04 −2.20 0.41 | 0.18 | 0.00 |
| F57 | 2.28 | 2.14 −0.68 0.38 | 0.21 | 0.00 |
| F49 | 2.31 | −2.10 −0.77 −0.58 | 0.25 | 0.00 |
| F66 | 2.65 | −1.31 1.63 −1.63 | 0.07 | 0.00 |
| F47 | 3.79 | 3.32 −0.40 −1.78 | 0.16 | 0.00 |
| F55 | 3.80 | −0.46 3.77 −0.06 | 0.03 | 0.00 |
| F36 | 3.83 | −3.36 −0.84 1.64 | 0.07 | 0.00 |
| Ge87 | 3.85 | 1.35 3.61 0.15 | 0.06 | 0.00 |
| Yb93 | 3.90 | −2.54 2.95 −0.14 | 0.06 | 0.98 |

VASP's levels round the last filled one were these, in eV.

```
 spin component 1
 k-point     1 :       0.2300   -0.2300   -0.2080
  band No.  band energies     occupation
    414      -2.1644      1.00000
    415      -2.0660      1.00000
    416      -1.3560      1.00000
    417      -1.2435      1.00000
    418      -0.8166      1.00000
    419      -0.7696      1.00000
    420       4.6084      0.00000
    421       4.7924      0.00000
    422       4.8314      0.00000
    423       4.8608      0.00000
    424       4.8742      0.00000
    425       4.9055      0.00000
 spin component 2
 k-point     1 :       0.2300   -0.2300   -0.2080
  band No.  band energies     occupation
    405      -2.1546      1.00000
    406      -2.0594      1.00000
    407      -1.3540      1.00000
    408      -1.2417      1.00000
    409      -0.8157      1.00000
    410      -0.7686      1.00000
    411       3.1878      0.00000
    412       3.2405      0.00000
    413       3.2940      0.00000
    414       3.6280      0.00000
    415       3.7450      0.00000
    416       3.7924      0.00000
```

The mean potential at the atoms differs from the perfect cell's so that +0.195 eV is added to each, and the perfect cell's highest filled level, −0.553 eV, is taken away. The shares are from VASP's projections on the atoms.

| Spin | Band | Level (eV) | Filling | Atoms spanned | Largest shares |
|---|---|---|---|---|---|
| up | 419 | −0.02 | 1.00 | 7.2 | Ge88 27%, Ge84 19%, F46 10% |
| up | 420 | 5.36 | 0.00 | 20.1 | Ge79 13%, Ge85 10%, La89 9% |
| down | 410 | −0.02 | 1.00 | 7.2 | Ge88 27%, Ge84 19%, F46 10% |
| down | 411 | 3.94 | 0.00 | 1 | Yb96 100% |

E_defect − E_perfect = −1120.4088 − (−1116.4213) = −3.988 eV.

With the second sampling of k the same atoms gave this.

```
   1 F= -.11203329E+04 E0= -.11203329E+04  d E =-.381581E-65  mag=     9.0000
```

There the difference is −1120.3329 − (−1116.3927) = −3.940 eV. The error bar is √(0.047² + 0.006²), which is rounded to 0.05 eV.

Against the pure elements, with E_F = 0, E_f = −3.988 + (−29.546) − (−33.799) = 0.27 ± 0.05 eV. It becomes 0.27 + (−8.31) − (−8.13) = 0.08 eV when fixed by the rival phases.

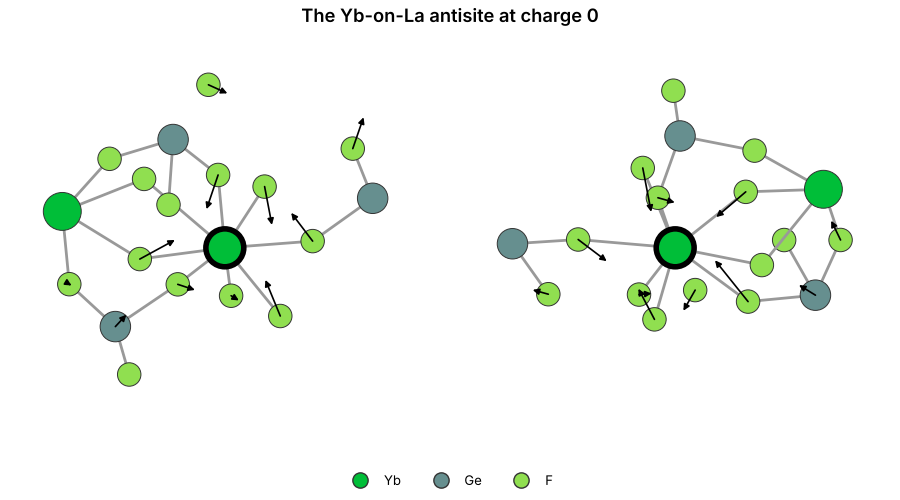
The relaxed atoms within 4.0 Å of the Yb-on-La antisite at charge 0, in two views. The defect's own atom has a thick black ring. An arrow starts at an atom's new place and shows the move that brought it there, 5 times enlarged, where that is over 0.1 Å.

##### Charge −1

VASP printed this energy after each step of the relaxation, in eV, and then these last iterations.

```
   1 F= -.11159426E+04 E0= -.11159370E+04  d E =-.112838E-01  mag=     9.0000
   1 F= -.11161188E+04 E0= -.11161132E+04  d E =-.112839E-01  mag=     9.0000
   1 F= -.11163603E+04 E0= -.11163530E+04  d E =-.145251E-01  mag=     9.0000

       N       E                     dE             d eps       ncg     rms          rms(c)
DAV:   1    -0.111636695271E+04   -0.11164E+04   -0.75326E-02  1736   0.575E-01    0.481E+00
DAV:   2    -0.111636497726E+04    0.19754E-02   -0.18021E-01  1168   0.441E+00    0.166E+00
DAV:   3    -0.111636294635E+04    0.20309E-02   -0.10746E-03   976   0.124E+00    0.157E+00
DAV:   4    -0.111636075397E+04    0.21924E-02   -0.11090E-03   968   0.119E+00    0.122E+00
DAV:   5    -0.111636029897E+04    0.45500E-03   -0.18292E-03   960   0.874E-01
   1 F= -.11163603E+04 E0= -.11163530E+04  d E =-.145251E-01  mag=     9.0000

  free  energy   TOTEN  =     -1116.36029897 eV
  energy  without entropy=    -1116.34577384  energy(sigma->0) =    -1116.35303640
```

At this charge every ion could keep its nominal one. It started from the perfect crystal's positions, slightly shaken. In 3 steps F fell by 0.42 eV, E0 ended at −1116.3530 eV, and the largest force ended at 0.912 eV/Å. The relaxation hadn't ended, with about 0.15 eV still to gain, so the energy is an upper bound. The cell's moment is 9.00 μB, against 8.00 without the defect.

Its atoms are F 1 to 76, Ge 77 to 88, La 89 to 91 and Yb 92 to 100. These are the relaxed atoms nearest to the defect, and any others that moved far, with the moments that VASP found in their spheres.

| Atom | From the defect (Å) | Offset x, y, z (Å) | Moved (Å) | Moment (μB) |
|---|---|---|---|---|
| Yb96 (the defect's) | 0.00 | 0.00 0.00 0.00 | 0.03 | 0.65 |
| F23 | 2.14 | −1.37 1.41 0.85 | 0.15 | 0.00 |
| F44 | 2.18 | 0.61 −0.38 −2.06 | 0.16 | 0.00 |
| F13 | 2.26 | −0.05 −2.21 0.46 | 0.14 | 0.00 |
| F75 | 2.27 | 1.28 1.85 −0.25 | 0.11 | 0.00 |
| F58 | 2.32 | 0.66 0.35 2.20 | 0.11 | 0.00 |
| F57 | 2.33 | 2.16 −0.70 0.50 | 0.12 | 0.01 |
| F49 | 2.38 | −2.14 −0.78 −0.69 | 0.13 | 0.01 |
| F66 | 2.64 | −1.29 1.66 −1.60 | 0.05 | 0.00 |
| F47 | 3.70 | 3.24 −0.43 −1.73 | 0.07 | 0.01 |
| F36 | 3.77 | −3.29 −0.82 1.65 | 0.04 | 0.01 |
| F55 | 3.78 | −0.45 3.76 −0.06 | 0.02 | 0.00 |
| Ge87 | 3.88 | 1.36 3.63 0.17 | 0.05 | 0.01 |
| Yb93 | 3.88 | −2.54 2.93 −0.11 | 0.06 | 0.91 |

VASP's levels round the last filled one were these, in eV.

```
 spin component 1
 k-point     1 :       0.2300   -0.2300   -0.2080
  band No.  band energies     occupation
    415      -1.8558      1.00000
    416      -1.4409      1.00000
    417      -1.3225      1.00000
    418      -0.9299      1.00000
    419      -0.8669      1.00000
    420       4.4563      0.50000
    421       4.6807      0.00000
    422       4.7541      0.00000
    423       4.8273      0.00000
    424       4.8362      0.00000
    425       4.9173      0.00000
    426       4.9248      0.00000
 spin component 2
 k-point     1 :       0.2300   -0.2300   -0.2080
  band No.  band energies     occupation
    405      -1.3614      1.00000
    406      -1.3361      1.00000
    407      -1.2922      1.00000
    408      -1.2661      1.00000
    409      -0.9232      1.00000
    410      -0.8604      1.00000
    411       3.4953      0.37244
    412       3.5119      0.06757
    413       3.5127      0.05999
    414       3.5827      0.00000
    415       3.6853      0.00000
    416       3.7360      0.00000
```

The mean potential at the atoms differs from the perfect cell's so that +0.168 eV is added to each, and the perfect cell's highest filled level, −0.553 eV, is taken away. The shares are from VASP's projections on the atoms.

| Spin | Band | Level (eV) | Filling | Atoms spanned | Largest shares |
|---|---|---|---|---|---|
| up | 420 | 5.18 | 0.50 | 17.3 | Ge79 15%, Ge85 15%, Ge81 5% |
| up | 421 | 5.40 | 0.00 | 11 | Ge79 21%, Ge85 14%, La89 13% |
| down | 410 | −0.14 | 1.00 | 6.6 | Ge88 28%, Ge84 22%, F46 11% |
| down | 411 | 4.22 | 0.37 | 1.2 | Yb96 91%, Yb93 6% |

Some of these orbitals are only partly filled, so a further distortion or another spin state could lower the energy.

VASP's potentials at the atoms were these, in eV.

```
       1 -83.1237       2 -83.0836       3 -83.0950       4 -82.0984       5 -82.7706
       6 -82.4381       7 -83.0316       8 -83.3598       9 -83.0376      10 -83.1855
      11 -83.1910      12 -83.1963      13 -83.0679      14 -82.4942      15 -81.5995
      16 -82.8545      17 -82.9825      18 -82.9282      19 -82.9155      20 -82.8909
      21 -82.5043      22 -83.1083      23 -81.5502      24 -83.0063      25 -82.8725
      26 -82.9869      27 -82.3342      28 -83.3966      29 -82.5300      30 -82.8265
      31 -82.8448      32 -83.1012      33 -83.2193      34 -82.2408      35 -83.0761
      36 -83.1180      37 -83.1129      38 -83.1066      39 -83.1730      40 -83.1745
      41 -83.1696      42 -82.2813      43 -83.1216      44 -82.0786      45 -83.2882
      46 -83.2986      47 -83.0497      48 -83.2662      49 -83.1050      50 -83.3157
      51 -83.1739      52 -82.4505      53 -81.4722      54 -83.0009      55 -83.0777
      56 -83.0113      57 -82.8034      58 -82.6330      59 -82.5735      60 -82.8273
      61 -81.9685      62 -83.0525      63 -82.9212      64 -82.7884      65 -82.3570
      66 -83.1653      67 -82.5780      68 -82.7349      69 -82.5295      70 -82.8485
      71 -83.0931      72 -82.2359      73 -83.0623      74 -83.0710      75 -83.0426
      76 -83.0499      77 -40.5786      78 -39.5666      79 -40.4401      80 -40.4586
      81 -40.4881      82 -39.7054      83 -40.6653      84 -39.5616      85 -40.3916
      86 -40.2333      87 -40.4904      88 -39.6037      89-107.6352      90-107.4554
      91-107.4855      92 -43.8429      93 -43.7832      94 -43.8719      95 -43.9347
      96 -41.2282      97 -43.7604      98 -43.6792      99 -43.8663     100 -44.0389
```

The point-charge model gives +0.242 eV for the images. Beyond 5.04 Å the 54 far atoms' potentials differ from the model's by +0.192 V, with a scatter of 0.170 V. So E_corr = 0.242 − (−1)(0.192) = +0.434 eV.

E_defect − E_perfect = −1116.3530 − (−1116.4213) = 0.068 eV.

The error bar lacks the part for the sampling of k, which wasn't measured. The error bar is √(0.000² + 0.170² + 0.418²), which is rounded to 0.45 eV.

Against the pure elements, with E_F = 0, E_f = 0.068 + (0.434) + (−29.546) − (−33.799) + (−1)(−0.464) = 5.22 ± 0.45 eV. It becomes 5.22 + (−8.31) − (−8.13) = 5.03 eV when fixed by the rival phases.

##### Its transition levels

Of these states, that at 0 is lowest for every Fermi level in the gap. This leaves out charge +1, for which no run reached a usable energy, and which could add a level.

#### The Ge vacancy, on site Ge2

##### Charge 0

VASP printed this energy after each step of the relaxation, in eV, and then these last iterations.

```
   1 F= -.10944867E+04 E0= -.10944867E+04  d E =-.909049E-11  mag=     8.0000
   1 F= -.10990506E+04 E0= -.10990506E+04  d E =-.109905E+04  mag=     8.0000
   2 F= -.10999195E+04 E0= -.10999195E+04  d E =-.109992E+04  mag=     8.0000
   3 F= -.11000473E+04 E0= -.11000473E+04  d E =-.110005E+04  mag=     8.0000
   4 F= -.10996484E+04 E0= -.10996484E+04  d E =-.109965E+04  mag=     8.0000
   5 F= -.11004040E+04 E0= -.11004040E+04  d E =-.110040E+04  mag=     8.0000
   6 F= -.11003705E+04 E0= -.11003705E+04  d E =-.110037E+04  mag=     8.0000
   7 F= -.11005251E+04 E0= -.11005251E+04  d E =-.110053E+04  mag=     8.0000
   8 F= -.11005161E+04 E0= -.11005161E+04  d E =-.110052E+04  mag=     8.0000
   9 F= -.11005927E+04 E0= -.11005927E+04  d E =-.110059E+04  mag=     8.0000
  10 F= -.11005789E+04 E0= -.11005789E+04  d E =-.110058E+04  mag=     8.0000
  11 F= -.11006221E+04 E0= -.11006221E+04  d E =-.110062E+04  mag=     8.0000
  12 F= -.11004676E+04 E0= -.11004676E+04  d E =-.110047E+04  mag=     8.0000
  13 F= -.11006540E+04 E0= -.11006540E+04  d E =-.110065E+04  mag=     8.0000
  14 F= -.11005944E+04 E0= -.11005944E+04  d E =-.110059E+04  mag=     8.0000
  15 F= -.11006753E+04 E0= -.11006753E+04  d E =-.110068E+04  mag=     8.0000
  16 F= -.11006913E+04 E0= -.11006913E+04  d E =-.110069E+04  mag=     8.0000
  17 F= -.11007166E+04 E0= -.11007166E+04  d E =-.110072E+04  mag=     8.0000
  18 F= -.11007610E+04 E0= -.11007610E+04  d E =-.110076E+04  mag=     8.0000
  19 F= -.11007464E+04 E0= -.11007464E+04  d E =-.110075E+04  mag=     8.0000
  20 F= -.11007830E+04 E0= -.11007830E+04  d E =-.110078E+04  mag=     8.0000
  21 F= -.11001071E+04 E0= -.11001071E+04  d E =-.110011E+04  mag=     8.0000
  22 F= -.11007829E+04 E0= -.11007829E+04  d E =-.110078E+04  mag=     8.0000
  23 F= -.11007842E+04 E0= -.11007842E+04  d E =-.110078E+04  mag=     8.0000
  24 F= -.11007906E+04 E0= -.11007906E+04  d E =-.110079E+04  mag=     8.0000
  25 F= -.11004143E+04 E0= -.11004143E+04  d E =-.110041E+04  mag=     8.0000
  26 F= -.11007868E+04 E0= -.11007868E+04  d E =-.110079E+04  mag=     8.0000
  27 F= -.11007542E+04 E0= -.11007542E+04  d E =-.110075E+04  mag=     8.0000
  28 F= -.11008453E+04 E0= -.11008453E+04  d E =-.110085E+04  mag=     8.0000
  29 F= -.11007889E+04 E0= -.11007889E+04  d E =-.110079E+04  mag=     8.0000
  30 F= -.11008686E+04 E0= -.11008686E+04  d E =-.110087E+04  mag=     8.0000
  31 F= -.11008651E+04 E0= -.11008651E+04  d E =-.110087E+04  mag=     8.0000
  32 F= -.11007732E+04 E0= -.11007732E+04  d E =-.110077E+04  mag=     8.0000
  33 F= -.11008863E+04 E0= -.11008863E+04  d E =-.110089E+04  mag=     8.0000
  34 F= -.11008840E+04 E0= -.11008840E+04  d E =-.110088E+04  mag=     8.0000
  35 F= -.11009098E+04 E0= -.11009098E+04  d E =-.110091E+04  mag=     8.0000
  36 F= -.11004153E+04 E0= -.11004153E+04  d E =-.110042E+04  mag=     8.0000
  37 F= -.11008981E+04 E0= -.11008981E+04  d E =-.110090E+04  mag=     8.0000
  38 F= -.11009163E+04 E0= -.11009163E+04  d E =-.110092E+04  mag=     8.0000
  39 F= -.11002311E+04 E0= -.11002311E+04  d E =-.110023E+04  mag=     8.0000
  40 F= -.11009099E+04 E0= -.11009099E+04  d E =-.110091E+04  mag=     8.0000
  41 F= -.11009034E+04 E0= -.11009034E+04  d E =-.110090E+04  mag=     8.0000
  42 F= -.11008868E+04 E0= -.11008868E+04  d E =-.110089E+04  mag=     8.0000
  43 F= -.11007857E+04 E0= -.11007857E+04  d E =-.110079E+04  mag=     8.0000
  44 F= -.11009156E+04 E0= -.11009156E+04  d E =-.110092E+04  mag=     8.0000
  45 F= -.11008121E+04 E0= -.11008121E+04  d E =-.110081E+04  mag=     8.0000
   1 F= -.11009196E+04 E0= -.11009196E+04  d E =-.938526E-56  mag=     8.0000

       N       E                     dE             d eps       ncg     rms          rms(c)
DAV:   1    -0.110091947787E+04   -0.11009E+04   -0.19370E-03  1072   0.332E-01    0.190E-01
DAV:   2    -0.110091954520E+04   -0.67332E-04   -0.67720E-04   944   0.156E-01    0.158E-01
DAV:   3    -0.110091958187E+04   -0.36667E-04   -0.36707E-04   896   0.110E-01
   1 F= -.11009196E+04 E0= -.11009196E+04  d E =-.938526E-56  mag=     8.0000

  free  energy   TOTEN  =     -1100.91958187 eV
  energy  without entropy=    -1100.91958187  energy(sigma->0) =    -1100.91958187
```

It has 4 holes more than the nominal charges would give. It started from PET-OMat's structure, with the bonds round one or two ions bent to hold the extra charge, slightly shaken. In 47 steps F fell by 6.43 eV, E0 ended at −1100.9196 eV, and the largest force ended at 0.271 eV/Å. The cell's moment is 8.00 μB, against 8.00 without the defect.

Its atoms are F 1 to 76, Ge 77 to 87, La 88 to 91 and Yb 92 to 99. These are the relaxed atoms nearest to the defect, and any others that moved far, with the moments that VASP found in their spheres.

| Atom | From the defect (Å) | Offset x, y, z (Å) | Moved (Å) | Moment (μB) |
|---|---|---|---|---|
| F46 | 2.08 | −0.73 −1.39 1.36 | 0.64 | 0.00 |
| F40 | 2.13 | −0.45 −1.74 −1.15 | 0.81 | 0.00 |
| F31 | 2.54 | −0.52 1.13 −2.22 | 0.74 | 0.00 |
| Ge87 | 2.85 | −0.63 −2.76 0.32 | 0.80 | 0.00 |
| F11 | 3.08 | −0.15 1.06 2.89 | 0.17 | 0.00 |
| F47 | 3.11 | −2.41 1.03 1.68 | 0.60 | 0.00 |
| F10 | 3.20 | −2.99 −1.13 −0.14 | 1.69 | 0.00 |
| F67 | 3.22 | 3.16 −0.60 0.09 | 0.22 | 0.00 |
| F6 | 3.38 | 2.57 1.74 1.34 | 0.13 | 0.00 |
| F76 | 3.54 | 2.13 −2.06 1.94 | 0.42 | 0.00 |
| F71 | 3.56 | 1.00 −3.42 0.10 | 0.56 | 0.00 |
| F21 | 3.81 | −3.16 0.36 −2.10 | 0.11 | 0.00 |
| La91 | 3.91 | −1.75 −1.22 −3.28 | 0.27 | 0.00 |
| F50 | 3.92 | 2.29 −2.52 −1.94 | 0.15 | 0.00 |
| Yb92 | 3.93 | −3.81 0.95 −0.09 | 0.35 | 0.98 |
| F4 | 4.14 | −1.94 −3.64 −0.39 | 1.86 | 0.00 |
| F65 | 4.23 | −3.02 2.96 −0.11 | 0.38 | 0.00 |
| F66 | 4.31 | −0.76 −3.82 1.86 | 0.31 | 0.00 |
| F51 | 4.38 | 2.03 −0.37 3.86 | 0.32 | 0.00 |
| F43 | 4.67 | −0.68 0.55 −4.59 | 0.61 | 0.00 |
| F70 | 4.78 | −1.78 3.01 3.26 | 0.41 | 0.00 |
| F29 | 5.39 | −5.36 −0.54 −0.19 | 0.57 | 0.00 |

VASP's levels round the last filled one were these, in eV.

```
 spin component 1
 k-point     1 :       0.2300   -0.2300   -0.2080
  band No.  band energies     occupation
    405      -2.2596      1.00000
    406      -2.2103      1.00000
    407      -2.0774      1.00000
    408      -2.0072      1.00000
    409      -0.9795      1.00000
    410      -0.5102      1.00000
    411       4.4087      0.00000
    412       4.6893      0.00000
    413       4.7274      0.00000
    414       4.7571      0.00000
    415       4.7671      0.00000
    416       4.7869      0.00000
 spin component 2
 k-point     1 :       0.2300   -0.2300   -0.2080
  band No.  band energies     occupation
    397      -2.2504      1.00000
    398      -2.2072      1.00000
    399      -2.0667      1.00000
    400      -2.0009      1.00000
    401      -0.9769      1.00000
    402      -0.5084      1.00000
    403       3.3506      0.00000
    404       3.4761      0.00000
    405       3.6829      0.00000
    406       3.7191      0.00000
    407       3.7478      0.00000
    408       3.8070      0.00000
```

The mean potential at the atoms differs from the perfect cell's so that +0.191 eV is added to each, and the perfect cell's highest filled level, −0.553 eV, is taken away. The shares are from VASP's projections on the atoms.

| Spin | Band | Level (eV) | Filling | Atoms spanned | Largest shares |
|---|---|---|---|---|---|
| up | 410 | 0.23 | 1.00 | 5 | Ge78 39%, Ge82 13%, F8 9% |
| up | 411 | 5.15 | 0.00 | 7.4 | Ge87 32%, F4 9%, F46 9% |
| down | 402 | 0.24 | 1.00 | 5.1 | Ge78 39%, Ge82 13%, F8 9% |
| down | 403 | 4.10 | 0.00 | 1 | Yb97 100% |

E_defect − E_perfect = −1100.9196 − (−1116.4213) = 15.502 eV.

With the second sampling of k the same atoms gave this.

```
   1 F= -.11008823E+04 E0= -.11008823E+04  d E =-.140995E-56  mag=     8.0000
```

There the difference is −1100.8824 − (−1116.3927) = 15.510 eV. The error bar is √(0.009² + 0.006²), which is rounded to 0.01 eV.

Against the pure elements, with E_F = 0, E_f = 15.502 + (−13.785) = 1.72 ± 0.01 eV. It becomes 1.72 + (0.02) = 1.74 eV when fixed by the rival phases.

##### Charge 0, another start, from the atoms of charge −1

VASP printed this energy after each step of the relaxation, in eV, and then these last iterations.

```
   1 F= -.10978783E+04 E0= -.10978781E+04  d E =-.418462E-03  mag=     8.0000
   1 F= -.10978549E+04 E0= -.10978549E+04  d E =-.109785E+04  mag=     8.0000
   2 F= -.10982825E+04 E0= -.10982824E+04  d E =-.109828E+04  mag=     8.0000
   3 F= -.10988030E+04 E0= -.10988030E+04  d E =-.109880E+04  mag=     8.0000
   4 F= -.10990934E+04 E0= -.10990934E+04  d E =-.109909E+04  mag=     8.0000
   5 F= -.10994852E+04 E0= -.10994852E+04  d E =-.109949E+04  mag=     8.0000
   6 F= -.10999706E+04 E0= -.10999706E+04  d E =-.109997E+04  mag=     8.0000
   7 F= -.11001483E+04 E0= -.11001483E+04  d E =-.110015E+04  mag=     8.0000
   8 F= -.10996562E+04 E0= -.10996562E+04  d E =-.109966E+04  mag=     8.0000
   9 F= -.11003517E+04 E0= -.11003517E+04  d E =-.110035E+04  mag=     8.0000
  10 F= -.11002525E+04 E0= -.11002525E+04  d E =-.110025E+04  mag=     8.0000
  11 F= -.11004098E+04 E0= -.11004098E+04  d E =-.110041E+04  mag=     8.0000
  12 F= -.11004491E+04 E0= -.11004491E+04  d E =-.110045E+04  mag=     8.0000
  13 F= -.11003373E+04 E0= -.11003373E+04  d E =-.110034E+04  mag=     8.0000
  14 F= -.11004868E+04 E0= -.11004868E+04  d E =-.110049E+04  mag=     8.0000
  15 F= -.11004855E+04 E0= -.11004855E+04  d E =-.110049E+04  mag=     8.0000
  16 F= -.11005343E+04 E0= -.11005343E+04  d E =-.110053E+04  mag=     8.0000
  17 F= -.11003662E+04 E0= -.11003662E+04  d E =-.110037E+04  mag=     8.0000
  18 F= -.11005675E+04 E0= -.11005675E+04  d E =-.110057E+04  mag=     8.0000
  19 F= -.11005312E+04 E0= -.11005312E+04  d E =-.110053E+04  mag=     8.0000
  20 F= -.11005821E+04 E0= -.11005821E+04  d E =-.110058E+04  mag=     8.0000
  21 F= -.11005710E+04 E0= -.11005710E+04  d E =-.110057E+04  mag=     8.0000
  22 F= -.11005379E+04 E0= -.11005379E+04  d E =-.110054E+04  mag=     8.0000
  23 F= -.11005866E+04 E0= -.11005866E+04  d E =-.110059E+04  mag=     8.0000
  24 F= -.11005487E+04 E0= -.11005487E+04  d E =-.110055E+04  mag=     8.0000
  25 F= -.11005988E+04 E0= -.11005988E+04  d E =-.110060E+04  mag=     8.0000
  26 F= -.11005910E+04 E0= -.11005910E+04  d E =-.110059E+04  mag=     8.0000
  27 F= -.11004742E+04 E0= -.11004742E+04  d E =-.110047E+04  mag=     8.0000
  28 F= -.11005970E+04 E0= -.11005970E+04  d E =-.110060E+04  mag=     8.0000
  29 F= -.11005524E+04 E0= -.11005524E+04  d E =-.110055E+04  mag=     8.0000
  30 F= -.11006014E+04 E0= -.11006014E+04  d E =-.110060E+04  mag=     8.0000
  31 F= -.11006033E+04 E0= -.11006033E+04  d E =-.110060E+04  mag=     8.0000
  32 F= -.11005095E+04 E0= -.11005095E+04  d E =-.110051E+04  mag=     8.0000
   1 F= -.11006649E+04 E0= -.11006649E+04  d E =-.288261E-63  mag=     8.0000
   1 F= -.11005629E+04 E0= -.11005629E+04  d E =-.693869E-58  mag=     8.0000
   1 F= -.11006744E+04 E0= -.11006744E+04  d E =-.425024E-57  mag=     8.0000
   1 F= -.11006813E+04 E0= -.11006813E+04  d E =-.768063E-61  mag=     8.0000
   1 F= -.11006861E+04 E0= -.11006861E+04  d E =-.547478E-64  mag=     8.0000
   1 F= -.11006965E+04 E0= -.11006965E+04  d E =-.339187E-57  mag=     8.0000
   1 F= -.11006976E+04 E0= -.11006976E+04  d E =-.708403E-61  mag=     8.0000
   1 F= -.11006953E+04 E0= -.11006953E+04  d E =-.268564E-63  mag=     8.0000
   1 F= -.11007045E+04 E0= -.11007045E+04  d E =-.648580E-55  mag=     8.0000

       N       E                     dE             d eps       ncg     rms          rms(c)
DAV:   1    -0.110070446854E+04   -0.11007E+04   -0.81229E-04   968   0.277E-01    0.855E-02
DAV:   2    -0.110070450307E+04   -0.34533E-04   -0.35176E-04   944   0.112E-01    0.507E-02
DAV:   3    -0.110070452167E+04   -0.18603E-04   -0.18915E-04   920   0.811E-02
   1 F= -.11007045E+04 E0= -.11007045E+04  d E =-.648580E-55  mag=     8.0000

  free  energy   TOTEN  =     -1100.70452167 eV
  energy  without entropy=    -1100.70452167  energy(sigma->0) =    -1100.70452167
```

It has 4 holes more than the nominal charges would give. It started from an earlier relaxed structure of charge −1, whose atoms had ended in other places. In 42 steps F fell by 2.83 eV, E0 ended at −1100.7045 eV, and the largest force ended at 0.091 eV/Å. The cell's moment is 8.00 μB, against 8.00 without the defect.

Its atoms are F 1 to 76, Ge 77 to 87, La 88 to 91 and Yb 92 to 99. These are the relaxed atoms nearest to the defect, and any others that moved far, with the moments that VASP found in their spheres.

| Atom | From the defect (Å) | Offset x, y, z (Å) | Moved (Å) | Moment (μB) |
|---|---|---|---|---|
| F40 | 2.02 | −0.39 −1.65 −1.11 | 0.76 | 0.00 |
| F31 | 2.44 | −0.42 1.28 −2.03 | 0.50 | 0.00 |
| F46 | 2.61 | −0.89 −1.93 1.51 | 0.79 | 0.00 |
| Ge87 | 3.03 | −0.74 −2.93 0.08 | 0.68 | 0.00 |
| F11 | 3.10 | −0.08 1.14 2.88 | 0.14 | 0.00 |
| F47 | 3.15 | −2.33 1.31 1.68 | 0.42 | 0.00 |
| F10 | 3.19 | −3.04 −0.87 0.41 | 1.62 | 0.00 |
| F67 | 3.23 | 3.19 −0.53 0.03 | 0.16 | 0.00 |
| F6 | 3.45 | 2.62 1.81 1.35 | 0.15 | 0.00 |
| F76 | 3.46 | 2.16 −1.90 1.92 | 0.31 | 0.00 |
| F71 | 3.49 | 0.99 −3.34 0.04 | 0.63 | 0.00 |
| F21 | 3.73 | −3.12 0.14 −2.04 | 0.27 | 0.00 |
| F4 | 3.90 | −2.32 −3.04 −0.77 | 1.06 | 0.00 |
| Yb92 | 3.91 | −3.77 1.04 −0.13 | 0.28 | 0.98 |
| F65 | 4.28 | −3.00 3.05 −0.17 | 0.36 | 0.00 |
| F43 | 4.45 | −0.57 0.50 −4.39 | 0.39 | 0.00 |
| F66 | 4.65 | −1.04 −4.43 0.96 | 1.19 | 0.00 |
| F14 | 4.80 | −3.26 −3.02 1.83 | 0.50 | 0.00 |
| F33 | 5.35 | 2.77 4.54 0.55 | 0.33 | 0.00 |
| F29 | 5.36 | −5.33 −0.51 −0.35 | 0.61 | 0.00 |
| F23 | 5.90 | −0.77 −4.21 4.06 | 0.50 | 0.00 |

VASP's levels round the last filled one were these, in eV.

```
 spin component 1
 k-point     1 :       0.2300   -0.2300   -0.2080
  band No.  band energies     occupation
    405      -2.2698      1.00000
    406      -2.1949      1.00000
    407      -2.1140      1.00000
    408      -2.0383      1.00000
    409      -0.9713      1.00000
    410      -0.4947      1.00000
    411       3.8920      0.00000
    412       4.7143      0.00000
    413       4.7564      0.00000
    414       4.7866      0.00000
    415       4.7966      0.00000
    416       4.8040      0.00000
 spin component 2
 k-point     1 :       0.2300   -0.2300   -0.2080
  band No.  band energies     occupation
    397      -2.2646      1.00000
    398      -2.1750      1.00000
    399      -2.1016      1.00000
    400      -2.0349      1.00000
    401      -0.9681      1.00000
    402      -0.4932      1.00000
    403       3.4017      0.00000
    404       3.4243      0.00000
    405       3.6373      0.00000
    406       3.7647      0.00000
    407       3.7745      0.00000
    408       3.8991      0.00000
```

The mean potential at the atoms differs from the perfect cell's so that +0.194 eV is added to each, and the perfect cell's highest filled level, −0.553 eV, is taken away. The shares are from VASP's projections on the atoms.

| Spin | Band | Level (eV) | Filling | Atoms spanned | Largest shares |
|---|---|---|---|---|---|
| up | 410 | 0.25 | 1.00 | 5 | Ge78 39%, Ge82 12%, F8 9% |
| up | 411 | 4.64 | 0.00 | 4.3 | Ge87 44%, F4 10%, F66 10% |
| down | 402 | 0.25 | 1.00 | 5 | Ge78 39%, Ge82 12%, F8 9% |
| down | 403 | 4.15 | 0.00 | 1 | Yb97 100% |

E_defect − E_perfect = −1100.7045 − (−1116.4213) = 15.717 eV.

The error bar lacks the part for the sampling of k, which wasn't measured. The error bar is √(0.000² + 0.008²), which is rounded to 0.01 eV.

Against the pure elements, with E_F = 0, E_f = 15.717 + (−13.785) = 1.93 ± 0.01 eV. It becomes 1.93 + (0.02) = 1.96 eV when fixed by the rival phases. The first start shown for this charge has a formation energy lower by 0.215 eV, and that one counts.

##### Charge −1

VASP printed this energy after each step of the relaxation, in eV, and then these last iterations.

```
   1 F= -.10932175E+04 E0= -.10932175E+04  d E =-.809082E-11  mag=     9.0000
   1 F= -.10950607E+04 E0= -.10950606E+04  d E =-.109506E+04  mag=     9.0000
   2 F= -.10954366E+04 E0= -.10954366E+04  d E =-.109544E+04  mag=     9.0000
   3 F= -.10965060E+04 E0= -.10965060E+04  d E =-.109651E+04  mag=     9.0000
   4 F= -.10973407E+04 E0= -.10973407E+04  d E =-.109734E+04  mag=     9.0000
   5 F= -.10974000E+04 E0= -.10974000E+04  d E =-.109740E+04  mag=     9.0000
   6 F= -.10976927E+04 E0= -.10976927E+04  d E =-.109769E+04  mag=     9.0000
   7 F= -.10977092E+04 E0= -.10977092E+04  d E =-.109771E+04  mag=     9.0000
   8 F= -.10979236E+04 E0= -.10979236E+04  d E =-.109792E+04  mag=     9.0000
   9 F= -.10978174E+04 E0= -.10978174E+04  d E =-.109782E+04  mag=     9.0000
  10 F= -.10979698E+04 E0= -.10979698E+04  d E =-.109797E+04  mag=     9.0000
  11 F= -.10978953E+04 E0= -.10978953E+04  d E =-.109790E+04  mag=     9.0000
  12 F= -.10979883E+04 E0= -.10979883E+04  d E =-.109799E+04  mag=     9.0000
  13 F= -.10979571E+04 E0= -.10979571E+04  d E =-.109796E+04  mag=     9.0000
  14 F= -.10979981E+04 E0= -.10979981E+04  d E =-.109800E+04  mag=     9.0000
  15 F= -.10979533E+04 E0= -.10979533E+04  d E =-.109795E+04  mag=     9.0000
  16 F= -.10980100E+04 E0= -.10980100E+04  d E =-.109801E+04  mag=     9.0000
  17 F= -.10979533E+04 E0= -.10979533E+04  d E =-.109795E+04  mag=     9.0000
  18 F= -.10980143E+04 E0= -.10980143E+04  d E =-.109801E+04  mag=     9.0000
  19 F= -.10980166E+04 E0= -.10980166E+04  d E =-.109802E+04  mag=     9.0000
  20 F= -.10979998E+04 E0= -.10979998E+04  d E =-.109800E+04  mag=     9.0000
  21 F= -.10979947E+04 E0= -.10979947E+04  d E =-.109799E+04  mag=     9.0000
  22 F= -.10980264E+04 E0= -.10980264E+04  d E =-.109803E+04  mag=     9.0000
  23 F= -.10969545E+04 E0= -.10969545E+04  d E =-.109695E+04  mag=     9.0000
  24 F= -.10980289E+04 E0= -.10980289E+04  d E =-.109803E+04  mag=     9.0000
  25 F= -.10979920E+04 E0= -.10979920E+04  d E =-.109799E+04  mag=     9.0000
  26 F= -.10980354E+04 E0= -.10980354E+04  d E =-.109804E+04  mag=     9.0000
  27 F= -.10980479E+04 E0= -.10980479E+04  d E =-.109805E+04  mag=     9.0000
  28 F= -.10980134E+04 E0= -.10980134E+04  d E =-.109801E+04  mag=     9.0000
  29 F= -.10980569E+04 E0= -.10980569E+04  d E =-.109806E+04  mag=     9.0000
  30 F= -.10980814E+04 E0= -.10980814E+04  d E =-.109808E+04  mag=     9.0000
  31 F= -.10980915E+04 E0= -.10980915E+04  d E =-.109809E+04  mag=     9.0000
  32 F= -.10981255E+04 E0= -.10981255E+04  d E =-.109813E+04  mag=     9.0000
  33 F= -.10974571E+04 E0= -.10974571E+04  d E =-.109746E+04  mag=     9.0000
  34 F= -.10981435E+04 E0= -.10981435E+04  d E =-.109814E+04  mag=     9.0000
  35 F= -.10981888E+04 E0= -.10981888E+04  d E =-.109819E+04  mag=     9.0000
  36 F= -.10982758E+04 E0= -.10982758E+04  d E =-.109828E+04  mag=     9.0000
  37 F= -.10983234E+04 E0= -.10983234E+04  d E =-.109832E+04  mag=     9.0000
  38 F= -.10977699E+04 E0= -.10977699E+04  d E =-.109777E+04  mag=     9.0000
  39 F= -.10983814E+04 E0= -.10983814E+04  d E =-.109838E+04  mag=     9.0000
  40 F= -.10984135E+04 E0= -.10984135E+04  d E =-.109841E+04  mag=     9.0000
  41 F= -.10982429E+04 E0= -.10982429E+04  d E =-.109824E+04  mag=     9.0000
  42 F= -.10984219E+04 E0= -.10984219E+04  d E =-.109842E+04  mag=     9.0000
  43 F= -.10984664E+04 E0= -.10984664E+04  d E =-.109847E+04  mag=     9.0000
  44 F= -.10985342E+04 E0= -.10985342E+04  d E =-.109853E+04  mag=     9.0000
  45 F= -.10985709E+04 E0= -.10985709E+04  d E =-.109857E+04  mag=     9.0000
  46 F= -.10984944E+04 E0= -.10984944E+04  d E =-.109849E+04  mag=     9.0000
  47 F= -.10985879E+04 E0= -.10985879E+04  d E =-.109859E+04  mag=     9.0000
  48 F= -.10985978E+04 E0= -.10985978E+04  d E =-.109860E+04  mag=     9.0000
  49 F= -.10985682E+04 E0= -.10985682E+04  d E =-.109857E+04  mag=     9.0000
  50 F= -.10986060E+04 E0= -.10986060E+04  d E =-.109861E+04  mag=     9.0000
  51 F= -.10986058E+04 E0= -.10986058E+04  d E =-.109861E+04  mag=     9.0000
  52 F= -.10985586E+04 E0= -.10985586E+04  d E =-.109856E+04  mag=     9.0000
  53 F= -.10986175E+04 E0= -.10986175E+04  d E =-.109862E+04  mag=     9.0000
  54 F= -.10985856E+04 E0= -.10985856E+04  d E =-.109859E+04  mag=     9.0000
  55 F= -.10986312E+04 E0= -.10986312E+04  d E =-.109863E+04  mag=     9.0000
  56 F= -.10986270E+04 E0= -.10986270E+04  d E =-.109863E+04  mag=     9.0000
  57 F= -.10985513E+04 E0= -.10985513E+04  d E =-.109855E+04  mag=     9.0000
  58 F= -.10986254E+04 E0= -.10986254E+04  d E =-.109863E+04  mag=     9.0000
  59 F= -.10986177E+04 E0= -.10986177E+04  d E =-.109862E+04  mag=     9.0000
   1 F= -.10986213E+04 E0= -.10986213E+04  d E =-.950193E-14  mag=     9.0000

       N       E                     dE             d eps       ncg     rms          rms(c)
DAV:   1    -0.109862112860E+04   -0.10986E+04   -0.22271E-03  1016   0.442E-01    0.107E-01
DAV:   2    -0.109862122399E+04   -0.95386E-04   -0.87313E-04   968   0.165E-01    0.324E-01
DAV:   3    -0.109862125915E+04   -0.35163E-04   -0.28236E-04   944   0.100E-01
   1 F= -.10986213E+04 E0= -.10986213E+04  d E =-.950193E-14  mag=     9.0000

  free  energy   TOTEN  =     -1098.62125915 eV
  energy  without entropy=    -1098.62125915  energy(sigma->0) =    -1098.62125915
```

It has 3 holes more than the nominal charges would give. It started from the perfect crystal's positions, with the bonds round one or two ions bent to hold the extra charge, slightly shaken. In 61 steps F fell by 5.40 eV, E0 ended at −1098.6213 eV, and the largest force ended at 0.392 eV/Å. The relaxation hadn't ended, with about 0.10 eV still to gain, so the energy is an upper bound. The cell's moment is 9.00 μB, against 8.00 without the defect.

Its atoms are F 1 to 76, Ge 77 to 87, La 88 to 91 and Yb 92 to 99. These are the relaxed atoms nearest to the defect, and any others that moved far, with the moments that VASP found in their spheres.

| Atom | From the defect (Å) | Offset x, y, z (Å) | Moved (Å) | Moment (μB) |
|---|---|---|---|---|
| F40 | 2.25 | −0.32 −1.90 −1.17 | 0.93 | 0.11 |
| F46 | 2.38 | −0.88 −1.74 1.37 | 0.68 | 0.04 |
| F31 | 2.47 | −0.34 1.64 −1.81 | 0.05 | 0.00 |
| F11 | 3.11 | −0.09 1.11 2.90 | 0.15 | 0.00 |
| Ge87 | 3.14 | −0.61 −3.07 0.22 | 0.52 | 0.42 |
| F47 | 3.19 | −2.30 1.42 1.70 | 0.35 | 0.00 |
| F67 | 3.22 | 3.18 −0.50 −0.07 | 0.11 | 0.00 |
| F10 | 3.35 | −3.20 −0.73 0.71 | 1.76 | 0.00 |
| F6 | 3.47 | 2.67 1.74 1.36 | 0.07 | 0.00 |
| F76 | 3.50 | 2.29 −1.70 2.02 | 0.05 | 0.00 |
| F71 | 3.54 | 1.18 −3.32 0.36 | 0.35 | 0.04 |
| F21 | 3.68 | −3.08 0.27 −2.00 | 0.20 | 0.00 |
| F4 | 3.93 | −2.87 −2.40 −1.23 | 0.16 | 0.02 |
| Yb92 | 3.94 | −3.78 1.09 −0.09 | 0.22 | 0.98 |
| F65 | 4.27 | −2.95 3.09 −0.17 | 0.31 | 0.00 |
| F14 | 4.74 | −3.17 −3.09 1.68 | 0.46 | 0.01 |
| F29 | 5.38 | −5.33 −0.49 −0.46 | 0.65 | 0.00 |

VASP's levels round the last filled one were these, in eV.

```
 spin component 1
 k-point     1 :       0.2300   -0.2300   -0.2080
  band No.  band energies     occupation
    406      -2.1021      1.00000
    407      -1.9515      1.00000
    408      -1.8800      1.00000
    409      -1.1255      1.00000
    410      -0.5622      1.00000
    411      -0.3291      1.00000
    412       4.6804      0.00000
    413       4.7829      0.00000
    414       4.8158      0.00000
    415       4.8492      0.00000
    416       4.8557      0.00000
    417       4.8664      0.00000
 spin component 2
 k-point     1 :       0.2300   -0.2300   -0.2080
  band No.  band energies     occupation
    397      -2.1209      1.00000
    398      -2.0814      1.00000
    399      -1.9331      1.00000
    400      -1.8628      1.00000
    401      -1.1216      1.00000
    402      -0.5491      1.00000
    403       1.5155      0.00000
    404       3.1824      0.00000
    405       3.3431      0.00000
    406       3.5478      0.00000
    407       3.6560      0.00000
    408       3.7975      0.00000
```

The mean potential at the atoms differs from the perfect cell's so that +0.163 eV is added to each, and the perfect cell's highest filled level, −0.553 eV, is taken away. The shares are from VASP's projections on the atoms.

| Spin | Band | Level (eV) | Filling | Atoms spanned | Largest shares |
|---|---|---|---|---|---|
| up | 410 | 0.15 | 1.00 | 5.2 | Ge78 39%, F48 9%, F29 9% |
| up | 411 | 0.39 | 1.00 | 3.8 | Ge87 46%, F40 13%, F66 13% |
| up | 412 | 5.40 | 0.00 | 17.1 | Ge79 13%, La90 12%, La88 11% |
| down | 402 | 0.17 | 1.00 | 4.7 | Ge78 41%, F48 10%, F29 10% |
| down | 403 | 2.23 | 0.00 | 3 | Ge87 54%, F40 13%, F66 12% |
| down | 404 | 3.90 | 0.00 | 1 | Yb97 99% |

VASP's potentials at the atoms were these, in eV.

```
       1 -83.1262       2 -82.9136       3 -83.0352       4 -81.8940       5 -82.9799
       6 -82.2801       7 -83.0469       8 -83.1017       9 -83.2134      10 -81.4999
      11 -83.3872      12 -82.8295      13 -83.4382      14 -81.9323      15 -81.6541
      16 -82.7830      17 -83.2965      18 -83.1604      19 -83.3757      20 -82.9371
      21 -82.5174      22 -82.9574      23 -82.2621      24 -83.0048      25 -83.0112
      26 -82.8625      27 -81.6822      28 -83.3232      29 -81.7399      30 -83.0217
      31 -82.0650      32 -83.0668      33 -83.0161      34 -81.9864      35 -82.9971
      36 -83.4635      37 -83.4739      38 -83.1181      39 -83.3949      40 -82.9767
      41 -83.0767      42 -82.0225      43 -82.9176      44 -82.5798      45 -83.2436
      46 -83.0812      47 -82.9726      48 -82.7409      49 -83.5924      50 -83.0991
      51 -83.3388      52 -82.3942      53 -81.5675      54 -82.8064      55 -83.1366
      56 -83.3715      57 -83.2293      58 -82.9389      59 -82.2059      60 -82.9357
      61 -82.1729      62 -83.0650      63 -83.2239      64 -82.9878      65 -81.9823
      66 -83.1252      67 -82.0743      68 -82.9729      69 -82.6013      70 -83.2012
      71 -83.5466      72 -82.0153      73 -83.1592      74 -83.1689      75 -83.3862
      76 -83.0787      77 -40.4881      78 -39.2623      79 -40.8051      80 -40.2242
      81 -40.6789      82 -39.5189      83 -40.6466      84 -40.6621      85 -40.3178
      86 -40.6216      87 -40.3643      88-107.7585      89-107.4536      90-107.7180
      91-107.4664      92 -43.4292      93 -44.2669      94 -43.3909      95 -43.9581
      96 -43.4295      97 -44.4280      98 -43.7826      99 -44.0496
```

The point-charge model gives +0.242 eV for the images. Beyond 5.04 Å the 59 far atoms' potentials differ from the model's by +0.101 V, with a scatter of 0.154 V. So E_corr = 0.242 − (−1)(0.101) = +0.343 eV.

E_defect − E_perfect = −1098.6213 − (−1116.4213) = 17.800 eV.

With the second sampling of k the same atoms gave this.

```
   1 F= -.10987265E+04 E0= -.10987265E+04  d E =-.785490E-12  mag=     9.0000
```

There the difference is −1098.7265 − (−1116.3927) = 17.666 eV. The error bar is √(0.134² + 0.154² + 0.104²), which is rounded to 0.23 eV.

Against the pure elements, with E_F = 0, E_f = 17.800 + (0.343) + (−13.785) + (−1)(−0.464) = 4.82 ± 0.23 eV. It becomes 4.82 + (0.02) = 4.85 eV when fixed by the rival phases.

##### Charge −2

VASP printed this energy after each step of the relaxation, in eV, and then these last iterations.

```
   1 F= -.10924120E+04 E0= -.10924104E+04  d E =-.319679E-02  mag=     8.0000
   1 F= -.10954428E+04 E0= -.10954428E+04  d E =-.109544E+04  mag=     8.0000
   2 F= -.10960731E+04 E0= -.10960731E+04  d E =-.109607E+04  mag=     8.0000
   3 F= -.10963562E+04 E0= -.10963562E+04  d E =-.109636E+04  mag=     8.0000
   4 F= -.10967334E+04 E0= -.10967334E+04  d E =-.109673E+04  mag=     8.0000
   5 F= -.10969447E+04 E0= -.10969447E+04  d E =-.109694E+04  mag=     8.0000
   6 F= -.10970655E+04 E0= -.10970655E+04  d E =-.109707E+04  mag=     8.0000
   7 F= -.10968301E+04 E0= -.10968301E+04  d E =-.109683E+04  mag=     8.0000
   8 F= -.10971642E+04 E0= -.10971642E+04  d E =-.109716E+04  mag=     8.0000
   9 F= -.10971995E+04 E0= -.10971995E+04  d E =-.109720E+04  mag=     8.0000
  10 F= -.10972604E+04 E0= -.10972604E+04  d E =-.109726E+04  mag=     8.0000
  11 F= -.10972845E+04 E0= -.10972845E+04  d E =-.109728E+04  mag=     8.0000
  12 F= -.10973436E+04 E0= -.10973436E+04  d E =-.109734E+04  mag=     8.0000
  13 F= -.10974275E+04 E0= -.10974275E+04  d E =-.109743E+04  mag=     8.0000
  14 F= -.10975886E+04 E0= -.10975886E+04  d E =-.109759E+04  mag=     8.0000
  15 F= -.10977297E+04 E0= -.10977297E+04  d E =-.109773E+04  mag=     8.0000
  16 F= -.10976610E+04 E0= -.10976610E+04  d E =-.109766E+04  mag=     8.0000
  17 F= -.10978278E+04 E0= -.10978278E+04  d E =-.109783E+04  mag=     8.0000
  18 F= -.10978703E+04 E0= -.10978703E+04  d E =-.109787E+04  mag=     8.0000
  19 F= -.10979121E+04 E0= -.10979121E+04  d E =-.109791E+04  mag=     8.0000
  20 F= -.10979211E+04 E0= -.10979211E+04  d E =-.109792E+04  mag=     8.0000
  21 F= -.10979544E+04 E0= -.10979544E+04  d E =-.109795E+04  mag=     8.0000
  22 F= -.10978158E+04 E0= -.10978158E+04  d E =-.109782E+04  mag=     8.0000
  23 F= -.10979837E+04 E0= -.10979837E+04  d E =-.109798E+04  mag=     8.0000
  24 F= -.10979908E+04 E0= -.10979908E+04  d E =-.109799E+04  mag=     8.0000
  25 F= -.10979379E+04 E0= -.10979379E+04  d E =-.109794E+04  mag=     8.0000
  26 F= -.10980130E+04 E0= -.10980130E+04  d E =-.109801E+04  mag=     8.0000
  27 F= -.10980023E+04 E0= -.10980023E+04  d E =-.109800E+04  mag=     8.0000
  28 F= -.10980255E+04 E0= -.10980255E+04  d E =-.109803E+04  mag=     8.0000
  29 F= -.10978062E+04 E0= -.10978062E+04  d E =-.109781E+04  mag=     8.0000
  30 F= -.10980306E+04 E0= -.10980306E+04  d E =-.109803E+04  mag=     8.0000
  31 F= -.10979399E+04 E0= -.10979399E+04  d E =-.109794E+04  mag=     8.0000
  32 F= -.10980344E+04 E0= -.10980344E+04  d E =-.109803E+04  mag=     8.0000
  33 F= -.10980104E+04 E0= -.10980104E+04  d E =-.109801E+04  mag=     8.0000
  34 F= -.10980394E+04 E0= -.10980394E+04  d E =-.109804E+04  mag=     8.0000
  35 F= -.10980378E+04 E0= -.10980378E+04  d E =-.109804E+04  mag=     8.0000
  36 F= -.10979616E+04 E0= -.10979616E+04  d E =-.109796E+04  mag=     8.0000
  37 F= -.10980358E+04 E0= -.10980358E+04  d E =-.109804E+04  mag=     8.0000
  38 F= -.10980350E+04 E0= -.10980350E+04  d E =-.109803E+04  mag=     8.0000
  39 F= -.10978720E+04 E0= -.10978720E+04  d E =-.109787E+04  mag=     8.0000
   1 F= -.10980431E+04 E0= -.10980431E+04  d E =-.210007E-11  mag=     8.0000
   1 F= -.10980413E+04 E0= -.10980413E+04  d E =-.514945E-18  mag=     8.0000

       N       E                     dE             d eps       ncg     rms          rms(c)
DAV:   1    -0.109804117813E+04   -0.10980E+04   -0.17158E-03  1040   0.330E-01    0.220E-01
DAV:   2    -0.109804123563E+04   -0.57504E-04   -0.56560E-04   984   0.135E-01    0.216E-01
DAV:   3    -0.109804126005E+04   -0.24416E-04   -0.24293E-04   928   0.890E-02
   1 F= -.10980413E+04 E0= -.10980413E+04  d E =-.514945E-18  mag=     8.0000

  free  energy   TOTEN  =     -1098.04126005 eV
  energy  without entropy=    -1098.04126005  energy(sigma->0) =    -1098.04126005
```

It has 2 holes more than the nominal charges would give. It started from the perfect crystal's positions, with the bonds round one or two ions bent to hold the extra charge, slightly shaken. In 42 steps F fell by 5.63 eV, E0 ended at −1098.0413 eV, and the largest force ended at 0.808 eV/Å. The cell's moment is 8.00 μB, against 8.00 without the defect.

Its atoms are F 1 to 76, Ge 77 to 87, La 88 to 91 and Yb 92 to 99. These are the relaxed atoms nearest to the defect, and any others that moved far, with the moments that VASP found in their spheres.

| Atom | From the defect (Å) | Offset x, y, z (Å) | Moved (Å) | Moment (μB) |
|---|---|---|---|---|
| F40 | 2.10 | −0.37 −1.68 −1.20 | 0.74 | 0.00 |
| F31 | 2.50 | −0.35 1.65 −1.84 | 0.05 | 0.00 |
| F46 | 2.61 | −0.96 −1.99 1.38 | 0.78 | 0.00 |
| F47 | 3.13 | −2.28 1.33 1.68 | 0.41 | 0.00 |
| F11 | 3.13 | −0.07 1.10 2.93 | 0.20 | 0.00 |
| F67 | 3.26 | 3.22 −0.49 −0.06 | 0.16 | 0.00 |
| Ge87 | 3.27 | −0.63 −3.21 0.00 | 0.41 | 0.00 |
| F10 | 3.40 | −3.23 −0.78 0.74 | 1.81 | 0.00 |
| F71 | 3.42 | 1.27 −3.16 0.38 | 0.42 | 0.00 |
| F6 | 3.52 | 2.71 1.78 1.36 | 0.11 | 0.00 |
| F76 | 3.57 | 2.41 −1.62 2.08 | 0.14 | 0.00 |
| F21 | 3.71 | −3.11 0.31 −2.01 | 0.17 | 0.00 |
| La91 | 3.89 | −1.82 −1.43 −3.13 | 0.14 | 0.00 |
| F18 | 3.94 | −1.95 −0.59 3.38 | 0.11 | 0.00 |
| F65 | 4.26 | −2.95 3.06 −0.15 | 0.32 | 0.00 |
| F14 | 4.83 | −3.25 −3.13 1.73 | 0.54 | 0.00 |
| F66 | 4.91 | −0.75 −4.31 2.24 | 0.35 | 0.00 |
| F29 | 5.40 | −5.36 −0.51 −0.45 | 0.66 | 0.00 |

VASP's levels round the last filled one were these, in eV.

```
 spin component 1
 k-point     1 :       0.2300   -0.2300   -0.2080
  band No.  band energies     occupation
    406      -1.8825      1.00000
    407      -1.7859      1.00000
    408      -1.7444      1.00000
    409      -1.1690      1.00000
    410      -0.6314      1.00000
    411      -0.0138      1.00000
    412       4.6350      0.00000
    413       4.6584      0.00000
    414       4.6871      0.00000
    415       4.7140      0.00000
    416       4.7391      0.00000
    417       4.7570      0.00000
 spin component 2
 k-point     1 :       0.2300   -0.2300   -0.2080
  band No.  band energies     occupation
    398      -1.8774      1.00000
    399      -1.7806      1.00000
    400      -1.7375      1.00000
    401      -1.1659      1.00000
    402      -0.6291      1.00000
    403      -0.0122      1.00000
    404       3.1643      0.00000
    405       3.4433      0.00000
    406       3.5085      0.00000
    407       3.8597      0.00000
    408       3.8681      0.00000
    409       4.0652      0.00000
```

The mean potential at the atoms differs from the perfect cell's so that +0.133 eV is added to each, and the perfect cell's highest filled level, −0.553 eV, is taken away. The shares are from VASP's projections on the atoms.

| Spin | Band | Level (eV) | Filling | Atoms spanned | Largest shares |
|---|---|---|---|---|---|
| up | 411 | 0.67 | 1.00 | 3.2 | Ge87 51%, F40 14%, F46 12% |
| up | 412 | 5.32 | 0.00 | 4.8 | La88 44%, Ge84 7%, Ge83 5% |
| down | 403 | 0.67 | 1.00 | 3.2 | Ge87 51%, F40 14%, F46 12% |
| down | 404 | 3.85 | 0.00 | 1 | Yb97 100% |

VASP's potentials at the atoms were these, in eV.

```
       1 -82.8388       2 -82.9766       3 -83.0003       4 -82.0556       5 -82.9212
       6 -82.1918       7 -82.9744       8 -83.1780       9 -83.2155      10 -81.4287
      11 -83.6759      12 -82.8361      13 -83.2496      14 -81.4144      15 -81.6216
      16 -83.0176      17 -83.1602      18 -83.0024      19 -83.4919      20 -83.2650
      21 -82.5283      22 -83.1717      23 -81.7088      24 -83.0343      25 -82.5926
      26 -82.9826      27 -81.7832      28 -83.3163      29 -81.7673      30 -83.0540
      31 -82.1571      32 -82.9845      33 -83.0009      34 -82.1129      35 -82.9418
      36 -83.5954      37 -83.2157      38 -82.8631      39 -83.4743      40 -81.9839
      41 -83.2621      42 -81.9209      43 -83.0121      44 -82.4720      45 -83.4706
      46 -81.9596      47 -82.9841      48 -82.8116      49 -83.6145      50 -83.3375
      51 -83.6012      52 -82.4811      53 -81.6578      54 -83.0400      55 -83.1534
      56 -83.5471      57 -83.0830      58 -83.0537      59 -82.3374      60 -83.3031
      61 -82.2831      62 -83.3300      63 -83.3800      64 -83.1195      65 -81.8920
      66 -82.0995      67 -82.2461      68 -82.9859      69 -82.7664      70 -83.1817
      71 -82.5827      72 -82.0543      73 -83.3750      74 -83.3384      75 -83.3764
      76 -83.1539      77 -40.4443      78 -39.3799      79 -40.8594      80 -40.4177
      81 -40.4868      82 -39.5966      83 -40.8699      84 -40.7211      85 -40.4950
      86 -40.7142      87 -38.6451      88-107.9269      89-107.5406      90-107.4395
      91-107.4250      92 -43.5093      93 -43.7873      94 -43.2095      95 -44.1298
      96 -43.5580      97 -44.4823      98 -43.7638      99 -44.1874
```

The point-charge model gives +0.969 eV for the images. Beyond 5.04 Å the 59 far atoms' potentials differ from the model's by +0.030 V, with a scatter of 0.242 V. So E_corr = 0.969 − (−2)(0.030) = +1.029 eV.

E_defect − E_perfect = −1098.0413 − (−1116.4213) = 18.380 eV.

With the second sampling of k the same atoms gave this.

```
   1 F= -.10979587E+04 E0= -.10979587E+04  d E =-.124840E-19  mag=     8.0000
```

There the difference is −1097.9587 − (−1116.3927) = 18.434 eV. The error bar is √(0.054² + 0.484² + 0.008²), which is rounded to 0.49 eV.

Against the pure elements, with E_F = 0, E_f = 18.380 + (1.029) + (−13.785) + (−2)(−0.464) = 6.55 ± 0.49 eV. It becomes 6.55 + (0.02) = 6.58 eV when fixed by the rival phases.

##### Its transition levels

Its lowest states cross where E_F = (6.55 − (1.72))/2 = 2.42 eV, from 0 to −2. This leaves out charges −4, −3 and +1, for which no run reached a usable energy, and which could add a level or replace one.

#### The Ge interstitial, from void 6

##### Charge +4

VASP printed this energy after each step of the relaxation, in eV, and then these last iterations.

```
   1 F= -.11307771E+04 E0= -.11307771E+04  d E =-.499675E-07  mag=     8.0000
   1 F= -.11310539E+04 E0= -.11310539E+04  d E =-.113105E+04  mag=     8.0000
   2 F= -.11327569E+04 E0= -.11327569E+04  d E =-.113276E+04  mag=     8.0000
   3 F= -.11325640E+04 E0= -.11325640E+04  d E =-.113256E+04  mag=     8.0000
   4 F= -.11331979E+04 E0= -.11331979E+04  d E =-.113320E+04  mag=     8.0000
   5 F= -.11331895E+04 E0= -.11331895E+04  d E =-.113319E+04  mag=     8.0000
   6 F= -.11334262E+04 E0= -.11334262E+04  d E =-.113343E+04  mag=     8.0000
   7 F= -.11334395E+04 E0= -.11334395E+04  d E =-.113344E+04  mag=     8.0000
   8 F= -.11335091E+04 E0= -.11335091E+04  d E =-.113351E+04  mag=     8.0000
   9 F= -.11334930E+04 E0= -.11334930E+04  d E =-.113349E+04  mag=     8.0000
  10 F= -.11335401E+04 E0= -.11335401E+04  d E =-.113354E+04  mag=     8.0000
  11 F= -.11333958E+04 E0= -.11333958E+04  d E =-.113340E+04  mag=     8.0000
  12 F= -.11335676E+04 E0= -.11335676E+04  d E =-.113357E+04  mag=     8.0000
  13 F= -.11335265E+04 E0= -.11335265E+04  d E =-.113353E+04  mag=     8.0000
  14 F= -.11335777E+04 E0= -.11335777E+04  d E =-.113358E+04  mag=     8.0000
  15 F= -.11335779E+04 E0= -.11335779E+04  d E =-.113358E+04  mag=     8.0000
  16 F= -.11334844E+04 E0= -.11334844E+04  d E =-.113348E+04  mag=     8.0000
  17 F= -.11335891E+04 E0= -.11335891E+04  d E =-.113359E+04  mag=     8.0000
  18 F= -.11335658E+04 E0= -.11335658E+04  d E =-.113357E+04  mag=     8.0000
  19 F= -.11336150E+04 E0= -.11336150E+04  d E =-.113362E+04  mag=     8.0000
  20 F= -.11335914E+04 E0= -.11335914E+04  d E =-.113359E+04  mag=     8.0000
  21 F= -.11336245E+04 E0= -.11336245E+04  d E =-.113362E+04  mag=     8.0000
  22 F= -.11336021E+04 E0= -.11336021E+04  d E =-.113360E+04  mag=     8.0000
  23 F= -.11336270E+04 E0= -.11336270E+04  d E =-.113363E+04  mag=     8.0000
  24 F= -.11336242E+04 E0= -.11336242E+04  d E =-.113362E+04  mag=     8.0000
  25 F= -.11334011E+04 E0= -.11334011E+04  d E =-.113340E+04  mag=     8.0000
  26 F= -.11336164E+04 E0= -.11336164E+04  d E =-.113362E+04  mag=     8.0000
  27 F= -.11335985E+04 E0= -.11335985E+04  d E =-.113360E+04  mag=     8.0000
  28 F= -.11335750E+04 E0= -.11335750E+04  d E =-.113358E+04  mag=     8.0000
   1 F= -.11335793E+04 E0= -.11335793E+04  d E =-.106340E-12  mag=     8.0000
   1 F= -.11336307E+04 E0= -.11336307E+04  d E =-.122482E-41  mag=     8.0000

       N       E                     dE             d eps       ncg     rms          rms(c)
DAV:   1    -0.113363068259E+04   -0.11336E+04   -0.23493E-03  1048   0.370E-01    0.110E-01
DAV:   2    -0.113363067987E+04    0.27252E-05   -0.10910E-03   960   0.179E-01    0.137E-01
DAV:   3    -0.113363071211E+04   -0.32247E-04   -0.44887E-04   960   0.123E-01
   1 F= -.11336307E+04 E0= -.11336307E+04  d E =-.122482E-41  mag=     8.0000

  free  energy   TOTEN  =     -1133.63071211 eV
  energy  without entropy=    -1133.63071211  energy(sigma->0) =    -1133.63071211
```

At this charge every ion could keep its nominal one. It started from PET-OMat's structure, slightly shaken. In 31 steps F fell by 2.85 eV, E0 ended at −1133.6307 eV, and the largest force ended at 0.095 eV/Å. The cell's moment is 8.00 μB, against 8.00 without the defect.

Its atoms are F 1 to 76, Ge 77 to 89, La 90 to 93 and Yb 94 to 101. These are the relaxed atoms nearest to the defect, and any others that moved far, with the moments that VASP found in their spheres.

| Atom | From the defect (Å) | Offset x, y, z (Å) | Moved (Å) | Moment (μB) |
|---|---|---|---|---|
| Ge89 (the defect's) | 0.00 | 0.00 0.00 0.00 |  | −0.19 |
| F71 | 1.82 | 0.92 0.29 1.55 | 0.15 | 0.00 |
| F72 | 1.89 | 0.93 −1.62 −0.31 | 0.32 | −0.04 |
| F50 | 1.96 | 1.53 1.00 −0.70 | 0.20 | −0.04 |
| F40 | 2.68 | −0.63 2.59 −0.33 | 0.12 | 0.00 |
| Ge88 | 2.70 | −2.08 0.58 1.62 | 1.20 | −0.30 |
| F60 | 2.77 | −2.19 −0.08 −1.69 | 0.11 | −0.01 |
| F73 | 3.05 | −0.15 1.56 −2.61 | 0.08 | −0.01 |
| F64 | 3.13 | −0.63 −1.91 −2.40 | 0.19 | 0.00 |
| F69 | 3.18 | −2.18 −2.28 −0.37 | 0.24 | 0.07 |
| F62 | 3.20 | 1.41 −0.32 −2.86 | 0.05 | 0.00 |
| F46 | 3.22 | −1.22 2.04 2.16 | 0.31 | −0.03 |
| Ge83 | 3.39 | 1.62 1.48 −2.58 | 0.12 | 0.00 |
| F44 | 3.46 | 0.68 −2.29 2.51 | 0.13 | 0.01 |
| F4 | 3.59 | −3.26 1.46 0.36 | 0.35 | −0.07 |
| Ge84 | 4.11 | −0.42 3.97 0.95 | 0.36 | 0.00 |
| Ge78 | 4.44 | −1.98 −3.86 0.96 | 0.31 | 0.43 |
| F10 | 4.69 | −2.29 3.99 0.90 | 0.36 | 0.00 |
| F7 | 5.17 | −4.51 1.31 −2.17 | 0.40 | 0.00 |
| F52 | 5.51 | 4.59 1.24 2.78 | 0.31 | 0.00 |
| Yb96 | 5.62 | −5.34 1.17 1.33 | 0.34 | 0.98 |
| F8 | 6.04 | −1.85 −5.41 1.96 | 0.66 | 0.09 |

These pairs are much closer than any of their kind in the perfect crystal: Ge–Ge at 2.70 Å.

VASP's levels round the last filled one were these, in eV.

```
 spin component 1
 k-point     1 :       0.2300   -0.2300   -0.2080
  band No.  band energies     occupation
    407      -1.8486      1.00000
    408      -1.8349      1.00000
    409      -1.6665      1.00000
    410      -1.2670      1.00000
    411      -0.7760      1.00000
    412      -0.7218      1.00000
    413       1.2412      0.00000
    414       4.5811      0.00000
    415       4.7728      0.00000
    416       4.9950      0.00000
    417       5.0811      0.00000
    418       5.1679      0.00000
 spin component 2
 k-point     1 :       0.2300   -0.2300   -0.2080
  band No.  band energies     occupation
    399      -1.8856      1.00000
    400      -1.8389      1.00000
    401      -1.6537      1.00000
    402      -1.1462      1.00000
    403      -0.7586      1.00000
    404       0.0909      1.00000
    405       0.9748      0.00000
    406       3.6441      0.00000
    407       3.7244      0.00000
    408       3.8144      0.00000
    409       4.0641      0.00000
    410       4.0709      0.00000
```

The mean potential at the atoms differs from the perfect cell's so that −0.058 eV is added to each, and the perfect cell's highest filled level, −0.553 eV, is taken away. The shares are from VASP's projections on the atoms.

| Spin | Band | Level (eV) | Filling | Atoms spanned | Largest shares |
|---|---|---|---|---|---|
| up | 412 | −0.23 | 1.00 | 9.1 | Ge78 21%, Ge84 19%, Ge82 10% |
| up | 413 | 1.74 | 0.00 | 4.9 | Ge88 35%, Ge89 24%, F66 9% |
| down | 404 | 0.59 | 1.00 | 5.4 | Ge88 31%, Ge89 25%, F66 9% |
| down | 405 | 1.47 | 0.00 | 3.1 | Ge78 54%, F8 11%, F69 9% |

VASP's potentials at the atoms were these, in eV.

```
       1 -83.0015       2 -83.4320       3 -82.5808       4 -83.4218       5 -82.7119
       6 -81.5942       7 -82.9231       8 -83.2778       9 -82.4507      10 -82.7796
      11 -82.7027      12 -83.1579      13 -82.7408      14 -83.9854      15 -81.6613
      16 -82.6046      17 -82.4757      18 -82.5796      19 -82.2618      20 -82.3434
      21 -82.2048      22 -82.4142      23 -81.6746      24 -82.5079      25 -82.5217
      26 -82.3877      27 -82.0376      28 -83.0140      29 -82.3066      30 -82.4549
      31 -82.8041      32 -82.3964      33 -83.1912      34 -81.5912      35 -82.5716
      36 -82.4319      37 -82.6796      38 -82.9070      39 -83.2366      40 -82.7803
      41 -82.7167      42 -81.4907      43 -82.6527      44 -81.7809      45 -82.9632
      46 -83.0089      47 -82.9812      48 -83.5796      49 -82.6658      50 -84.3608
      51 -82.6017      52 -82.3500      53 -81.1418      54 -82.3790      55 -82.4056
      56 -82.3362      57 -82.5324      58 -82.4242      59 -81.6056      60 -83.0359
      61 -81.4274      62 -82.8508      63 -82.4021      64 -82.8903      65 -81.9945
      66 -83.1582      67 -81.8890      68 -82.4874      69 -83.2499      70 -82.4562
      71 -83.3993      72 -84.1108      73 -83.0414      74 -83.0048      75 -82.6482
      76 -82.5473      77 -40.1259      78 -40.5358      79 -39.8283      80 -39.8535
      81 -39.9577      82 -39.6538      83 -40.4620      84 -39.1542      85 -40.0575
      86 -40.2117      87 -39.8607      88 -40.3819      89 -40.3932      90-107.0709
      91-106.8076      92-107.2789      93-107.4317      94 -43.5251      95 -43.7914
      96 -43.9494      97 -43.4902      98 -43.1759      99 -43.5354     100 -43.3698
     101 -43.9026
```

F14, 4.6 Å away, lies 1.8 V from the far atoms' median. So the alignment leaves out Yb96.

The point-charge model gives +3.875 eV for the images. Beyond 5.04 Å the 60 remaining far atoms' potentials differ from the model's by +0.069 V, with a scatter of 0.328 V. So E_corr = 3.875 − (+4)(0.069) = +3.597 eV.

E_defect − E_perfect = −1133.6307 − (−1116.4213) = −17.209 eV.

With the second sampling of k the same atoms gave this.

```
   1 F= -.11336510E+04 E0= -.11336510E+04  d E =-.273627E-33  mag=     8.0000
```

There the difference is −1133.6510 − (−1116.3927) = −17.258 eV. The error bar is √(0.049² + 1.312² + 0.004²), which is rounded to 1.31 eV.

Against the pure elements, with E_F = 0, E_f = −17.209 + (3.597) − (−13.785) + (+4)(−0.464) = −1.68 ± 1.31 eV. It becomes −1.68 − (0.02) = −1.71 eV when fixed by the rival phases.

##### Charge +3

VASP printed this energy after each step of the relaxation, in eV, and then these last iterations.

```
   1 F= -.11314207E+04 E0= -.11314189E+04  d E =-.363190E-02  mag=     9.0000
   1 F= -.11316166E+04 E0= -.11316166E+04  d E =-.113162E+04  mag=     9.0000
   2 F= -.11326544E+04 E0= -.11326544E+04  d E =-.113265E+04  mag=     9.0000
   3 F= -.11327860E+04 E0= -.11327860E+04  d E =-.113279E+04  mag=     9.0000
   4 F= -.11332733E+04 E0= -.11332733E+04  d E =-.113327E+04  mag=     9.0000
   5 F= -.11332580E+04 E0= -.11332580E+04  d E =-.113326E+04  mag=     9.0000
   6 F= -.11334411E+04 E0= -.11334411E+04  d E =-.113344E+04  mag=     9.0000
   7 F= -.11334266E+04 E0= -.11334266E+04  d E =-.113343E+04  mag=     9.0000
   8 F= -.11335510E+04 E0= -.11335510E+04  d E =-.113355E+04  mag=     9.0000
   9 F= -.11335089E+04 E0= -.11335089E+04  d E =-.113351E+04  mag=     9.0000
  10 F= -.11335750E+04 E0= -.11335750E+04  d E =-.113357E+04  mag=     9.0000
  11 F= -.11335969E+04 E0= -.11335969E+04  d E =-.113360E+04  mag=     9.0000
  12 F= -.11335470E+04 E0= -.11335470E+04  d E =-.113355E+04  mag=     9.0000
  13 F= -.11336043E+04 E0= -.11336043E+04  d E =-.113360E+04  mag=     9.0000
  14 F= -.11335955E+04 E0= -.11335955E+04  d E =-.113360E+04  mag=     9.0000
  15 F= -.11335049E+04 E0= -.11335049E+04  d E =-.113350E+04  mag=     9.0000
  16 F= -.11336023E+04 E0= -.11336023E+04  d E =-.113360E+04  mag=     9.0000
  17 F= -.11335746E+04 E0= -.11335746E+04  d E =-.113357E+04  mag=     9.0000
  18 F= -.11336121E+04 E0= -.11336121E+04  d E =-.113361E+04  mag=     9.0000
  19 F= -.11336116E+04 E0= -.11336116E+04  d E =-.113361E+04  mag=     9.0000
  20 F= -.11335725E+04 E0= -.11335725E+04  d E =-.113357E+04  mag=     9.0000
  21 F= -.11336134E+04 E0= -.11336134E+04  d E =-.113361E+04  mag=     9.0000
  22 F= -.11335933E+04 E0= -.11335933E+04  d E =-.113359E+04  mag=     9.0000
  23 F= -.11336233E+04 E0= -.11336233E+04  d E =-.113362E+04  mag=     9.0000
  24 F= -.11336146E+04 E0= -.11336146E+04  d E =-.113361E+04  mag=     9.0000
  25 F= -.11335964E+04 E0= -.11335964E+04  d E =-.113360E+04  mag=     9.0000
  26 F= -.11335204E+04 E0= -.11335204E+04  d E =-.113352E+04  mag=     9.0000
  27 F= -.11336110E+04 E0= -.11336110E+04  d E =-.113361E+04  mag=     9.0000
  28 F= -.11335023E+04 E0= -.11335023E+04  d E =-.113350E+04  mag=     9.0000
  29 F= -.11336189E+04 E0= -.11336189E+04  d E =-.113362E+04  mag=     9.0000
  30 F= -.11335907E+04 E0= -.11335907E+04  d E =-.113359E+04  mag=     9.0000
   1 F= -.11335942E+04 E0= -.11335942E+04  d E =-.301223E-55  mag=     9.0000
   1 F= -.11336274E+04 E0= -.11336274E+04  d E =-.545718E-60  mag=     9.0000

       N       E                     dE             d eps       ncg     rms          rms(c)
DAV:   1    -0.113362729467E+04   -0.11336E+04   -0.23336E-03  1072   0.529E-01    0.395E-01
DAV:   2    -0.113362737460E+04   -0.79933E-04   -0.83106E-04   952   0.182E-01    0.393E-01
DAV:   3    -0.113362741534E+04   -0.40738E-04   -0.41306E-04   912   0.115E-01
   1 F= -.11336274E+04 E0= -.11336274E+04  d E =-.545718E-60  mag=     9.0000

  free  energy   TOTEN  =     -1133.62741534 eV
  energy  without entropy=    -1133.62741534  energy(sigma->0) =    -1133.62741534
```

It has 1 electron more than the nominal charges would give. It started from PET-OMat's structure, with the bonds round one or two ions bent to hold the extra charge, slightly shaken. In 33 steps F fell by 2.21 eV, E0 ended at −1133.6274 eV, and the largest force ended at 0.132 eV/Å. The cell's moment is 9.00 μB, against 8.00 without the defect.

Its atoms are F 1 to 76, Ge 77 to 89, La 90 to 93 and Yb 94 to 101. These are the relaxed atoms nearest to the defect, and any others that moved far, with the moments that VASP found in their spheres.

| Atom | From the defect (Å) | Offset x, y, z (Å) | Moved (Å) | Moment (μB) |
|---|---|---|---|---|
| Ge89 (the defect's) | 0.00 | 0.00 0.00 0.00 |  | 0.18 |
| F71 | 1.83 | 0.90 0.30 1.57 | 0.17 | 0.00 |
| F72 | 1.89 | 0.95 −1.61 −0.27 | 0.27 | 0.04 |
| F50 | 1.99 | 1.57 1.03 −0.65 | 0.22 | 0.04 |
| F40 | 2.69 | −0.60 2.61 −0.23 | 0.14 | 0.00 |
| Ge88 | 2.71 | −2.05 0.57 1.68 | 1.16 | 0.30 |
| F60 | 2.80 | −2.15 0.06 −1.79 | 0.15 | 0.01 |
| F73 | 3.03 | −0.10 1.64 −2.54 | 0.07 | 0.01 |
| F69 | 3.06 | −2.22 −2.06 −0.45 | 0.25 | 0.00 |
| F64 | 3.07 | −0.57 −1.83 −2.40 | 0.17 | 0.00 |
| F62 | 3.18 | 1.46 −0.25 −2.82 | 0.09 | 0.00 |
| F46 | 3.26 | −1.20 2.03 2.24 | 0.30 | 0.03 |
| Ge83 | 3.41 | 1.68 1.55 −2.53 | 0.16 | 0.00 |
| F65 | 3.47 | 3.21 −0.81 1.03 | 0.05 | 0.00 |
| F4 | 3.53 | −3.21 1.42 0.41 | 0.36 | 0.07 |
| Ge84 | 4.15 | −0.40 4.00 1.03 | 0.35 | 0.00 |
| F10 | 4.69 | −2.27 3.97 1.02 | 0.30 | 0.00 |
| Yb96 | 5.62 | −5.32 1.17 1.40 | 0.33 | 0.98 |

These pairs are much closer than any of their kind in the perfect crystal: Ge–Ge at 2.71 Å.

VASP's levels round the last filled one were these, in eV.

```
 spin component 1
 k-point     1 :       0.2300   -0.2300   -0.2080
  band No.  band energies     occupation
    408      -1.7315      1.00000
    409      -1.6212      1.00000
    410      -0.9884      1.00000
    411      -0.7938      1.00000
    412      -0.3116      1.00000
    413      -0.0543      1.00000
    414       4.2454      0.00000
    415       4.7338      0.00000
    416       5.0162      0.00000
    417       5.0643      0.00000
    418       5.1287      0.00000
    419       5.1559      0.00000
 spin component 2
 k-point     1 :       0.2300   -0.2300   -0.2080
  band No.  band energies     occupation
    399      -1.8591      1.00000
    400      -1.7209      1.00000
    401      -1.6149      1.00000
    402      -0.9790      1.00000
    403      -0.7888      1.00000
    404      -0.3061      1.00000
    405       1.0865      0.00000
    406       3.6468      0.00000
    407       3.6774      0.00000
    408       3.6846      0.00000
    409       4.0079      0.00000
    410       4.0330      0.00000
```

The mean potential at the atoms differs from the perfect cell's so that −0.081 eV is added to each, and the perfect cell's highest filled level, −0.553 eV, is taken away. The shares are from VASP's projections on the atoms.

| Spin | Band | Level (eV) | Filling | Atoms spanned | Largest shares |
|---|---|---|---|---|---|
| up | 412 | 0.16 | 1.00 | 5.4 | Ge78 35%, Ge82 18%, F8 11% |
| up | 413 | 0.42 | 1.00 | 5.6 | Ge88 31%, Ge89 24%, F66 9% |
| up | 414 | 4.72 | 0.00 | 4.6 | Ge89 33%, Ge88 31%, F14 6% |
| down | 404 | 0.17 | 1.00 | 5.2 | Ge78 36%, Ge82 18%, F8 11% |
| down | 405 | 1.56 | 0.00 | 4.9 | Ge88 36%, Ge89 23%, F66 9% |

VASP's potentials at the atoms were these, in eV.

```
       1 -83.1294       2 -82.2782       3 -82.6478       4 -83.4205       5 -82.4092
       6 -81.6671       7 -82.9529       8 -82.8005       9 -82.4861      10 -82.8991
      11 -82.8766      12 -83.2124      13 -82.8401      14 -84.0911      15 -81.6728
      16 -82.4055      17 -82.5971      18 -82.7102      19 -82.4644      20 -82.3876
      21 -82.2559      22 -82.4338      23 -81.6978      24 -82.5075      25 -82.6786
      26 -82.4310      27 -82.0890      28 -82.8484      29 -82.2938      30 -82.3893
      31 -82.9329      32 -82.5088      33 -82.8831      34 -81.4748      35 -82.6430
      36 -82.5736      37 -82.8209      38 -82.9498      39 -83.2506      40 -82.9385
      41 -82.7635      42 -81.4956      43 -82.7100      44 -81.8630      45 -82.9322
      46 -83.1285      47 -83.0610      48 -82.5296      49 -82.7837      50 -84.3425
      51 -82.7212      52 -82.3107      53 -81.0044      54 -82.4659      55 -82.6029
      56 -82.4323      57 -82.7287      58 -82.3457      59 -81.6980      60 -82.7933
      61 -81.3855      62 -82.9000      63 -82.4767      64 -82.6565      65 -82.0192
      66 -83.3141      67 -81.8734      68 -82.5992      69 -82.1343      70 -82.5432
      71 -83.5083      72 -84.2221      73 -83.0712      74 -83.1374      75 -82.8208
      76 -82.6980      77 -40.1947      78 -38.7971      79 -39.9454      80 -39.9392
      81 -40.0584      82 -39.0871      83 -40.5152      84 -39.3323      85 -40.1907
      86 -39.8202      87 -40.0088      88 -40.5252      89 -40.5047      90-107.0736
      91-106.7197      92-107.2547      93-107.4730      94 -43.5489      95 -43.9478
      96 -43.9419      97 -43.3964      98 -43.1066      99 -43.6137     100 -43.3956
     101 -43.9532
```

F14, 4.6 Å away, lies 2.0 V from the far atoms' median. So the alignment leaves out Yb96.

The point-charge model gives +2.180 eV for the images. Beyond 5.04 Å the 60 remaining far atoms' potentials differ from the model's by −0.025 V, with a scatter of 0.221 V. So E_corr = 2.180 − (+3)(−0.025) = +2.255 eV.

E_defect − E_perfect = −1133.6274 − (−1116.4213) = −17.206 eV.

With the second sampling of k the same atoms gave this.

```
   1 F= -.11336299E+04 E0= -.11336299E+04  d E =-.853816E-17  mag=     9.0000
```

There the difference is −1133.6299 − (−1116.3927) = −17.237 eV. The error bar is √(0.031² + 0.662² + 0.006²), which is rounded to 0.67 eV.

Against the pure elements, with E_F = 0, E_f = −17.206 + (2.255) − (−13.785) + (+3)(−0.464) = −2.56 ± 0.67 eV. It becomes −2.56 − (0.02) = −2.58 eV when fixed by the rival phases.

##### Charge +2, started with one Ge reduced by two

VASP printed this energy after each step of the relaxation, in eV, and then these last iterations.

```
   1 F= -.11315091E+04 E0= -.11315091E+04  d E =-.212635E-24  mag=     8.0000
   1 F= -.11326760E+04 E0= -.11326760E+04  d E =-.113268E+04  mag=     8.0000
   2 F= -.11329797E+04 E0= -.11329797E+04  d E =-.113298E+04  mag=     8.0000
   3 F= -.11330806E+04 E0= -.11330806E+04  d E =-.113308E+04  mag=     8.0000
   4 F= -.11331183E+04 E0= -.11331183E+04  d E =-.113312E+04  mag=     8.0000
   5 F= -.11331367E+04 E0= -.11331367E+04  d E =-.113314E+04  mag=     8.0000
   6 F= -.11330671E+04 E0= -.11330671E+04  d E =-.113307E+04  mag=     8.0000
   7 F= -.11331775E+04 E0= -.11331775E+04  d E =-.113318E+04  mag=     8.0000
   8 F= -.11331313E+04 E0= -.11331313E+04  d E =-.113313E+04  mag=     8.0000
   9 F= -.11331945E+04 E0= -.11331945E+04  d E =-.113319E+04  mag=     8.0000
  10 F= -.11332057E+04 E0= -.11332057E+04  d E =-.113321E+04  mag=     8.0000
  11 F= -.11331733E+04 E0= -.11331733E+04  d E =-.113317E+04  mag=     8.0000
  12 F= -.11332149E+04 E0= -.11332149E+04  d E =-.113321E+04  mag=     8.0000
  13 F= -.11332104E+04 E0= -.11332104E+04  d E =-.113321E+04  mag=     8.0000
  14 F= -.11331594E+04 E0= -.11331594E+04  d E =-.113316E+04  mag=     8.0000
  15 F= -.11332178E+04 E0= -.11332178E+04  d E =-.113322E+04  mag=     8.0000
  16 F= -.11332119E+04 E0= -.11332119E+04  d E =-.113321E+04  mag=     8.0000
  17 F= -.11331839E+04 E0= -.11331839E+04  d E =-.113318E+04  mag=     8.0000
  18 F= -.11332302E+04 E0= -.11332302E+04  d E =-.113323E+04  mag=     8.0000
  19 F= -.11331767E+04 E0= -.11331767E+04  d E =-.113318E+04  mag=     8.0000
  20 F= -.11332349E+04 E0= -.11332349E+04  d E =-.113323E+04  mag=     8.0000
  21 F= -.11331920E+04 E0= -.11331920E+04  d E =-.113319E+04  mag=     8.0000
  22 F= -.11332375E+04 E0= -.11332375E+04  d E =-.113324E+04  mag=     8.0000
  23 F= -.11332332E+04 E0= -.11332332E+04  d E =-.113323E+04  mag=     8.0000
  24 F= -.11332139E+04 E0= -.11332139E+04  d E =-.113321E+04  mag=     8.0000
  25 F= -.11330354E+04 E0= -.11330354E+04  d E =-.113304E+04  mag=     8.0000
  26 F= -.11332207E+04 E0= -.11332207E+04  d E =-.113322E+04  mag=     8.0000
  27 F= -.11330827E+04 E0= -.11330827E+04  d E =-.113308E+04  mag=     8.0000
   1 F= -.11332255E+04 E0= -.11332255E+04  d E =-.231630E-28  mag=     8.0000

       N       E                     dE             d eps       ncg     rms          rms(c)
DAV:   1    -0.113322565523E+04   -0.11332E+04   -0.43753E-03  1104   0.327E-01    0.304E-01
DAV:   2    -0.113322550125E+04    0.15398E-03   -0.19293E-03  1016   0.175E-01    0.295E-01
DAV:   3    -0.113322553006E+04   -0.28815E-04   -0.43938E-04   976   0.106E-01
   1 F= -.11332255E+04 E0= -.11332255E+04  d E =-.231630E-28  mag=     8.0000

  free  energy   TOTEN  =     -1133.22553006 eV
  energy  without entropy=    -1133.22553006  energy(sigma->0) =    -1133.22553006
```

It has 2 electrons more than the nominal charges would give. It started from the atoms of charge +3, with that cation's neighbours pushed out. In 29 steps F fell by 1.72 eV, E0 ended at −1133.2255 eV, and the largest force ended at 0.178 eV/Å. The cell's moment is 8.00 μB, against 8.00 without the defect.

Its atoms are F 1 to 76, Ge 77 to 89, La 90 to 93 and Yb 94 to 101. These are the relaxed atoms nearest to the defect, and any others that moved far, with the moments that VASP found in their spheres.

| Atom | From the defect (Å) | Offset x, y, z (Å) | Moved (Å) | Moment (μB) |
|---|---|---|---|---|
| Ge89 (the defect's) | 0.00 | 0.00 0.00 0.00 |  | 0.00 |
| F71 | 1.88 | 0.82 0.37 1.66 | 0.32 | 0.00 |
| F72 | 1.99 | 1.10 −1.65 −0.11 | 0.27 | 0.00 |
| F50 | 2.09 | 1.72 1.09 −0.50 | 0.17 | 0.00 |
| F40 | 2.50 | −0.56 2.43 0.08 | 0.34 | 0.00 |
| F60 | 2.81 | −2.26 0.07 −1.67 | 0.24 | 0.00 |
| F73 | 2.87 | −0.08 1.71 −2.31 | 0.11 | 0.00 |
| F64 | 2.88 | −0.63 −1.81 −2.14 | 0.20 | 0.00 |
| Ge88 | 2.88 | −2.15 0.27 1.89 | 1.17 | 0.00 |
| F62 | 2.99 | 1.43 −0.22 −2.61 | 0.12 | 0.00 |
| F69 | 3.17 | −2.38 −2.07 −0.29 | 0.24 | 0.00 |
| Ge83 | 3.29 | 1.70 1.58 −2.34 | 0.21 | 0.00 |
| F46 | 3.44 | −1.37 1.95 2.48 | 0.43 | 0.00 |
| Yb100 | 3.56 | 2.88 1.25 1.69 | 0.09 | 0.98 |
| F10 | 4.63 | −2.31 3.86 1.08 | 0.46 | 0.00 |
| F7 | 5.14 | −4.52 1.41 −2.00 | 0.30 | 0.00 |
| F47 | 5.56 | 3.58 −2.77 3.22 | 0.49 | 0.00 |

These pairs are much closer than any of their kind in the perfect crystal: Ge–Ge at 2.88 Å.

VASP's levels round the last filled one were these, in eV.

```
 spin component 1
 k-point     1 :       0.2300   -0.2300   -0.2080
  band No.  band energies     occupation
    408      -1.7037      1.00000
    409      -1.6152      1.00000
    410      -0.9483      1.00000
    411      -0.8368      1.00000
    412      -0.3933      1.00000
    413      -0.1967      1.00000
    414       4.1317      0.00000
    415       4.9558      0.00000
    416       5.0880      0.00000
    417       5.1017      0.00000
    418       5.1207      0.00000
    419       5.1453      0.00000
 spin component 2
 k-point     1 :       0.2300   -0.2300   -0.2080
  band No.  band energies     occupation
    400      -1.6950      1.00000
    401      -1.6076      1.00000
    402      -0.9466      1.00000
    403      -0.8353      1.00000
    404      -0.3924      1.00000
    405      -0.1956      1.00000
    406       3.7125      0.00000
    407       3.7534      0.00000
    408       3.8204      0.00000
    409       3.8828      0.00000
    410       4.1082      0.00000
    411       4.1228      0.00000
```

The mean potential at the atoms differs from the perfect cell's so that −0.112 eV is added to each, and the perfect cell's highest filled level, −0.553 eV, is taken away. The shares are from VASP's projections on the atoms.

| Spin | Band | Level (eV) | Filling | Atoms spanned | Largest shares |
|---|---|---|---|---|---|
| up | 413 | 0.24 | 1.00 | 7.1 | Ge88 28%, Ge89 21%, F66 7% |
| up | 414 | 4.57 | 0.00 | 4.2 | Ge89 37%, Ge88 30%, F14 6% |
| down | 405 | 0.25 | 1.00 | 7.1 | Ge88 28%, Ge89 21%, F66 7% |
| down | 406 | 4.15 | 0.00 | 1 | Yb101 100% |

VASP's potentials at the atoms were these, in eV.

```
       1 -83.1506       2 -82.4123       3 -82.7165       4 -82.2424       5 -82.4218
       6 -81.7514       7 -82.9638       8 -82.8571       9 -82.6107      10 -82.9364
      11 -83.0462      12 -83.2375      13 -82.9362      14 -83.5211      15 -81.5793
      16 -82.4455      17 -82.6937      18 -82.8206      19 -82.6659      20 -82.3379
      21 -82.3317      22 -82.3281      23 -81.6003      24 -82.5647      25 -82.6634
      26 -82.3181      27 -82.0379      28 -82.9335      29 -82.1706      30 -82.4603
      31 -81.9412      32 -82.6382      33 -82.8442      34 -81.5097      35 -82.7193
      36 -82.6958      37 -82.9116      38 -82.9573      39 -83.1928      40 -82.9317
      41 -82.7989      42 -81.5078      43 -82.5211      44 -81.7107      45 -82.9154
      46 -83.0838      47 -83.1132      48 -82.5727      49 -82.9712      50 -83.9191
      51 -82.8267      52 -82.2951      53 -81.0002      54 -82.3812      55 -82.6708
      56 -82.6069      57 -82.8248      58 -82.4241      59 -81.7370      60 -82.7589
      61 -81.5638      62 -82.8747      63 -82.6524      64 -82.6477      65 -82.0380
      66 -82.7955      67 -81.9338      68 -82.5715      69 -82.1007      70 -82.6478
      71 -83.0741      72 -83.6826      73 -82.9517      74 -83.1742      75 -82.8722
      76 -82.7543      77 -40.2466      78 -38.8976      79 -40.1156      80 -39.7160
      81 -40.1462      82 -39.1830      83 -40.4668      84 -39.2793      85 -40.3002
      86 -39.8520      87 -40.0927      88 -39.5681      89 -39.7579      90-107.1587
      91-106.7603      92-107.2632      93-107.5095      94 -43.5109      95 -43.8789
      96 -43.7851      97 -43.4186      98 -43.1888      99 -43.7485     100 -43.3743
     101 -43.9183
```

The point-charge model gives +0.969 eV for the images. Beyond 5.04 Å the 60 far atoms' potentials differ from the model's by −0.077 V, with a scatter of 0.179 V. So E_corr = 0.969 − (+2)(−0.077) = +1.122 eV.

E_defect − E_perfect = −1133.2255 − (−1116.4213) = −16.804 eV.

With the second sampling of k the same atoms gave this.

```
   1 F= -.11331758E+04 E0= -.11331758E+04  d E =-.247875E-29  mag=     8.0000
```

There the difference is −1133.1758 − (−1116.3927) = −16.783 eV. The error bar is √(0.021² + 0.357² + 0.018²), which is rounded to 0.36 eV.

Against the pure elements, with E_F = 0, E_f = −16.804 + (1.122) − (−13.785) + (+2)(−0.464) = −2.82 ± 0.36 eV. It becomes −2.82 − (0.02) = −2.85 eV when fixed by the rival phases.

##### Charge +2, another start

VASP printed this energy after each step of the relaxation, in eV, and then these last iterations.

```
   1 F= -.11314033E+04 E0= -.11314033E+04  d E =-.261856E-11  mag=     8.0000
   1 F= -.11324019E+04 E0= -.11324019E+04  d E =-.113240E+04  mag=     8.0000
   2 F= -.11327913E+04 E0= -.11327913E+04  d E =-.113279E+04  mag=     8.0000
   3 F= -.11327421E+04 E0= -.11327421E+04  d E =-.113274E+04  mag=     8.0000
   4 F= -.11331218E+04 E0= -.11331218E+04  d E =-.113312E+04  mag=     8.0000
   5 F= -.11330893E+04 E0= -.11330893E+04  d E =-.113309E+04  mag=     8.0000
   6 F= -.11331700E+04 E0= -.11331700E+04  d E =-.113317E+04  mag=     8.0000
   7 F= -.11331264E+04 E0= -.11331264E+04  d E =-.113313E+04  mag=     8.0000
   8 F= -.11331840E+04 E0= -.11331840E+04  d E =-.113318E+04  mag=     8.0000
   9 F= -.11331451E+04 E0= -.11331451E+04  d E =-.113315E+04  mag=     8.0000
  10 F= -.11331876E+04 E0= -.11331876E+04  d E =-.113319E+04  mag=     8.0000
  11 F= -.11331892E+04 E0= -.11331892E+04  d E =-.113319E+04  mag=     8.0000
  12 F= -.11330296E+04 E0= -.11330296E+04  d E =-.113303E+04  mag=     8.0000
  13 F= -.11331822E+04 E0= -.11331822E+04  d E =-.113318E+04  mag=     8.0000
  14 F= -.11331593E+04 E0= -.11331593E+04  d E =-.113316E+04  mag=     8.0000
  15 F= -.11331852E+04 E0= -.11331852E+04  d E =-.113319E+04  mag=     8.0000
   1 F= -.11331878E+04 E0= -.11331878E+04  d E =-.588397E-18  mag=     8.0000

       N       E                     dE             d eps       ncg     rms          rms(c)
DAV:   1    -0.113318775521E+04   -0.11332E+04   -0.15746E-04   976   0.145E-01    0.331E-02
DAV:   2    -0.113318776666E+04   -0.11458E-04   -0.11369E-04   976   0.597E-02    0.799E-02
DAV:   3    -0.113318777246E+04   -0.57971E-05   -0.57144E-05   976   0.451E-02
   1 F= -.11331878E+04 E0= -.11331878E+04  d E =-.588397E-18  mag=     8.0000

  free  energy   TOTEN  =     -1133.18777246 eV
  energy  without entropy=    -1133.18777246  energy(sigma->0) =    -1133.18777246
```

It has 2 electrons more than the nominal charges would give. It started from PET-OMat's structure, with the bonds round one or two ions bent to hold the extra charge, slightly shaken. In 17 steps F fell by 1.78 eV, E0 ended at −1133.1878 eV, and the largest force ended at 0.216 eV/Å. The cell's moment is 8.00 μB, against 8.00 without the defect.

Its atoms are F 1 to 76, Ge 77 to 89, La 90 to 93 and Yb 94 to 101. These are the relaxed atoms nearest to the defect, and any others that moved far, with the moments that VASP found in their spheres.

| Atom | From the defect (Å) | Offset x, y, z (Å) | Moved (Å) | Moment (μB) |
|---|---|---|---|---|
| Ge89 (the defect's) | 0.00 | 0.00 0.00 0.00 |  | 0.00 |
| F71 | 1.88 | 0.81 0.35 1.65 | 0.32 | 0.00 |
| F72 | 1.98 | 1.00 −1.70 −0.09 | 0.16 | 0.00 |
| F50 | 2.11 | 1.72 1.12 −0.48 | 0.15 | 0.00 |
| F40 | 2.61 | −0.65 2.52 0.08 | 0.24 | 0.00 |
| F60 | 2.76 | −2.24 0.05 −1.60 | 0.17 | 0.00 |
| F73 | 2.85 | −0.09 1.70 −2.28 | 0.08 | 0.00 |
| Ge88 | 2.86 | −2.11 0.31 1.91 | 1.13 | 0.00 |
| F64 | 2.91 | −0.62 −1.82 −2.18 | 0.16 | 0.00 |
| F62 | 2.95 | 1.42 −0.22 −2.58 | 0.07 | 0.00 |
| F69 | 3.12 | −2.29 −2.09 −0.26 | 0.20 | 0.00 |
| Ge83 | 3.28 | 1.69 1.58 −2.33 | 0.19 | 0.00 |
| F46 | 3.43 | −1.30 1.95 2.50 | 0.36 | 0.00 |
| F65 | 3.50 | 3.17 −0.80 1.25 | 0.04 | 0.00 |

These pairs are much closer than any of their kind in the perfect crystal: Ge–Ge at 2.86 Å.

VASP's levels round the last filled one were these, in eV.

```
 spin component 1
 k-point     1 :       0.2300   -0.2300   -0.2080
  band No.  band energies     occupation
    408      -1.6977      1.00000
    409      -1.6322      1.00000
    410      -0.9343      1.00000
    411      -0.8268      1.00000
    412      -0.3733      1.00000
    413      -0.1803      1.00000
    414       4.1459      0.00000
    415       4.9801      0.00000
    416       5.1221      0.00000
    417       5.1442      0.00000
    418       5.2104      0.00000
    419       5.2308      0.00000
 spin component 2
 k-point     1 :       0.2300   -0.2300   -0.2080
  band No.  band energies     occupation
    400      -1.6915      1.00000
    401      -1.6293      1.00000
    402      -0.9325      1.00000
    403      -0.8252      1.00000
    404      -0.3720      1.00000
    405      -0.1793      1.00000
    406       3.7119      0.00000
    407       3.7151      0.00000
    408       3.8490      0.00000
    409       3.9045      0.00000
    410       4.0985      0.00000
    411       4.1399      0.00000
```

The mean potential at the atoms differs from the perfect cell's so that −0.109 eV is added to each, and the perfect cell's highest filled level, −0.553 eV, is taken away. The shares are from VASP's projections on the atoms.

| Spin | Band | Level (eV) | Filling | Atoms spanned | Largest shares |
|---|---|---|---|---|---|
| up | 413 | 0.26 | 1.00 | 6.7 | Ge88 29%, Ge89 22%, F66 7% |
| up | 414 | 4.59 | 0.00 | 4.2 | Ge89 38%, Ge88 29%, F14 6% |
| down | 405 | 0.26 | 1.00 | 6.7 | Ge88 29%, Ge89 22%, F66 7% |
| down | 406 | 4.16 | 0.00 | 1.8 | Yb95 68%, Yb101 31% |

VASP's potentials at the atoms were these, in eV.

```
       1 -83.1421       2 -82.3760       3 -82.7064       4 -82.2079       5 -82.4991
       6 -81.7377       7 -82.9045       8 -82.8280       9 -82.6689      10 -82.9201
      11 -82.9729      12 -83.2200      13 -82.8990      14 -83.5725      15 -81.5836
      16 -82.4649      17 -82.7156      18 -82.7928      19 -82.7004      20 -82.2654
      21 -82.2461      22 -82.2923      23 -81.6337      24 -82.5794      25 -82.7735
      26 -82.3139      27 -82.0697      28 -82.9134      29 -82.2442      30 -82.4431
      31 -82.0023      32 -82.6200      33 -82.8412      34 -81.5486      35 -82.7238
      36 -82.7671      37 -82.9546      38 -82.9552      39 -83.2658      40 -82.8991
      41 -82.8334      42 -81.5503      43 -82.5000      44 -81.7338      45 -82.9180
      46 -83.0639      47 -83.0812      48 -82.6173      49 -82.9719      50 -83.9240
      51 -82.8164      52 -82.3399      53 -81.0022      54 -82.4007      55 -82.6538
      56 -82.6051      57 -82.7161      58 -82.4864      59 -81.8097      60 -82.7390
      61 -81.5214      62 -82.8821      63 -82.5651      64 -82.6560      65 -82.0221
      66 -82.8745      67 -81.9040      68 -82.5212      69 -82.1629      70 -82.6682
      71 -83.0685      72 -83.7365      73 -82.9443      74 -83.1641      75 -82.9010
      76 -82.7196      77 -40.2431      78 -38.8758      79 -40.1342      80 -39.7132
      81 -40.1559      82 -39.1562      83 -40.4824      84 -39.2662      85 -40.2771
      86 -39.8844      87 -40.0814      88 -39.5606      89 -39.7341      90-107.1653
      91-106.8098      92-107.3151      93-107.3814      94 -43.5128      95 -43.9207
      96 -43.7622      97 -43.4521      98 -43.1403      99 -43.7319     100 -43.4119
     101 -43.9000
```

F14, 4.8 Å away, lies 1.5 V from the far atoms' median. So the alignment leaves out Yb95 and Yb96.

The point-charge model gives +0.969 eV for the images. Beyond 5.04 Å the 57 remaining far atoms' potentials differ from the model's by −0.082 V, with a scatter of 0.169 V. So E_corr = 0.969 − (+2)(−0.082) = +1.134 eV.

E_defect − E_perfect = −1133.1878 − (−1116.4213) = −16.767 eV.

With the second sampling of k the same atoms gave this.

```
   1 F= -.11330821E+04 E0= -.11330821E+04  d E =-.220749E-26  mag=     8.0000
```

There the difference is −1133.0821 − (−1116.3927) = −16.689 eV. The error bar is √(0.077² + 0.339² + 0.007²), which is rounded to 0.35 eV.

Against the pure elements, with E_F = 0, E_f = −16.767 + (1.134) − (−13.785) + (+2)(−0.464) = −2.78 ± 0.35 eV. It becomes −2.78 − (0.02) = −2.80 eV when fixed by the rival phases. The first start shown for this charge has a formation energy lower by 0.049 eV, and that one counts.

##### Its transition levels

Of these states, that at +2 is lowest for every Fermi level in the gap. This leaves out charge +1, for which no run reached a usable energy, and which could add a level.

#### The Ge-on-La antisite, on site La1

##### Charge +1

VASP printed this energy after each step of the relaxation, in eV, and then these last iterations.

```
   1 F= -.10870773E+04 E0= -.10870766E+04  d E =-.138682E-02  mag=     8.0000
   1 F= -.10876039E+04 E0= -.10876039E+04  d E =-.108760E+04  mag=     8.0000
   2 F= -.10884678E+04 E0= -.10884651E+04  d E =-.108847E+04  mag=     8.0000
   3 F= -.10887860E+04 E0= -.10887842E+04  d E =-.108879E+04  mag=     8.0000
   4 F= -.10896564E+04 E0= -.10896564E+04  d E =-.108966E+04  mag=     8.0000
   5 F= -.10906676E+04 E0= -.10906676E+04  d E =-.109067E+04  mag=     8.0000
   6 F= -.10898697E+04 E0= -.10898697E+04  d E =-.108987E+04  mag=     8.0000
   7 F= -.10912011E+04 E0= -.10912011E+04  d E =-.109120E+04  mag=     8.0000
   8 F= -.10913719E+04 E0= -.10913719E+04  d E =-.109137E+04  mag=     8.0000
   9 F= -.10914595E+04 E0= -.10914595E+04  d E =-.109146E+04  mag=     8.0000
  10 F= -.10908053E+04 E0= -.10908053E+04  d E =-.109081E+04  mag=     8.0000
  11 F= -.10918723E+04 E0= -.10918723E+04  d E =-.109187E+04  mag=     8.0000
  12 F= -.10917704E+04 E0= -.10917704E+04  d E =-.109177E+04  mag=     8.0000
  13 F= -.10920059E+04 E0= -.10920059E+04  d E =-.109201E+04  mag=     8.0000
  14 F= -.10919048E+04 E0= -.10919048E+04  d E =-.109190E+04  mag=     8.0000
  15 F= -.10921035E+04 E0= -.10921035E+04  d E =-.109210E+04  mag=     8.0000
  16 F= -.10920430E+04 E0= -.10920430E+04  d E =-.109204E+04  mag=     8.0000
  17 F= -.10921415E+04 E0= -.10921415E+04  d E =-.109214E+04  mag=     8.0000
  18 F= -.10921019E+04 E0= -.10921019E+04  d E =-.109210E+04  mag=     8.0000
  19 F= -.10921617E+04 E0= -.10921617E+04  d E =-.109216E+04  mag=     8.0000
  20 F= -.10921277E+04 E0= -.10921277E+04  d E =-.109213E+04  mag=     8.0000
  21 F= -.10921747E+04 E0= -.10921747E+04  d E =-.109217E+04  mag=     8.0000
  22 F= -.10921606E+04 E0= -.10921606E+04  d E =-.109216E+04  mag=     8.0000
  23 F= -.10921415E+04 E0= -.10921415E+04  d E =-.109214E+04  mag=     8.0000
  24 F= -.10919223E+04 E0= -.10919223E+04  d E =-.109192E+04  mag=     8.0000
  25 F= -.10921522E+04 E0= -.10921522E+04  d E =-.109215E+04  mag=     8.0000
  26 F= -.10921573E+04 E0= -.10921573E+04  d E =-.109216E+04  mag=     8.0000
  27 F= -.10918191E+04 E0= -.10918191E+04  d E =-.109182E+04  mag=     8.0000
  28 F= -.10921665E+04 E0= -.10921665E+04  d E =-.109217E+04  mag=     8.0000
   1 F= -.10921708E+04 E0= -.10921708E+04  d E =-.167274E-23  mag=     8.0000

       N       E                     dE             d eps       ncg     rms          rms(c)
DAV:   1    -0.109217075587E+04   -0.10922E+04   -0.36050E-04   888   0.424E-01    0.210E-01
DAV:   2    -0.109217081007E+04   -0.54200E-04   -0.52949E-04   888   0.133E-01    0.313E-01
DAV:   3    -0.109217083264E+04   -0.22567E-04   -0.22315E-04   864   0.992E-02
   1 F= -.10921708E+04 E0= -.10921708E+04  d E =-.167274E-23  mag=     8.0000

  free  energy   TOTEN  =     -1092.17083264 eV
  energy  without entropy=    -1092.17083264  energy(sigma->0) =    -1092.17083264
```

At this charge every ion could keep its nominal one. It started from the perfect crystal's positions, slightly shaken. In 30 steps F fell by 5.09 eV, E0 ended at −1092.1708 eV, and the largest force ended at 0.298 eV/Å. The cell's moment is 8.00 μB, against 8.00 without the defect.

Its atoms are F 1 to 76, Ge 77 to 89, La 90 to 92 and Yb 93 to 100. These are the relaxed atoms nearest to the defect, and any others that moved far, with the moments that VASP found in their spheres.

| Atom | From the defect (Å) | Offset x, y, z (Å) | Moved (Å) | Moment (μB) |
|---|---|---|---|---|
| Ge89 (the defect's) | 0.00 | 0.00 0.00 0.00 | 0.63 | 0.00 |
| F23 | 1.73 | −1.54 0.77 0.21 | 1.08 | 0.00 |
| F44 | 1.76 | 0.05 −0.30 −1.73 | 0.77 | 0.00 |
| F13 | 1.86 | −0.55 −1.74 0.36 | 0.44 | 0.00 |
| F58 | 1.87 | 0.32 0.40 1.80 | 0.27 | 0.00 |
| F57 | 1.88 | 1.73 −0.69 0.22 | 0.13 | 0.00 |
| F75 | 1.91 | 0.82 1.69 −0.35 | 0.44 | 0.00 |
| F49 | 3.38 | −3.01 −0.83 −1.31 | 0.42 | 0.00 |
| F47 | 3.39 | 2.72 −0.27 −2.01 | 0.06 | 0.00 |
| F66 | 3.54 | −2.08 1.92 −2.12 | 0.37 | 0.00 |
| Ge85 | 3.57 | 3.49 −0.59 −0.41 | 0.12 | 0.00 |
| F5 | 3.63 | 0.38 −1.76 3.16 | 0.09 | 0.00 |
| Ge86 | 3.72 | 0.51 −0.05 3.68 | 0.09 | 0.00 |
| Ge87 | 3.72 | 0.83 3.63 −0.11 | 0.21 | 0.00 |
| F55 | 3.73 | −0.98 3.58 −0.34 | 0.34 | 0.00 |
| F38 | 3.76 | −0.43 −3.27 −1.80 | 0.35 | 0.00 |
| F71 | 3.93 | 0.41 1.86 −3.43 | 0.51 | 0.00 |
| F76 | 4.32 | 1.12 3.73 −1.86 | 0.49 | 0.00 |
| F1 | 4.91 | −3.18 3.40 1.54 | 0.35 | 0.00 |
| F46 | 5.27 | −1.18 4.05 −3.16 | 0.41 | 0.00 |
| F9 | 5.81 | −5.50 −0.30 −1.83 | 0.39 | 0.00 |

VASP's levels round the last filled one were these, in eV.

```
 spin component 1
 k-point     1 :       0.2300   -0.2300   -0.2080
  band No.  band energies     occupation
    403      -2.1096      1.00000
    404      -2.0987      1.00000
    405      -1.1474      1.00000
    406      -1.0421      1.00000
    407      -0.6010      1.00000
    408      -0.5609      1.00000
    409       3.3968      0.00000
    410       4.4451      0.00000
    411       4.5890      0.00000
    412       4.6399      0.00000
    413       4.6591      0.00000
    414       4.6871      0.00000
 spin component 2
 k-point     1 :       0.2300   -0.2300   -0.2080
  band No.  band energies     occupation
    395      -2.1043      1.00000
    396      -2.0883      1.00000
    397      -1.1455      1.00000
    398      -1.0396      1.00000
    399      -0.5997      1.00000
    400      -0.5596      1.00000
    401       2.9323      0.00000
    402       3.3233      0.00000
    403       3.4032      0.00000
    404       3.4178      0.00000
    405       3.5845      0.00000
    406       3.7196      0.00000
```

The mean potential at the atoms differs from the perfect cell's so that +0.250 eV is added to each, and the perfect cell's highest filled level, −0.553 eV, is taken away. The shares are from VASP's projections on the atoms.

| Spin | Band | Level (eV) | Filling | Atoms spanned | Largest shares |
|---|---|---|---|---|---|
| up | 407 | 0.20 | 1.00 | 10.4 | Ge84 21%, Ge78 14%, Ge82 10% |
| up | 408 | 0.24 | 1.00 | 8.9 | Ge78 25%, Ge88 14%, Ge84 10% |
| up | 409 | 4.20 | 0.00 | 8.9 | Ge89 29%, Ge85 7%, Ge81 7% |
| down | 399 | 0.20 | 1.00 | 10.4 | Ge84 21%, Ge78 14%, Ge82 10% |
| down | 400 | 0.24 | 1.00 | 8.9 | Ge78 25%, Ge88 14%, Ge84 10% |
| down | 401 | 3.73 | 0.00 | 1 | Yb94 100% |

VASP's potentials at the atoms were these, in eV.

```
       1 -83.4699       2 -82.6231       3 -83.1029       4 -82.0114       5 -83.0793
       6 -82.1195       7 -83.1377       8 -83.0847       9 -83.0548      10 -82.9539
      11 -83.6437      12 -83.3102      13 -83.7512      14 -82.5551      15 -81.6526
      16 -82.9801      17 -83.1790      18 -83.5940      19 -83.0040      20 -82.7502
      21 -82.6141      22 -82.7537      23 -83.0916      24 -83.0082      25 -83.1297
      26 -82.7058      27 -82.2006      28 -83.1904      29 -82.5178      30 -83.0446
      31 -82.5387      32 -83.3022      33 -83.0145      34 -81.8953      35 -82.9523
      36 -82.9382      37 -83.3267      38 -82.9715      39 -83.0959      40 -82.7911
      41 -82.9670      42 -81.9799      43 -82.7383      44 -83.1795      45 -83.0064
      46 -83.0297      47 -83.6530      48 -82.8333      49 -82.4703      50 -83.1346
      51 -83.3335      52 -82.3507      53 -81.4533      54 -82.6515      55 -83.5842
      56 -83.0620      57 -84.6706      58 -83.9979      59 -82.2621      60 -83.0606
      61 -81.9663      62 -82.9426      63 -83.2202      64 -83.0542      65 -82.3292
      66 -82.9332      67 -82.3121      68 -83.3487      69 -82.6079      70 -83.3121
      71 -82.9262      72 -82.2789      73 -82.9986      74 -83.5227      75 -84.0254
      76 -83.5680      77 -40.5790      78 -39.1438      79 -40.4344      80 -40.1242
      81 -40.7900      82 -39.4144      83 -40.4802      84 -39.2526      85 -41.1502
      86 -40.5464      87 -41.0053      88 -39.3774      89 -41.3255      90-107.9717
      91-107.2104      92-107.3664      93 -44.1352      94 -44.6878      95 -43.7737
      96 -43.8757      97 -43.4495      98 -44.2729      99 -43.7953     100 -44.0193
```

The point-charge model gives +0.242 eV for the images. Beyond 5.04 Å the 57 far atoms' potentials differ from the model's by +0.232 V, with a scatter of 0.117 V. So E_corr = 0.242 − (+1)(0.232) = +0.010 eV.

E_defect − E_perfect = −1092.1708 − (−1116.4213) = 24.250 eV.

With the second sampling of k the same atoms gave this.

```
   1 F= -.10923432E+04 E0= -.10923432E+04  d E =-.217236E-17  mag=     8.0000
```

There the difference is −1092.3432 − (−1116.3927) = 24.049 eV. The error bar is √(0.201² + 0.117² + 0.010²), which is rounded to 0.23 eV.

Against the pure elements, with E_F = 0, E_f = 24.250 + (0.010) + (−29.546) − (−13.785) + (+1)(−0.464) = 8.04 ± 0.23 eV. It becomes 8.04 + (−8.31) − (0.02) = −0.30 eV when fixed by the rival phases.

##### Charge −1, started with one Ge reduced by two

VASP printed this energy after each step of the relaxation, in eV, and then these last iterations.

```
   1 F= -.10855722E+04 E0= -.10855722E+04  d E =-.942591E-22  mag=     8.0000
   1 F= -.10886119E+04 E0= -.10886119E+04  d E =-.108861E+04  mag=     8.0000
   2 F= -.10893946E+04 E0= -.10893946E+04  d E =-.108939E+04  mag=     8.0000
   3 F= -.10896239E+04 E0= -.10896239E+04  d E =-.108962E+04  mag=     8.0000
   4 F= -.10896892E+04 E0= -.10896892E+04  d E =-.108969E+04  mag=     8.0000
   5 F= -.10898100E+04 E0= -.10898100E+04  d E =-.108981E+04  mag=     8.0000
   6 F= -.10898640E+04 E0= -.10898640E+04  d E =-.108986E+04  mag=     8.0000
   7 F= -.10898862E+04 E0= -.10898862E+04  d E =-.108989E+04  mag=     8.0000
   8 F= -.10899127E+04 E0= -.10899127E+04  d E =-.108991E+04  mag=     8.0000
   9 F= -.10898964E+04 E0= -.10898964E+04  d E =-.108990E+04  mag=     8.0000
  10 F= -.10899555E+04 E0= -.10899555E+04  d E =-.108996E+04  mag=     8.0000
  11 F= -.10898957E+04 E0= -.10898957E+04  d E =-.108990E+04  mag=     8.0000
  12 F= -.10899709E+04 E0= -.10899709E+04  d E =-.108997E+04  mag=     8.0000
  13 F= -.10899808E+04 E0= -.10899808E+04  d E =-.108998E+04  mag=     8.0000
  14 F= -.10899677E+04 E0= -.10899677E+04  d E =-.108997E+04  mag=     8.0000
  15 F= -.10899944E+04 E0= -.10899944E+04  d E =-.108999E+04  mag=     8.0000
  16 F= -.10897414E+04 E0= -.10897414E+04  d E =-.108974E+04  mag=     8.0000
  17 F= -.10899970E+04 E0= -.10899970E+04  d E =-.109000E+04  mag=     8.0000
  18 F= -.10898434E+04 E0= -.10898434E+04  d E =-.108984E+04  mag=     8.0000
  19 F= -.10899858E+04 E0= -.10899858E+04  d E =-.108999E+04  mag=     8.0000
  20 F= -.10899599E+04 E0= -.10899599E+04  d E =-.108996E+04  mag=     8.0000
  21 F= -.10899804E+04 E0= -.10899804E+04  d E =-.108998E+04  mag=     8.0000
  22 F= -.10899598E+04 E0= -.10899598E+04  d E =-.108996E+04  mag=     8.0000
   1 F= -.10899628E+04 E0= -.10899628E+04  d E =-.563269E-11  mag=     8.0000
   1 F= -.10900016E+04 E0= -.10900016E+04  d E =-.860902E-23  mag=     8.0000

       N       E                     dE             d eps       ncg     rms          rms(c)
DAV:   1    -0.109000145594E+04   -0.10900E+04   -0.19634E-03  1064   0.329E-01    0.257E-01
DAV:   2    -0.109000151770E+04   -0.61765E-04   -0.63544E-04   960   0.149E-01    0.224E-01
DAV:   3    -0.109000155187E+04   -0.34164E-04   -0.35372E-04   896   0.103E-01
   1 F= -.10900016E+04 E0= -.10900016E+04  d E =-.860902E-23  mag=     8.0000

  free  energy   TOTEN  =     -1090.00155187 eV
  energy  without entropy=    -1090.00155187  energy(sigma->0) =    -1090.00155187
```

It has 2 electrons more than the nominal charges would give. It started from the atoms of charge +1, with that cation's neighbours pushed out. In 25 steps F fell by 4.43 eV, E0 ended at −1090.0015 eV, and the largest force ended at 0.199 eV/Å. The cell's moment is 8.00 μB, against 8.00 without the defect.

Its atoms are F 1 to 76, Ge 77 to 89, La 90 to 92 and Yb 93 to 100. These are the relaxed atoms nearest to the defect, and any others that moved far, with the moments that VASP found in their spheres.

| Atom | From the defect (Å) | Offset x, y, z (Å) | Moved (Å) | Moment (μB) |
|---|---|---|---|---|
| Ge89 (the defect's) | 0.00 | 0.00 0.00 0.00 | 0.17 | 0.00 |
| F23 | 2.01 | −1.36 1.31 0.68 | 0.22 | 0.00 |
| F75 | 2.11 | 1.25 1.68 −0.30 | 0.17 | 0.00 |
| F58 | 2.26 | 0.71 0.31 2.12 | 0.07 | 0.00 |
| F44 | 2.38 | 0.65 −0.43 −2.25 | 0.09 | 0.00 |
| F57 | 2.43 | 2.22 −0.88 0.45 | 0.03 | 0.00 |
| F13 | 2.52 | −0.06 −2.47 0.48 | 0.05 | 0.00 |
| F66 | 2.82 | −1.43 1.62 −1.81 | 0.16 | 0.00 |
| F49 | 2.84 | −2.43 −1.01 −1.05 | 0.27 | 0.00 |
| F55 | 3.66 | −0.45 3.63 −0.17 | 0.03 | 0.00 |
| F36 | 3.67 | −3.23 −0.94 1.46 | 0.11 | 0.00 |
| Ge87 | 3.72 | 1.34 3.47 0.09 | 0.08 | 0.00 |
| F68 | 3.80 | 1.10 3.15 1.83 | 0.04 | 0.00 |
| F47 | 3.81 | 3.30 −0.59 −1.82 | 0.13 | 0.00 |
| F9 | 5.31 | −4.97 −0.72 −1.73 | 0.31 | 0.00 |

VASP's levels round the last filled one were these, in eV.

```
 spin component 1
 k-point     1 :       0.2300   -0.2300   -0.2080
  band No.  band energies     occupation
    404      -2.0331      1.00000
    405      -1.3024      1.00000
    406      -1.1869      1.00000
    407      -0.7856      1.00000
    408      -0.7121      1.00000
    409      -0.5878      1.00000
    410       4.6330      0.00000
    411       4.6964      0.00000
    412       4.7075      0.00000
    413       4.7337      0.00000
    414       4.7557      0.00000
    415       4.7854      0.00000
 spin component 2
 k-point     1 :       0.2300   -0.2300   -0.2080
  band No.  band energies     occupation
    396      -2.0249      1.00000
    397      -1.2997      1.00000
    398      -1.1843      1.00000
    399      -0.7843      1.00000
    400      -0.7110      1.00000
    401      -0.5833      1.00000
    402       3.3243      0.00000
    403       3.3267      0.00000
    404       3.5743      0.00000
    405       3.6455      0.00000
    406       3.7865      0.00000
    407       3.8349      0.00000
```

The mean potential at the atoms differs from the perfect cell's so that +0.177 eV is added to each, and the perfect cell's highest filled level, −0.553 eV, is taken away. The shares are from VASP's projections on the atoms.

| Spin | Band | Level (eV) | Filling | Atoms spanned | Largest shares |
|---|---|---|---|---|---|
| up | 409 | 0.14 | 1.00 | 5.2 | Ge89 38%, F44 15%, F23 14% |
| up | 410 | 5.36 | 0.00 | 4.5 | La90 45%, Ge87 12%, Ge89 5% |
| down | 401 | 0.15 | 1.00 | 5.2 | Ge89 38%, F44 15%, F23 14% |
| down | 402 | 4.05 | 0.00 | 1 | Yb94 98% |

VASP's potentials at the atoms were these, in eV.

```
       1 -83.2827       2 -82.8880       3 -83.1627       4 -81.9985       5 -82.9126
       6 -82.2908       7 -83.2474       8 -83.2591       9 -83.2231      10 -82.9448
      11 -83.3645      12 -83.2051      13 -82.3429      14 -82.4651      15 -81.6111
      16 -82.8885      17 -83.0064      18 -83.1125      19 -83.0856      20 -82.9159
      21 -82.2287      22 -83.0292      23 -82.2132      24 -83.1461      25 -82.8589
      26 -82.9646      27 -82.3735      28 -83.4211      29 -82.3717      30 -82.8303
      31 -82.6397      32 -83.1398      33 -83.1729      34 -82.2321      35 -83.1859
      36 -83.2362      37 -83.3293      38 -82.9001      39 -83.3495      40 -82.9229
      41 -83.1450      42 -81.9766      43 -82.9795      44 -81.3425      45 -83.2385
      46 -83.2074      47 -83.0795      48 -83.0771      49 -82.7486      50 -83.2711
      51 -83.3360      52 -82.5092      53 -81.6228      54 -82.8552      55 -83.2078
      56 -83.1755      57 -82.6254      58 -82.7153      59 -82.4268      60 -82.9266
      61 -82.1561      62 -83.1081      63 -83.1357      64 -82.8749      65 -82.3055
      66 -83.1019      67 -82.5136      68 -83.0813      69 -82.4824      70 -83.1133
      71 -83.0521      72 -82.0852      73 -83.1671      74 -83.2089      75 -83.5033
      76 -83.2159      77 -40.6727      78 -39.4259      79 -40.5805      80 -40.3629
      81 -40.3250      82 -39.6365      83 -40.6895      84 -39.3688      85 -40.5502
      86 -40.2726      87 -40.6962      88 -39.4823      89 -39.6670      90-107.9014
      91-107.4154      92-107.4128      93 -43.4855      94 -44.3178      95 -43.7826
      96 -44.0478      97 -43.6935      98 -44.3185      99 -43.8329     100 -43.9847
```

The point-charge model gives +0.242 eV for the images. Beyond 5.04 Å the 55 far atoms' potentials differ from the model's by +0.169 V, with a scatter of 0.079 V. So E_corr = 0.242 − (−1)(0.169) = +0.412 eV.

E_defect − E_perfect = −1090.0015 − (−1116.4213) = 26.420 eV.

With the second sampling of k the same atoms gave this.

```
   1 F= -.10899344E+04 E0= -.10899344E+04  d E =-.645034E-19  mag=     8.0000
```

There the difference is −1089.9344 − (−1116.3927) = 26.458 eV. The error bar is √(0.039² + 0.079² + 0.006²), which is rounded to 0.09 eV.

Against the pure elements, with E_F = 0, E_f = 26.420 + (0.412) + (−29.546) − (−13.785) + (−1)(−0.464) = 11.53 ± 0.09 eV. It becomes 11.53 + (−8.31) − (0.02) = 3.20 eV when fixed by the rival phases.

##### Its transition levels

Its lowest states cross where E_F = (11.53 − (8.04))/2 = 1.75 eV, from +1 to −1. This leaves out charge 0, for which no run reached a usable energy, and which could add a level or replace one.

#### The Ge-on-Yb antisite, on site Yb1

##### Charge +2

VASP printed this energy after each step of the relaxation, in eV, and then these last iterations.

```
   1 F= -.10852022E+04 E0= -.10851966E+04  d E =-.112838E-01  mag=     7.0000
   1 F= -.10880136E+04 E0= -.10880080E+04  d E =-.108801E+04  mag=     7.0000
   2 F= -.10877619E+04 E0= -.10877562E+04  d E =-.108776E+04  mag=     7.0000
   3 F= -.10885386E+04 E0= -.10885329E+04  d E =-.108854E+04  mag=     7.0000
   4 F= -.10886004E+04 E0= -.10885948E+04  d E =-.108860E+04  mag=     7.0000
   5 F= -.10888637E+04 E0= -.10888581E+04  d E =-.108886E+04  mag=     7.0000
   6 F= -.10888719E+04 E0= -.10888663E+04  d E =-.108887E+04  mag=     7.0000
   7 F= -.10890041E+04 E0= -.10889985E+04  d E =-.108900E+04  mag=     7.0000
   8 F= -.10890061E+04 E0= -.10890005E+04  d E =-.108901E+04  mag=     7.0000
   9 F= -.10890727E+04 E0= -.10890670E+04  d E =-.108907E+04  mag=     7.0000
  10 F= -.10890753E+04 E0= -.10890697E+04  d E =-.108908E+04  mag=     7.0000
  11 F= -.10891378E+04 E0= -.10891322E+04  d E =-.108914E+04  mag=     7.0000
  12 F= -.10890593E+04 E0= -.10890537E+04  d E =-.108906E+04  mag=     7.0000
  13 F= -.10891628E+04 E0= -.10891571E+04  d E =-.108916E+04  mag=     7.0000
  14 F= -.10891850E+04 E0= -.10891793E+04  d E =-.108918E+04  mag=     7.0000
  15 F= -.10891749E+04 E0= -.10891693E+04  d E =-.108917E+04  mag=     7.0000
  16 F= -.10892136E+04 E0= -.10892079E+04  d E =-.108921E+04  mag=     7.0000
  17 F= -.10891692E+04 E0= -.10891636E+04  d E =-.108917E+04  mag=     7.0000
  18 F= -.10892268E+04 E0= -.10892212E+04  d E =-.108923E+04  mag=     7.0000
  19 F= -.10892182E+04 E0= -.10892126E+04  d E =-.108922E+04  mag=     7.0000
  20 F= -.10892391E+04 E0= -.10892335E+04  d E =-.108924E+04  mag=     7.0000
  21 F= -.10891473E+04 E0= -.10891417E+04  d E =-.108915E+04  mag=     7.0000
  22 F= -.10892619E+04 E0= -.10892562E+04  d E =-.108926E+04  mag=     7.0000
  23 F= -.10892485E+04 E0= -.10892429E+04  d E =-.108925E+04  mag=     7.0000
  24 F= -.10892806E+04 E0= -.10892749E+04  d E =-.108928E+04  mag=     7.0000
  25 F= -.10891562E+04 E0= -.10891506E+04  d E =-.108916E+04  mag=     7.0000
  26 F= -.10892840E+04 E0= -.10892784E+04  d E =-.108928E+04  mag=     7.0000
  27 F= -.10892544E+04 E0= -.10892487E+04  d E =-.108925E+04  mag=     7.0000
  28 F= -.10890813E+04 E0= -.10890756E+04  d E =-.108908E+04  mag=     7.0000
  29 F= -.10892628E+04 E0= -.10892572E+04  d E =-.108926E+04  mag=     7.0000
  30 F= -.10892433E+04 E0= -.10892377E+04  d E =-.108924E+04  mag=     7.0000
  31 F= -.10891948E+04 E0= -.10891892E+04  d E =-.108919E+04  mag=     7.0000
   1 F= -.10892478E+04 E0= -.10892421E+04  d E =-.112838E-01  mag=     7.0000
   1 F= -.10892894E+04 E0= -.10892838E+04  d E =-.112838E-01  mag=     7.0000

       N       E                     dE             d eps       ncg     rms          rms(c)
DAV:   1    -0.108928935408E+04   -0.10893E+04   -0.22725E-03  1008   0.396E-01    0.333E-01
DAV:   2    -0.108928941364E+04   -0.59555E-04   -0.60664E-04   888   0.151E-01    0.315E-01
DAV:   3    -0.108928944730E+04   -0.33664E-04   -0.33225E-04   856   0.109E-01
   1 F= -.10892894E+04 E0= -.10892838E+04  d E =-.112838E-01  mag=     7.0000

  free  energy   TOTEN  =     -1089.28944730 eV
  energy  without entropy=    -1089.27816351  energy(sigma->0) =    -1089.28380540
```

At this charge every ion could keep its nominal one. It started from the perfect crystal's positions, slightly shaken. In 34 steps F fell by 4.09 eV, E0 ended at −1089.2838 eV, and the largest force ended at 0.266 eV/Å. The cell's moment is 7.00 μB, against 8.00 without the defect.

Its atoms are F 1 to 76, Ge 77 to 89, La 90 to 93 and Yb 94 to 100. These are the relaxed atoms nearest to the defect, and any others that moved far, with the moments that VASP found in their spheres.

| Atom | From the defect (Å) | Offset x, y, z (Å) | Moved (Å) | Moment (μB) |
|---|---|---|---|---|
| Ge89 (the defect's) | 0.00 | 0.00 0.00 0.00 | 0.36 | 0.00 |
| F6 | 1.79 | −0.82 0.43 1.53 | 0.50 | 0.00 |
| F27 | 1.81 | 0.89 1.58 −0.04 | 0.55 | 0.00 |
| F34 | 1.81 | −1.23 0.72 −1.12 | 0.35 | 0.00 |
| F67 | 1.83 | −0.92 −1.58 0.07 | 0.21 | 0.00 |
| F48 | 1.84 | 1.47 −0.93 0.61 | 0.64 | 0.00 |
| F59 | 1.87 | 0.67 −0.62 −1.63 | 0.18 | 0.00 |
| F9 | 2.99 | 1.80 0.77 2.26 | 0.62 | 0.00 |
| Yb97 | 3.38 | −0.54 0.34 −3.32 | 0.09 | 0.98 |
| F33 | 3.47 | −1.29 3.15 0.67 | 0.24 | 0.04 |
| F42 | 3.59 | 1.01 −3.34 −0.81 | 0.05 | 0.02 |
| F16 | 3.59 | 1.57 1.25 −2.98 | 0.04 | 0.00 |
| Ge78 | 3.61 | 3.52 −0.72 0.39 | 0.57 | 0.01 |
| F69 | 3.72 | 3.43 0.60 −1.30 | 0.18 | 0.00 |
| F2 | 4.10 | 3.46 −1.98 −0.97 | 0.42 | 0.01 |
| Ge82 | 4.64 | −3.12 3.38 0.57 | 0.36 | 0.20 |
| F49 | 5.21 | 3.87 0.08 3.50 | 0.31 | 0.00 |
| F32 | 5.27 | 2.25 2.03 4.32 | 0.35 | 0.00 |

VASP's levels round the last filled one were these, in eV.

```
 spin component 1
 k-point     1 :       0.2300   -0.2300   -0.2080
  band No.  band energies     occupation
    395      -1.9938      1.00000
    396      -1.8672      1.00000
    397      -1.8128      1.00000
    398      -1.5096      1.00000
    399      -1.0502      1.00000
    400      -0.8548      1.00000
    401      -0.1721      0.50000
    402       4.3090      0.00000
    403       4.7704      0.00000
    404       4.7913      0.00000
    405       4.8013      0.00000
    406       4.8276      0.00000
 spin component 2
 k-point     1 :       0.2300   -0.2300   -0.2080
  band No.  band energies     occupation
    389      -1.8615      1.00000
    390      -1.8060      1.00000
    391      -1.4472      1.00000
    392      -1.0468      1.00000
    393      -0.7015      1.00000
    394      -0.3841      0.50000
    395       3.5402      0.00000
    396       3.5662      0.00000
    397       3.6910      0.00000
    398       3.7165      0.00000
    399       3.8154      0.00000
    400       4.0290      0.00000
```

The mean potential at the atoms differs from the perfect cell's so that +0.062 eV is added to each, and the perfect cell's highest filled level, −0.553 eV, is taken away. The shares are from VASP's projections on the atoms.

| Spin | Band | Level (eV) | Filling | Atoms spanned | Largest shares |
|---|---|---|---|---|---|
| up | 400 | −0.24 | 1.00 | 4.5 | Ge84 44%, F10 10%, F40 9% |
| up | 401 | 0.44 | 0.50 | 3.7 | Ge88 48%, F46 11%, F71 10% |
| down | 394 | 0.23 | 0.50 | 3.4 | Ge82 51%, F8 11%, F33 11% |
| down | 395 | 4.16 | 0.00 | 1 | Yb98 99% |

Some of these orbitals are only partly filled, so a further distortion or another spin state could lower the energy.

VASP's potentials at the atoms were these, in eV.

```
       1 -82.9857       2 -83.1203       3 -82.7385       4 -81.7805       5 -82.8187
       6 -83.3346       7 -82.8876       8 -83.3953       9 -82.0545      10 -82.8813
      11 -83.1079      12 -82.9779      13 -82.9568      14 -82.1541      15 -81.1764
      16 -82.5783      17 -82.8228      18 -82.7770      19 -82.9219      20 -82.7503
      21 -81.8947      22 -82.8502      23 -81.6070      24 -82.9248      25 -82.7195
      26 -82.8149      27 -83.3178      28 -83.6561      29 -82.1452      30 -82.7847
      31 -82.8288      32 -82.6164      33 -83.3853      34 -83.3526      35 -82.9289
      36 -83.1358      37 -83.1407      38 -82.7337      39 -82.8860      40 -82.7699
      41 -82.7048      42 -81.9468      43 -82.7570      44 -81.9014      45 -82.8858
      46 -83.1302      47 -82.7740      48 -83.7730      49 -82.9675      50 -82.8011
      51 -83.1214      52 -82.2945      53 -81.6371      54 -82.6663      55 -82.7057
      56 -82.6859      57 -82.7598      58 -82.6160      59 -83.4764      60 -82.7610
      61 -81.8736      62 -82.5491      63 -82.8241      64 -82.5721      65 -82.0252
      66 -83.3557      67 -83.4064      68 -82.5405      69 -83.0428      70 -82.6799
      71 -83.2216      72 -81.7134      73 -82.7069      74 -82.8961      75 -83.0374
      76 -82.8800      77 -40.2862      78 -39.9705      79 -40.0969      80 -40.1664
      81 -40.2309      82 -40.1211      83 -40.1931      84 -39.2917      85 -40.2668
      86 -40.1425      87 -40.2313      88 -39.8591      89 -40.9271      90-107.8289
      91-107.2726      92-107.2852      93-107.1082      94 -43.2383      95 -43.9102
      96 -43.9246      97 -44.0476      98 -44.0819      99 -43.8030     100 -43.5953
```

The point-charge model gives +0.969 eV for the images. Beyond 5.04 Å the 58 far atoms' potentials differ from the model's by +0.063 V, with a scatter of 0.159 V. So E_corr = 0.969 − (+2)(0.063) = +0.843 eV.

E_defect − E_perfect = −1089.2838 − (−1116.4213) = 27.137 eV.

With the second sampling of k the same atoms gave this.

```
   1 F= -.10892725E+04 E0= -.10892668E+04  d E =-.112838E-01  mag=     7.0000
```

There the difference is −1089.2668 − (−1116.3927) = 27.126 eV. The error bar is √(0.012² + 0.317² + 0.006²), which is rounded to 0.32 eV.

Against the pure elements, with E_F = 0, E_f = 27.137 + (0.843) + (−33.799) − (−13.785) + (+2)(−0.464) = 7.04 ± 0.32 eV. It becomes 7.04 + (−8.13) − (0.02) = −1.11 eV when fixed by the rival phases.

##### Charge 0, started with one Ge reduced by two

VASP printed this energy after each step of the relaxation, in eV, and then these last iterations.

```
   1 F= -.10842965E+04 E0= -.10842965E+04  d E =-.489667E-05  mag=     8.0000
   1 F= -.10863255E+04 E0= -.10863255E+04  d E =-.108633E+04  mag=     8.0000
   2 F= -.10858617E+04 E0= -.10858617E+04  d E =-.108586E+04  mag=     8.0000
   3 F= -.10866420E+04 E0= -.10866420E+04  d E =-.108664E+04  mag=     8.0000
   4 F= -.10867771E+04 E0= -.10867771E+04  d E =-.108678E+04  mag=     8.0000
   5 F= -.10868326E+04 E0= -.10868326E+04  d E =-.108683E+04  mag=     8.0000
   6 F= -.10868120E+04 E0= -.10868120E+04  d E =-.108681E+04  mag=     8.0000
   7 F= -.10868591E+04 E0= -.10868591E+04  d E =-.108686E+04  mag=     8.0000
   8 F= -.10868730E+04 E0= -.10868730E+04  d E =-.108687E+04  mag=     8.0000
   9 F= -.10868465E+04 E0= -.10868465E+04  d E =-.108685E+04  mag=     8.0000
  10 F= -.10868968E+04 E0= -.10868968E+04  d E =-.108690E+04  mag=     8.0000
  11 F= -.10868812E+04 E0= -.10868812E+04  d E =-.108688E+04  mag=     8.0000
  12 F= -.10868843E+04 E0= -.10868843E+04  d E =-.108688E+04  mag=     8.0000
  13 F= -.10868474E+04 E0= -.10868474E+04  d E =-.108685E+04  mag=     8.0000
  14 F= -.10868946E+04 E0= -.10868946E+04  d E =-.108689E+04  mag=     8.0000
  15 F= -.10868647E+04 E0= -.10868647E+04  d E =-.108686E+04  mag=     8.0000
  16 F= -.10869020E+04 E0= -.10869020E+04  d E =-.108690E+04  mag=     8.0000
  17 F= -.10868980E+04 E0= -.10868980E+04  d E =-.108690E+04  mag=     8.0000
   1 F= -.10869003E+04 E0= -.10869003E+04  d E =-.150405E-18  mag=     8.0000

       N       E                     dE             d eps       ncg     rms          rms(c)
DAV:   1    -0.108690027738E+04   -0.10869E+04   -0.56143E-04   968   0.206E-01    0.625E-02
DAV:   2    -0.108690029600E+04   -0.18618E-04   -0.20499E-04   928   0.856E-02    0.106E-01
DAV:   3    -0.108690030943E+04   -0.13435E-04   -0.11593E-04   880   0.582E-02
   1 F= -.10869003E+04 E0= -.10869003E+04  d E =-.150405E-18  mag=     8.0000

  free  energy   TOTEN  =     -1086.90030943 eV
  energy  without entropy=    -1086.90030943  energy(sigma->0) =    -1086.90030943
```

It has 2 electrons more than the nominal charges would give. It started from the atoms of charge +2, with that cation's neighbours pushed out. In 19 steps F fell by 2.60 eV, E0 ended at −1086.9003 eV, and the largest force ended at 0.208 eV/Å. The cell's moment is 8.00 μB, against 8.00 without the defect.

Its atoms are F 1 to 76, Ge 77 to 89, La 90 to 93 and Yb 94 to 100. These are the relaxed atoms nearest to the defect, and any others that moved far, with the moments that VASP found in their spheres.

| Atom | From the defect (Å) | Offset x, y, z (Å) | Moved (Å) | Moment (μB) |
|---|---|---|---|---|
| Ge89 (the defect's) | 0.00 | 0.00 0.00 0.00 | 0.29 | 0.44 |
| F34 | 1.87 | −1.20 0.70 −1.25 | 0.29 | 0.04 |
| F67 | 1.96 | −0.98 −1.69 −0.02 | 0.22 | 0.07 |
| F6 | 1.97 | −1.18 0.47 1.50 | 0.15 | 0.09 |
| F27 | 1.98 | 0.94 1.73 −0.15 | 0.38 | 0.09 |
| F59 | 2.05 | 0.66 −0.76 −1.79 | 0.11 | 0.05 |
| F48 | 2.27 | 1.82 −1.29 0.36 | 0.34 | 0.06 |
| F9 | 2.81 | 1.78 0.52 2.11 | 0.49 | 0.01 |
| F33 | 3.35 | −1.20 3.06 0.65 | 0.14 | 0.00 |
| Yb97 | 3.43 | −0.51 0.25 −3.38 | 0.06 | 0.98 |
| F16 | 3.70 | 1.59 1.16 −3.13 | 0.08 | 0.00 |
| F42 | 3.73 | 0.97 −3.47 −0.97 | 0.11 | 0.00 |
| F69 | 3.83 | 3.49 0.44 −1.51 | 0.10 | 0.00 |
| Yb99 | 3.86 | −0.58 −3.80 0.34 | 0.05 | 0.99 |
| Ge78 | 3.87 | 3.66 −1.18 0.40 | 0.31 | 0.01 |
| F49 | 5.17 | 3.88 −0.04 3.42 | 0.34 | 0.00 |

VASP's levels round the last filled one were these, in eV.

```
 spin component 1
 k-point     1 :       0.2300   -0.2300   -0.2080
  band No.  band energies     occupation
    397      -1.9904      1.00000
    398      -1.0943      1.00000
    399      -0.9904      1.00000
    400      -0.5842      1.00000
    401      -0.5216      1.00000
    402       1.3937      1.00000
    403       4.8524      0.00000
    404       4.9061      0.00000
    405       4.9353      0.00000
    406       4.9527      0.00000
    407       4.9890      0.00000
    408       5.0095      0.00000
 spin component 2
 k-point     1 :       0.2300   -0.2300   -0.2080
  band No.  band energies     occupation
    389      -2.0164      1.00000
    390      -1.9813      1.00000
    391      -1.0832      1.00000
    392      -0.9806      1.00000
    393      -0.5772      1.00000
    394      -0.4965      1.00000
    395       2.6607      0.00000
    396       3.5079      0.00000
    397       3.5255      0.00000
    398       3.6533      0.00000
    399       3.8736      0.00000
    400       3.9384      0.00000
```

The mean potential at the atoms differs from the perfect cell's so that +0.009 eV is added to each, and the perfect cell's highest filled level, −0.553 eV, is taken away. The shares are from VASP's projections on the atoms.

| Spin | Band | Level (eV) | Filling | Atoms spanned | Largest shares |
|---|---|---|---|---|---|
| up | 402 | 1.96 | 1.00 | 4 | Ge89 46%, F27 10%, F6 10% |
| up | 403 | 5.41 | 0.00 | 3.7 | La90 50%, Ge85 11%, Ge81 3% |
| down | 394 | 0.07 | 1.00 | 5.5 | Ge78 36%, Ge82 14%, F48 10% |
| down | 395 | 3.22 | 0.00 | 3.7 | Ge89 48%, F27 10%, F6 9% |

E_defect − E_perfect = −1086.9003 − (−1116.4213) = 29.521 eV.

With the second sampling of k the same atoms gave this.

```
   1 F= -.10868556E+04 E0= -.10868556E+04  d E =-.769748E-18  mag=     8.0000
```

There the difference is −1086.8556 − (−1116.3927) = 29.537 eV. The error bar is √(0.016² + 0.008²), which is rounded to 0.02 eV.

Against the pure elements, with E_F = 0, E_f = 29.521 + (−33.799) − (−13.785) = 9.51 ± 0.02 eV. It becomes 9.51 + (−8.13) − (0.02) = 1.35 eV when fixed by the rival phases.

Another start ended at nearly the same energy.

```
1 F= -.10868902E+04 E0= -.10868902E+04  d E =-.109095E-12  mag=     6.0000
```

##### Charge −1

VASP printed this energy after each step of the relaxation, in eV, and then these last iterations.

```
   1 F= -.10828826E+04 E0= -.10828826E+04  d E =-.354166E-69  mag=     7.0000
   1 F= -.10835637E+04 E0= -.10835637E+04  d E =-.108356E+04  mag=     7.0000
   2 F= -.10846446E+04 E0= -.10846446E+04  d E =-.108464E+04  mag=     7.0000
   3 F= -.10842926E+04 E0= -.10842926E+04  d E =-.108429E+04  mag=     7.0000
   4 F= -.10852188E+04 E0= -.10852188E+04  d E =-.108522E+04  mag=     7.0000
   5 F= -.10849342E+04 E0= -.10849342E+04  d E =-.108493E+04  mag=     7.0000
   6 F= -.10852976E+04 E0= -.10852976E+04  d E =-.108530E+04  mag=     7.0000
   7 F= -.10852180E+04 E0= -.10852180E+04  d E =-.108522E+04  mag=     7.0000
   8 F= -.10853127E+04 E0= -.10853127E+04  d E =-.108531E+04  mag=     7.0000
   9 F= -.10852741E+04 E0= -.10852741E+04  d E =-.108527E+04  mag=     7.0000
  10 F= -.10853258E+04 E0= -.10853258E+04  d E =-.108533E+04  mag=     7.0000
  11 F= -.10853050E+04 E0= -.10853050E+04  d E =-.108531E+04  mag=     7.0000
  12 F= -.10853322E+04 E0= -.10853322E+04  d E =-.108533E+04  mag=     7.0000
  13 F= -.10853218E+04 E0= -.10853218E+04  d E =-.108532E+04  mag=     7.0000
  14 F= -.10852573E+04 E0= -.10852573E+04  d E =-.108526E+04  mag=     7.0000
  15 F= -.10853302E+04 E0= -.10853302E+04  d E =-.108533E+04  mag=     7.0000
  16 F= -.10853221E+04 E0= -.10853221E+04  d E =-.108532E+04  mag=     7.0000
  17 F= -.10851765E+04 E0= -.10851765E+04  d E =-.108518E+04  mag=     7.0000
  18 F= -.10853266E+04 E0= -.10853266E+04  d E =-.108533E+04  mag=     7.0000
  19 F= -.10852624E+04 E0= -.10852624E+04  d E =-.108526E+04  mag=     7.0000
   1 F= -.10853808E+04 E0= -.10853808E+04  d E =-.348870E-25  mag=     7.0000
   1 F= -.10853633E+04 E0= -.10853633E+04  d E =-.563212E-37  mag=     7.0000
   1 F= -.10853967E+04 E0= -.10853967E+04  d E =-.634869E-38  mag=     7.0000
   1 F= -.10853973E+04 E0= -.10853973E+04  d E =-.211152E-37  mag=     7.0000
   1 F= -.10854074E+04 E0= -.10854074E+04  d E =-.367047E-41  mag=     7.0000
   1 F= -.10854080E+04 E0= -.10854080E+04  d E =-.149385E-35  mag=     7.0000
   1 F= -.10854125E+04 E0= -.10854125E+04  d E =-.110178E-46  mag=     7.0000
   1 F= -.10852883E+04 E0= -.10852883E+04  d E =-.169108E-19  mag=     7.0000
   1 F= -.10854125E+04 E0= -.10854125E+04  d E =-.230507E-45  mag=     7.0000
   1 F= -.10854156E+04 E0= -.10854156E+04  d E =-.146954E-56  mag=     7.0000
   1 F= -.10850943E+04 E0= -.10850943E+04  d E =-.678242E-35  mag=     7.0000
   1 F= -.10854168E+04 E0= -.10854168E+04  d E =-.878373E-62  mag=     7.0000

       N       E                     dE             d eps       ncg     rms          rms(c)
DAV:   1    -0.108541674341E+04   -0.10854E+04   -0.18936E-03  1056   0.285E-01    0.212E-01
DAV:   2    -0.108541681001E+04   -0.66600E-04   -0.66931E-04   944   0.160E-01    0.288E-01
DAV:   3    -0.108541684212E+04   -0.32102E-04   -0.32274E-04   928   0.101E-01
   1 F= -.10854168E+04 E0= -.10854168E+04  d E =-.878373E-62  mag=     7.0000

  free  energy   TOTEN  =     -1085.41684212 eV
  energy  without entropy=    -1085.41684212  energy(sigma->0) =    -1085.41684212
```

It has 3 electrons more than the nominal charges would give. It started from the perfect crystal's positions, with the bonds round one or two ions bent to hold the extra charge, slightly shaken. In 32 steps F fell by 2.53 eV, E0 ended at −1085.4168 eV, and the largest force ended at 0.153 eV/Å. The cell's moment is 7.00 μB, against 8.00 without the defect.

Its atoms are F 1 to 76, Ge 77 to 89, La 90 to 93 and Yb 94 to 100. These are the relaxed atoms nearest to the defect, and any others that moved far, with the moments that VASP found in their spheres.

| Atom | From the defect (Å) | Offset x, y, z (Å) | Moved (Å) | Moment (μB) |
|---|---|---|---|---|
| Ge89 (the defect's) | 0.00 | 0.00 0.00 0.00 | 0.19 | 0.00 |
| F34 | 2.00 | −1.14 0.80 −1.43 | 0.09 | 0.00 |
| F27 | 2.10 | 1.08 1.79 −0.24 | 0.20 | 0.00 |
| F59 | 2.19 | 0.60 −0.91 −1.89 | 0.04 | 0.00 |
| F6 | 2.36 | −1.69 0.43 1.60 | 0.37 | 0.00 |
| F48 | 2.39 | 2.08 −1.15 0.24 | 0.08 | 0.00 |
| F67 | 2.42 | −1.41 −1.96 −0.18 | 0.58 | 0.00 |
| F9 | 2.60 | 1.39 0.45 2.16 | 0.25 | 0.00 |
| F33 | 3.22 | −1.15 2.93 0.67 | 0.05 | 0.00 |
| Yb97 | 3.46 | −0.54 0.18 −3.41 | 0.03 | 0.98 |
| F16 | 3.69 | 1.56 1.08 −3.16 | 0.05 | 0.00 |
| F42 | 3.73 | 0.93 −3.48 −0.98 | 0.07 | 0.00 |
| Yb96 | 3.90 | 0.82 3.80 0.29 | 0.09 | 0.98 |
| Yb99 | 3.90 | −0.69 −3.83 0.27 | 0.10 | 0.98 |

VASP's levels round the last filled one were these, in eV.

```
 spin component 1
 k-point     1 :       0.2300   -0.2300   -0.2080
  band No.  band energies     occupation
    397      -1.9133      1.00000
    398      -1.0260      1.00000
    399      -0.9232      1.00000
    400      -0.4251      1.00000
    401      -0.3707      1.00000
    402       0.4691      1.00000
    403       4.8413      0.00000
    404       4.9626      0.00000
    405       5.0126      0.00000
    406       5.0331      0.00000
    407       5.0451      0.00000
    408       5.0581      0.00000
 spin component 2
 k-point     1 :       0.2300   -0.2300   -0.2080
  band No.  band energies     occupation
    390      -1.9017      1.00000
    391      -1.0228      1.00000
    392      -0.9203      1.00000
    393      -0.4243      1.00000
    394      -0.3696      1.00000
    395       0.4709      1.00000
    396       3.4469      0.00000
    397       3.5173      0.00000
    398       3.7853      0.00000
    399       3.8333      0.00000
    400       4.0506      0.00000
    401       4.2012      0.00000
```

The mean potential at the atoms differs from the perfect cell's so that −0.016 eV is added to each, and the perfect cell's highest filled level, −0.553 eV, is taken away. The shares are from VASP's projections on the atoms.

| Spin | Band | Level (eV) | Filling | Atoms spanned | Largest shares |
|---|---|---|---|---|---|
| up | 400 | 0.11 | 1.00 | 9.1 | Ge78 27%, Ge82 10%, Ge84 9% |
| up | 401 | 0.17 | 1.00 | 7.2 | Ge84 32%, Ge78 10%, F10 8% |
| up | 402 | 1.01 | 1.00 | 4.8 | Ge89 41%, F6 10%, F27 10% |
| up | 403 | 5.38 | 0.00 | 20.3 | Ge85 14%, La92 12%, Ge87 5% |
| down | 393 | 0.11 | 1.00 | 9 | Ge78 27%, Ge82 10%, Ge84 8% |
| down | 394 | 0.17 | 1.00 | 7.1 | Ge84 32%, Ge78 10%, F10 8% |
| down | 395 | 1.01 | 1.00 | 4.8 | Ge89 41%, F6 10%, F27 10% |
| down | 396 | 3.98 | 0.00 | 1 | Yb95 100% |

VASP's potentials at the atoms were these, in eV.

```
       1 -83.1414       2 -82.5218       3 -82.9030       4 -81.7409       5 -82.7894
       6 -81.4280       7 -83.0327       8 -82.8722       9 -82.3070      10 -82.5809
      11 -83.3478      12 -82.9918      13 -83.2352      14 -82.3457      15 -81.4302
      16 -82.6436      17 -82.9778      18 -83.1762      19 -82.9561      20 -82.7064
      21 -82.2358      22 -82.7779      23 -81.9134      24 -82.8902      25 -82.9429
      26 -82.7643      27 -81.6868      28 -83.1458      29 -82.0499      30 -82.8296
      31 -82.4983      32 -82.8787      33 -82.8576      34 -82.1069      35 -82.9137
      36 -83.1484      37 -83.2241      38 -82.8420      39 -83.0299      40 -82.6701
      41 -82.8159      42 -81.7370      43 -82.8142      44 -82.1288      45 -82.9359
      46 -82.9687      47 -83.1666      48 -81.9953      49 -83.2607      50 -82.8037
      51 -83.2213      52 -82.1026      53 -81.3778      54 -82.7288      55 -83.0688
      56 -82.9873      57 -83.2088      58 -82.7608      59 -82.1292      60 -82.8027
      61 -81.7933      62 -82.8280      63 -82.9936      64 -82.7794      65 -81.9198
      66 -83.1997      67 -81.3383      68 -82.8799      69 -82.3791      70 -83.0297
      71 -82.9324      72 -81.9396      73 -82.9121      74 -83.2764      75 -83.3521
      76 -82.9808      77 -40.4656      78 -38.8409      79 -40.3589      80 -40.1699
      81 -40.4457      82 -39.3090      83 -40.3728      84 -39.0963      85 -40.6629
      86 -40.1480      87 -40.5176      88 -39.3868      89 -38.7065      90-107.2885
      91-107.2171      92-107.5823      93-107.3003      94 -43.3991      95 -44.1846
      96 -43.5707      97 -43.7883      98 -44.1236      99 -43.4116     100 -43.8551
```

The point-charge model gives +0.242 eV for the images. Beyond 5.04 Å the 58 far atoms' potentials differ from the model's by −0.039 V, with a scatter of 0.069 V. So E_corr = 0.242 − (−1)(−0.039) = +0.204 eV.

E_defect − E_perfect = −1085.4168 − (−1116.4213) = 31.004 eV.

With the second sampling of k the same atoms gave this.

```
   1 F= -.10853441E+04 E0= -.10853441E+04  d E =-.327898E-11  mag=     7.0000
```

There the difference is −1085.3441 − (−1116.3927) = 31.049 eV. The error bar is √(0.044² + 0.069² + 0.004²), which is rounded to 0.08 eV.

Against the pure elements, with E_F = 0, E_f = 31.004 + (0.204) + (−33.799) − (−13.785) + (−1)(−0.464) = 11.66 ± 0.08 eV. It becomes 11.66 + (−8.13) − (0.02) = 3.51 eV when fixed by the rival phases.

##### Its transition levels

Its lowest states cross where E_F = (9.51 − (7.04))/2 = 1.23 eV, from +2 to 0 and E_F = (11.66 − (9.51))/1 = 2.15 eV, from 0 to −1. This leaves out charge +1, for which no run reached a usable energy, and which could add a level or replace one.

#### The F vacancy, on site F8

##### Charge +1

VASP printed this energy after each step of the relaxation, in eV, and then these last iterations.

```
   1 F= -.11103220E+04 E0= -.11103220E+04  d E =-.436036E-12  mag=     8.0000
   1 F= -.11109871E+04 E0= -.11109871E+04  d E =-.111099E+04  mag=     8.0000
   2 F= -.11111034E+04 E0= -.11111034E+04  d E =-.111110E+04  mag=     8.0000
   3 F= -.11113166E+04 E0= -.11113166E+04  d E =-.111132E+04  mag=     8.0000
   4 F= -.11113332E+04 E0= -.11113332E+04  d E =-.111133E+04  mag=     8.0000
   5 F= -.11114407E+04 E0= -.11114407E+04  d E =-.111144E+04  mag=     8.0000
   6 F= -.11113247E+04 E0= -.11113247E+04  d E =-.111132E+04  mag=     8.0000
   7 F= -.11114966E+04 E0= -.11114966E+04  d E =-.111150E+04  mag=     8.0000
   8 F= -.11115770E+04 E0= -.11115770E+04  d E =-.111158E+04  mag=     8.0000
   9 F= -.11115987E+04 E0= -.11115987E+04  d E =-.111160E+04  mag=     8.0000
  10 F= -.11116620E+04 E0= -.11116620E+04  d E =-.111166E+04  mag=     8.0000
  11 F= -.11116353E+04 E0= -.11116353E+04  d E =-.111164E+04  mag=     8.0000
  12 F= -.11117012E+04 E0= -.11117012E+04  d E =-.111170E+04  mag=     8.0000
  13 F= -.11117520E+04 E0= -.11117520E+04  d E =-.111175E+04  mag=     8.0000
  14 F= -.11115102E+04 E0= -.11115102E+04  d E =-.111151E+04  mag=     8.0000
  15 F= -.11117672E+04 E0= -.11117672E+04  d E =-.111177E+04  mag=     8.0000
  16 F= -.11116989E+04 E0= -.11116989E+04  d E =-.111170E+04  mag=     8.0000
  17 F= -.11118022E+04 E0= -.11118022E+04  d E =-.111180E+04  mag=     8.0000
  18 F= -.11117579E+04 E0= -.11117579E+04  d E =-.111176E+04  mag=     8.0000
  19 F= -.11118203E+04 E0= -.11118203E+04  d E =-.111182E+04  mag=     8.0000
  20 F= -.11117610E+04 E0= -.11117610E+04  d E =-.111176E+04  mag=     8.0000
  21 F= -.11118293E+04 E0= -.11118293E+04  d E =-.111183E+04  mag=     8.0000
  22 F= -.11117993E+04 E0= -.11117993E+04  d E =-.111180E+04  mag=     8.0000
  23 F= -.11118351E+04 E0= -.11118351E+04  d E =-.111184E+04  mag=     8.0000
  24 F= -.11118219E+04 E0= -.11118219E+04  d E =-.111182E+04  mag=     8.0000
  25 F= -.11117844E+04 E0= -.11117844E+04  d E =-.111178E+04  mag=     8.0000
  26 F= -.11118310E+04 E0= -.11118310E+04  d E =-.111183E+04  mag=     8.0000
  27 F= -.11118161E+04 E0= -.11118161E+04  d E =-.111182E+04  mag=     8.0000
  28 F= -.11117319E+04 E0= -.11117319E+04  d E =-.111173E+04  mag=     8.0000
   1 F= -.11118212E+04 E0= -.11118212E+04  d E =-.563212E-55  mag=     8.0000

       N       E                     dE             d eps       ncg     rms          rms(c)
DAV:   1    -0.111182104944E+04   -0.11118E+04   -0.58514E-03  1224   0.473E-01    0.813E-01
DAV:   2    -0.111182113152E+04   -0.82082E-04   -0.98302E-04   976   0.187E-01    0.810E-01
DAV:   3    -0.111182117018E+04   -0.38664E-04   -0.40611E-04   864   0.112E-01
   1 F= -.11118212E+04 E0= -.11118212E+04  d E =-.563212E-55  mag=     8.0000

  free  energy   TOTEN  =     -1111.82117018 eV
  energy  without entropy=    -1111.82117018  energy(sigma->0) =    -1111.82117018
```

At this charge every ion could keep its nominal one. It started from the perfect crystal's positions, slightly shaken. In 30 steps F fell by 1.50 eV, E0 ended at −1111.8212 eV, and the largest force ended at 0.337 eV/Å. The cell's moment is 8.00 μB, against 8.00 without the defect.

Its atoms are F 1 to 75, Ge 76 to 87, La 88 to 91 and Yb 92 to 99. These are the relaxed atoms nearest to the defect, and any others that moved far, with the moments that VASP found in their spheres.

| Atom | From the defect (Å) | Offset x, y, z (Å) | Moved (Å) | Moment (μB) |
|---|---|---|---|---|
| F70 | 2.27 | 1.64 −1.48 −0.54 | 0.35 | 0.00 |
| F40 | 2.52 | 0.23 0.78 −2.38 | 0.08 | 0.00 |
| Ge83 | 2.57 | 0.62 2.16 −1.24 | 0.54 | 0.00 |
| F10 | 2.58 | −1.21 2.13 −0.80 | 0.36 | 0.00 |
| F65 | 2.58 | −0.27 −2.31 1.13 | 0.05 | 0.00 |
| F54 | 2.60 | 0.58 −0.22 2.53 | 0.09 | 0.00 |
| Ge87 | 2.75 | 0.22 −2.64 −0.72 | 0.91 | 0.00 |
| F14 | 2.79 | −2.55 −0.90 0.69 | 0.05 | 0.00 |
| F75 | 2.94 | 2.72 0.15 1.10 | 0.07 | 0.00 |
| F18 | 3.19 | −1.61 1.22 2.47 | 0.08 | 0.00 |
| Yb93 | 3.21 | −1.57 −1.02 2.60 | 0.04 | 0.99 |
| F4 | 3.27 | −2.47 −0.40 −2.10 | 0.07 | 0.00 |
| F11 | 3.47 | 0.07 2.96 1.80 | 0.18 | 0.00 |
| Ge86 | 3.70 | 2.38 −0.30 2.82 | 0.03 | 0.00 |
| F46 | 4.19 | −2.55 3.14 1.07 | 0.40 | 0.00 |
| F44 | 4.23 | 1.45 −3.97 0.18 | 0.49 | 0.00 |

VASP's levels round the last filled one were these, in eV.

```
 spin component 1
 k-point     1 :       0.2300   -0.2300   -0.2080
  band No.  band energies     occupation
    403      -2.0307      1.00000
    404      -1.9016      1.00000
    405      -1.2448      1.00000
    406      -1.0768      1.00000
    407      -0.8957      1.00000
    408      -0.5505      1.00000
    409       4.5584      0.00000
    410       4.5650      0.00000
    411       4.5930      0.00000
    412       4.6362      0.00000
    413       4.6406      0.00000
    414       4.6488      0.00000
 spin component 2
 k-point     1 :       0.2300   -0.2300   -0.2080
  band No.  band energies     occupation
    395      -2.0249      1.00000
    396      -1.8933      1.00000
    397      -1.2422      1.00000
    398      -1.0735      1.00000
    399      -0.8939      1.00000
    400      -0.5494      1.00000
    401       3.5412      0.00000
    402       3.5858      0.00000
    403       3.7205      0.00000
    404       3.8973      0.00000
    405       3.9109      0.00000
    406       4.0554      0.00000
```

The mean potential at the atoms differs from the perfect cell's so that +0.050 eV is added to each, and the perfect cell's highest filled level, −0.553 eV, is taken away. The shares are from VASP's projections on the atoms.

| Spin | Band | Level (eV) | Filling | Atoms spanned | Largest shares |
|---|---|---|---|---|---|
| up | 408 | 0.05 | 1.00 | 6.9 | Ge77 28%, Ge81 20%, F8 10% |
| up | 409 | 5.16 | 0.00 | 1.1 | La90 94% |
| down | 400 | 0.05 | 1.00 | 6.9 | Ge77 28%, Ge81 20%, F8 10% |
| down | 401 | 4.14 | 0.00 | 1 | Yb93 99% |

VASP's potentials at the atoms were these, in eV.

```
       1 -82.9972       2 -82.7163       3 -82.8704       4 -81.6844       5 -82.6658
       6 -82.0523       7 -82.9288       8 -83.2143       9 -83.0022      10 -83.0567
      11 -83.2250      12 -82.9209      13 -83.2259      14 -82.1136      15 -81.4427
      16 -82.5698      17 -82.8702      18 -83.1160      19 -82.9777      20 -82.8784
      21 -82.4123      22 -82.8367      23 -82.0674      24 -82.7624      25 -82.8397
      26 -82.8638      27 -82.0534      28 -83.0934      29 -82.4854      30 -82.7053
      31 -83.5373      32 -83.0426      33 -82.8239      34 -81.8479      35 -82.7961
      36 -83.1243      37 -83.0438      38 -82.8737      39 -82.8631      40 -82.7762
      41 -82.7446      42 -81.5647      43 -82.9119      44 -83.3268      45 -82.7967
      46 -83.4100      47 -82.8933      48 -83.2739      49 -82.7818      50 -83.2587
      51 -82.1737      52 -81.3187      53 -82.8221      54 -82.9898      55 -83.0538
      56 -83.0226      57 -82.7472      58 -82.1295      59 -82.6897      60 -81.7541
      61 -82.6661      62 -82.8615      63 -82.6682      64 -82.3847      65 -83.1403
      66 -82.0181      67 -82.7787      68 -82.4761      69 -82.9188      70 -83.1574
      71 -82.2318      72 -82.7742      73 -83.0501      74 -83.3073      75 -82.9163
      76 -40.3199      77 -39.2198      78 -40.5204      79 -40.3772      80 -40.3277
      81 -39.3410      82 -40.2162      83 -39.4543      84 -40.5927      85 -40.0603
      86 -40.4177      87 -39.5599      88-107.5393      89-107.1315      90-108.0338
      91-107.1883      92 -43.7014      93 -44.0850      94 -43.5650      95 -43.7179
      96 -43.3803      97 -44.0477      98 -43.5050      99 -43.8978
```

The point-charge model gives +0.242 eV for the images. Beyond 5.04 Å the 61 far atoms' potentials differ from the model's by +0.080 V, with a scatter of 0.107 V. So E_corr = 0.242 − (+1)(0.080) = +0.162 eV.

E_defect − E_perfect = −1111.8212 − (−1116.4213) = 4.600 eV.

With the second sampling of k the same atoms gave this.

```
   1 F= -.11118275E+04 E0= -.11118275E+04  d E =-.311216E-44  mag=     8.0000
```

There the difference is −1111.8275 − (−1116.3927) = 4.565 eV. The error bar is √(0.035² + 0.107² + 0.020²), which is rounded to 0.12 eV.

Against the pure elements, with E_F = 0, E_f = 4.600 + (0.162) + (−2.857) + (+1)(−0.464) = 1.44 ± 0.12 eV. It becomes 1.44 + (−3.25) = −1.81 eV when fixed by the rival phases.

#### The F interstitial, from void 3

##### Charge −1

VASP printed this energy after each step of the relaxation, in eV, and then these last iterations.

```
   1 F= -.11200730E+04 E0= -.11200730E+04  d E =-.268892E-24  mag=     8.0000
   1 F= -.11201631E+04 E0= -.11201631E+04  d E =-.112016E+04  mag=     8.0000
   2 F= -.11202503E+04 E0= -.11202503E+04  d E =-.112025E+04  mag=     8.0000
   3 F= -.11202342E+04 E0= -.11202342E+04  d E =-.112023E+04  mag=     8.0000
   4 F= -.11202914E+04 E0= -.11202914E+04  d E =-.112029E+04  mag=     8.0000
   5 F= -.11201267E+04 E0= -.11201267E+04  d E =-.112013E+04  mag=     8.0000
   6 F= -.11203034E+04 E0= -.11203034E+04  d E =-.112030E+04  mag=     8.0000
   7 F= -.11202285E+04 E0= -.11202285E+04  d E =-.112023E+04  mag=     8.0000
   8 F= -.11203155E+04 E0= -.11203155E+04  d E =-.112032E+04  mag=     8.0000
   9 F= -.11202934E+04 E0= -.11202934E+04  d E =-.112029E+04  mag=     8.0000
  10 F= -.11203208E+04 E0= -.11203208E+04  d E =-.112032E+04  mag=     8.0000
  11 F= -.11203090E+04 E0= -.11203090E+04  d E =-.112031E+04  mag=     8.0000
  12 F= -.11203122E+04 E0= -.11203122E+04  d E =-.112031E+04  mag=     8.0000
  13 F= -.11198923E+04 E0= -.11198923E+04  d E =-.111989E+04  mag=     8.0000
  14 F= -.11203065E+04 E0= -.11203065E+04  d E =-.112031E+04  mag=     8.0000
  15 F= -.11200645E+04 E0= -.11200645E+04  d E =-.112006E+04  mag=     8.0000
   1 F= -.11203129E+04 E0= -.11203129E+04  d E =-.988634E-44  mag=     8.0000

       N       E                     dE             d eps       ncg     rms          rms(c)
DAV:   1    -0.112031280956E+04   -0.11203E+04   -0.25874E-03  1144   0.283E-01    0.394E-01
DAV:   2    -0.112031285331E+04   -0.43751E-04   -0.54514E-04   952   0.135E-01    0.396E-01
DAV:   3    -0.112031287632E+04   -0.23010E-04   -0.28255E-04   928   0.957E-02
   1 F= -.11203129E+04 E0= -.11203129E+04  d E =-.988634E-44  mag=     8.0000

  free  energy   TOTEN  =     -1120.31287632 eV
  energy  without entropy=    -1120.31287632  energy(sigma->0) =    -1120.31287632
```

At this charge every ion could keep its nominal one. It started from PET-OMat's structure, slightly shaken. In 17 steps F fell by 0.24 eV, E0 ended at −1120.3129 eV, and the largest force ended at 0.177 eV/Å. The cell's moment is 8.00 μB, against 8.00 without the defect.

Its atoms are F 1 to 77, Ge 78 to 89, La 90 to 93 and Yb 94 to 101. These are the relaxed atoms nearest to the defect, and any others that moved far, with the moments that VASP found in their spheres.

| Atom | From the defect (Å) | Offset x, y, z (Å) | Moved (Å) | Moment (μB) |
|---|---|---|---|---|
| F77 (the defect's) | 0.00 | 0.00 0.00 0.00 |  | 0.00 |
| Yb98 | 2.10 | −0.30 1.79 −1.06 | 0.27 | 0.98 |
| Yb100 | 2.14 | −1.00 −1.68 −0.88 | 0.19 | 0.98 |
| F67 | 2.42 | −1.89 0.22 −1.49 | 0.70 | 0.00 |
| F52 | 2.49 | 0.44 −2.37 0.62 | 0.42 | 0.00 |
| F48 | 2.56 | 1.85 1.33 −1.17 | 0.54 | 0.00 |
| F76 | 2.59 | −2.21 −0.90 1.01 | 0.18 | 0.00 |
| F9 | 2.64 | 0.85 2.31 0.94 | 0.09 | 0.00 |
| F42 | 2.74 | 0.59 −1.49 −2.22 | 0.04 | 0.00 |
| F56 | 2.85 | 1.55 0.22 2.38 | 0.08 | 0.00 |
| F8 | 2.92 | 2.75 −0.98 −0.05 | 0.35 | 0.00 |
| F6 | 3.02 | −1.80 2.41 0.33 | 0.11 | 0.00 |
| F59 | 3.22 | 0.18 0.98 −3.07 | 0.15 | 0.00 |
| F63 | 3.24 | −0.58 −1.36 2.88 | 0.12 | 0.00 |
| F33 | 5.42 | 4.74 −2.55 −0.63 | 0.32 | 0.00 |

VASP's levels round the last filled one were these, in eV.

```
 spin component 1
 k-point     1 :       0.2300   -0.2300   -0.2080
  band No.  band energies     occupation
    411      -1.7404      1.00000
    412      -1.3841      1.00000
    413      -0.9768      1.00000
    414      -0.8388      1.00000
    415      -0.5170      1.00000
    416      -0.3020      1.00000
    417       4.8375      0.00000
    418       4.9194      0.00000
    419       4.9476      0.00000
    420       4.9807      0.00000
    421       4.9857      0.00000
    422       5.0030      0.00000
 spin component 2
 k-point     1 :       0.2300   -0.2300   -0.2080
  band No.  band energies     occupation
    403      -1.7251      1.00000
    404      -1.3772      1.00000
    405      -0.9732      1.00000
    406      -0.8358      1.00000
    407      -0.5154      1.00000
    408      -0.3007      1.00000
    409       3.4921      0.00000
    410       3.5111      0.00000
    411       3.8626      0.00000
    412       3.8931      0.00000
    413       4.1560      0.00000
    414       4.3137      0.00000
```

The mean potential at the atoms differs from the perfect cell's so that −0.040 eV is added to each, and the perfect cell's highest filled level, −0.553 eV, is taken away. The shares are from VASP's projections on the atoms.

| Spin | Band | Level (eV) | Filling | Atoms spanned | Largest shares |
|---|---|---|---|---|---|
| up | 416 | 0.21 | 1.00 | 5.2 | Ge85 39%, Ge89 10%, F67 10% |
| up | 417 | 5.35 | 0.00 | 13.9 | La92 18%, La90 13%, Ge80 9% |
| down | 408 | 0.21 | 1.00 | 5.2 | Ge85 39%, F67 10%, Ge89 10% |
| down | 409 | 4.01 | 0.00 | 1 | Yb95 99% |

VASP's potentials at the atoms were these, in eV.

```
       1 -83.1405       2 -82.7233       3 -82.8996       4 -81.7024       5 -82.7976
       6 -82.0992       7 -83.0029       8 -82.8969       9 -82.7679      10 -82.4956
      11 -83.2817      12 -82.9539      13 -83.3432      14 -82.2161      15 -81.3744
      16 -82.6139      17 -83.0046      18 -83.1033      19 -83.0316      20 -82.8056
      21 -82.1164      22 -82.8326      23 -81.9613      24 -82.8678      25 -83.0250
      26 -82.7505      27 -81.6342      28 -83.1110      29 -81.8858      30 -82.9636
      31 -82.4651      32 -82.9633      33 -82.7220      34 -81.5511      35 -82.9470
      36 -83.1155      37 -83.3292      38 -82.9868      39 -82.9436      40 -82.6513
      41 -82.7853      42 -81.6476      43 -82.8208      44 -82.1125      45 -82.9266
      46 -82.8857      47 -83.0098      48 -82.5710      49 -83.3357      50 -82.5979
      51 -83.2044      52 -81.7700      53 -81.4536      54 -82.6811      55 -83.0349
      56 -83.0140      57 -83.1200      58 -82.8401      59 -82.1539      60 -82.7328
      61 -81.8907      62 -82.7635      63 -82.9198      64 -82.6858      65 -81.5296
      66 -83.0903      67 -81.3035      68 -82.8432      69 -82.2633      70 -82.9022
      71 -82.6832      72 -81.8694      73 -82.8233      74 -83.1366      75 -83.1955
      76 -82.8093      77 -81.1263      78 -40.4467      79 -39.1478      80 -40.5204
      81 -40.1839      82 -40.5328      83 -39.2838      84 -40.2822      85 -39.0489
      86 -40.5603      87 -40.1136      88 -40.4354      89 -39.2481      90-107.6065
      91-107.1736      92-107.6384      93-107.2162      94 -43.2998      95 -44.1411
      96 -43.4676      97 -43.7792      98 -42.9879      99 -44.1171     100 -43.1768
     101 -43.7455
```

The point-charge model gives +0.242 eV for the images. Beyond 5.04 Å the 62 far atoms' potentials differ from the model's by −0.062 V, with a scatter of 0.090 V. So E_corr = 0.242 − (−1)(−0.062) = +0.180 eV.

E_defect − E_perfect = −1120.3129 − (−1116.4213) = −3.892 eV.

With the second sampling of k the same atoms gave this.

```
   1 F= -.11202567E+04 E0= -.11202567E+04  d E =-.137647E-38  mag=     8.0000
```

There the difference is −1120.2567 − (−1116.3927) = −3.864 eV. The error bar is √(0.028² + 0.090² + 0.014²), which is rounded to 0.10 eV.

Against the pure elements, with E_F = 0, E_f = −3.892 + (0.180) − (−2.857) + (−1)(−0.464) = −0.39 ± 0.10 eV. It becomes −0.39 − (−3.25) = 2.86 eV when fixed by the rival phases.

### All the formation energies

| Defect | Charge | fixed by the rival phases (eV) | Error bar (eV) |
|---|---|---|---|
| La vacancy | 0 | 5.95 | 0.17 |
| La vacancy | −1 | 6.68 | 0.23 |
| La vacancy | −2 | 10.44 | 0.34 |
| La vacancy | −3 | 11.50 | 0.83 |
| La interstitial | +2 | −0.69 | 0.27 |
| La interstitial | +1 | 0.34 | 0.16 |
| La-on-Yb antisite | 0 | 0.23 | 0.01 |
| Yb vacancy | 0 | 5.15 | 0.19 |
| Yb vacancy | −1 | 5.81 | 0.27 |
| Yb vacancy | −2 | 9.66 | 0.39 |
| Yb interstitial | +2 | 0.11 | 0.24 |
| Yb interstitial | +1 | 0.54 | 0.18 |
| Yb interstitial | 0 | 3.44 | 0.02 |
| Yb-on-La antisite | 0 | 0.08 | 0.05 |
| Yb-on-La antisite | −1 | 5.03 | 0.45 |
| Ge vacancy | 0 | 1.74 | 0.01 |
| Ge vacancy | −1 | 4.85 | 0.23 |
| Ge vacancy | −2 | 6.58 | 0.49 |
| Ge interstitial | +4 | −1.71 | 1.31 |
| Ge interstitial | +3 | −2.58 | 0.67 |
| Ge interstitial | +2 | −2.85 | 0.36 |
| Ge-on-La antisite | +1 | −0.30 | 0.23 |
| Ge-on-La antisite | −1 | 3.20 | 0.09 |
| Ge-on-Yb antisite | +2 | −1.11 | 0.32 |
| Ge-on-Yb antisite | 0 | 1.35 | 0.02 |
| Ge-on-Yb antisite | −1 | 3.51 | 0.08 |
| F vacancy | +1 | −1.81 | 0.12 |
| F interstitial | −1 | 2.86 | 0.10 |

These are for a Fermi level at the valence band's top, and each grows by its charge times the Fermi level.

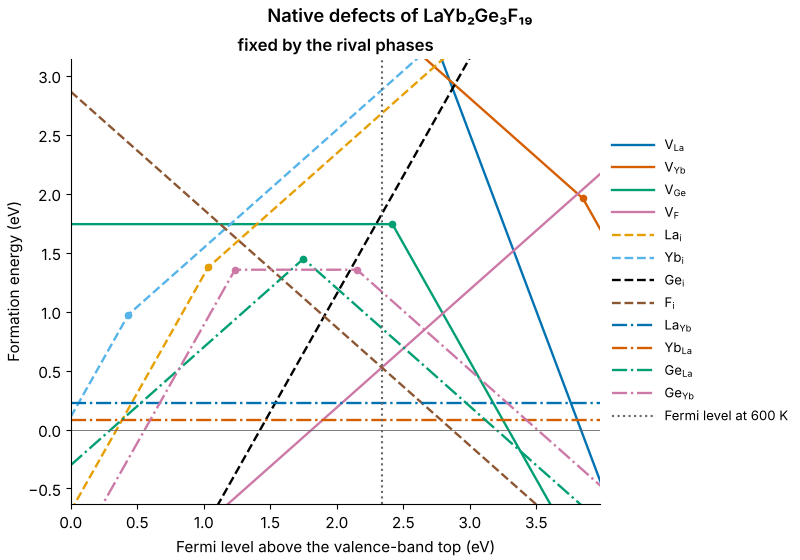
Each defect's formation energy against the Fermi level, in the lowest of the charge states that gave an energy, at the chemical potentials that the neighbouring phases fix. A line's slope is the charge, and a dot is a transition level. Vacancies (V) are solid, interstitials (i) dashed and antisites dash-dotted. The dotted line is the Fermi level at which the undoped crystal is neutral at 600 K. Lines above 3.1 eV or below −0.6 eV are cut off.

| Defect | Transition levels (eV above the valence band's top) |
|---|---|
| La vacancy | (0/−1) at 0.73 ± 0.27; (−1/−3) at 2.41 ± 0.43 |
| La interstitial | (+2/+1) at 1.03 ± 0.31 (at +2 the electron is on a host Ge 3.4 Å away) (at +1 an electron is on a host Ge 3.7 Å away) (no energy for charge +3) |
| La-on-Yb antisite | only 0 is known (no energy for charge −1) |
| Yb vacancy | (0/−1) at 0.66 ± 0.33; (−1/−2) at 3.85 ± 0.46 (doubtful: partly filled orbitals at −2) |
| Yb interstitial | (+2/+1) at 0.43 ± 0.30; (+1/0) at 2.90 ± 0.18 (doubtful: partly filled orbitals at +2) (at +1 the electron is on a host Ge 3.4 Å away) |
| Yb-on-La antisite | 0 throughout, of the charges tried (no energy for charge +1) |
| Ge vacancy | (0/−2) at 2.42 ± 0.24 (no energy for charge −4, −3 and +1) |
| Ge interstitial | +2 throughout, of the charges tried (no energy for charge +1) |
| Ge-on-La antisite | (+1/−1) at 1.75 ± 0.14 (no energy for charge 0) |
| Ge-on-Yb antisite | (+2/0) at 1.23 ± 0.16; (0/−1) at 2.15 ± 0.08 (doubtful: partly filled orbitals at +2) (no energy for charge +1) |
| F vacancy | only +1 is known (no energy for charge 0 and −1) |
| F interstitial | only −1 is known (no energy for charge 0) |

The conduction bottom is a level of single Yb ions. So where a host Yb holds a defect's carrier, a transition level within 0.1 eV of that edge is that of the host's own electrons, which the defect hardly binds. Each charge's carriers may have ended on other ions, so such a level that skips a charge is no sign of a negative U.

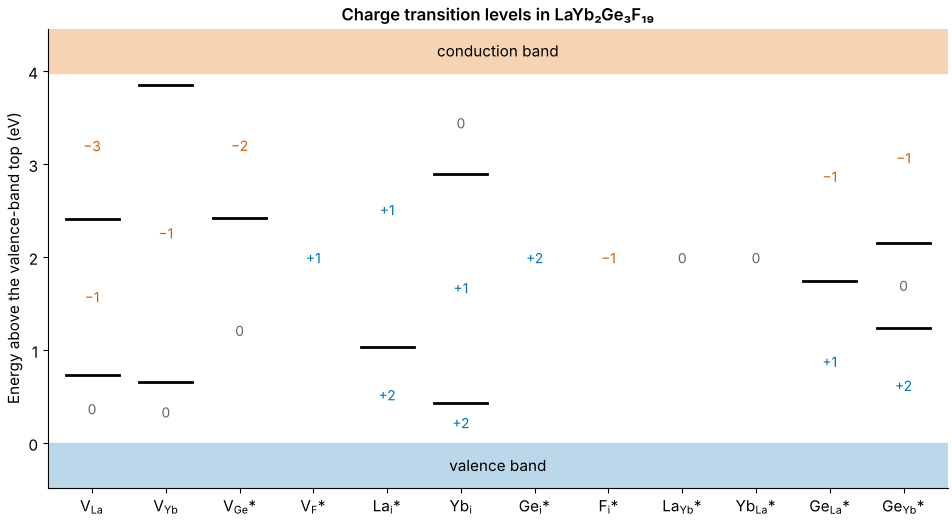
Each defect's transition levels in the gap, as black bars, with the charge that it takes for a Fermi level between them. Only some charges were tried, so a level can be missing, most of all for a dear defect. A defect without a bar keeps one of those charges across the gap, and a range too narrow for a label has none. A star marks one for which some charge gave no energy, so that its levels may be incomplete or misplaced.

### Disorder that keeps the composition

A set of defects that changes neither the composition nor the charge has an energy that depends on no chemical potential or band edge. Its members are far apart, and take the cheapest of their calculated charges that cancel, one for each kind. Where a charge gave no energy, that can force unlikely ones, and the sum is only an upper bound. In its error bar their changes with k add with their signs.

| Set | Defects | Their E_f against the pure elements (eV) | Sum (eV) | For each defect (eV) |
|---|---|---|---|---|
| La–Yb exchange | La-on-Yb antisite at 0, Yb-on-La antisite at 0 | (0.04) + (0.27) | 0.31 ± 0.06 | 0.15 |
| F Frenkel pair | F vacancy at +1, F interstitial at −1 | (1.44) + (−0.39) | 1.05 ± 0.15 | 0.53 |
| Ge Frenkel pair | Ge vacancy at −2, Ge interstitial at +2 | (6.55) + (−2.82) | 3.73 ± 0.61 | 1.86 |
| Yb Frenkel pair | Yb vacancy at −1, Yb interstitial at +1 | (13.94) + (−7.59) | 6.35 ± 0.33 | 3.17 |
| La Frenkel pair | La vacancy at −1, La interstitial at +1 | (14.99) + (−7.97) | 7.02 ± 0.28 | 3.51 |

### A larger supercell

The error bars leave out the supercell's size, so the leading defects were relaxed again in 200 atoms, a cell with edges of 14.23, 14.87 and 15.71 Å. Only the directions in which it grew are tested. Each started from the smaller cell's displacements, with the k-point (0.230, −0.230, 0.250).

VASP's last iterations for it, and its energy in eV, were these.

```
       N       E                     dE             d eps       ncg     rms          rms(c)
DAV:   1    -0.223285588292E+04   -0.22329E+04   -0.72144E-03  2220   0.373E-01    0.322E-01
DAV:   2    -0.223285565300E+04    0.22992E-03   -0.24973E-03  2025   0.165E-01    0.250E-01
DAV:   3    -0.223285565411E+04   -0.11111E-05   -0.92937E-04  1950   0.862E-02
   1 F= -.22328557E+04 E0= -.22328557E+04  d E =-.161946E-33  mag=    16.0000

  free  energy   TOTEN  =     -2232.85565411 eV
  energy  without entropy=    -2232.85565411  energy(sigma->0) =    -2232.85565411
```

It printed this electrostatic potential at each atom, as an electron's energy in eV. Its atoms are F 1 to 152, Ge 153 to 176, La 177 to 184 and Yb 185 to 200.

```
       1 -83.0181       2 -82.6945       3 -82.8095       4 -81.6825       5 -82.7057
       6 -82.0786       7 -82.9426       8 -82.9713       9 -83.0795      10 -82.7990
      11 -83.3296      12 -82.9101      13 -83.2154      14 -82.2497      15 -81.3397
      16 -82.6432      17 -82.9711      18 -83.0922      19 -83.0553      20 -82.6995
      21 -82.0921      22 -82.7123      23 -81.9601      24 -82.8016      25 -82.9269
      26 -82.6813      27 -82.0548      28 -83.0962      29 -82.1205      30 -82.7995
      31 -82.4190      32 -83.0149      33 -82.8768      34 -81.9167      35 -82.8509
      36 -83.1458      37 -83.2183      38 -82.8878      39 -83.0054      40 -82.7001
      41 -82.7805      42 -81.6672      43 -82.6861      44 -82.0957      45 -82.9095
      46 -82.9952      47 -83.0545      48 -82.7833      49 -83.3240      50 -82.9157
      51 -83.2102      52 -82.2252      53 -81.3296      54 -82.6305      55 -82.9749
      56 -83.0930      57 -83.0214      58 -82.6810      59 -82.0804      60 -82.7237
      61 -81.9329      62 -82.7965      63 -82.9092      64 -82.6769      65 -82.0596
      66 -83.1308      67 -82.1095      68 -82.7882      69 -82.4224      70 -82.9831
      71 -82.8833      72 -81.9362      73 -82.8408      74 -83.1648      75 -83.2107
      76 -82.8572      77 -82.9885      78 -82.7028      79 -82.8120      80 -81.7209
      81 -82.7313      82 -82.0989      83 -82.9235      84 -82.9948      85 -83.0288
      86 -82.8258      87 -83.3520      88 -82.9196      89 -83.2384      90 -82.2639
      91 -81.3406      92 -82.6078      93 -82.9921      94 -83.1197      95 -83.0401
      96 -82.6932      97 -82.1646      98 -82.6927      99 -81.9449     100 -82.8176
     101 -82.9199     102 -82.6747     103 -82.0180     104 -83.1235     105 -82.1829
     106 -82.7949     107 -82.3807     108 -83.0157     109 -82.8635     110 -81.9080
     111 -82.8434     112 -83.1981     113 -83.2326     114 -82.8905     115 -82.9919
     116 -82.7050     117 -82.8260     118 -81.7000     119 -82.7189     120 -82.0703
     121 -82.9316     122 -83.0046     123 -83.0327     124 -82.8071     125 -83.3218
     126 -82.9060     127 -83.2220     128 -82.2383     129 -81.3801     130 -82.6035
     131 -82.9738     132 -83.0898     133 -83.0374     134 -82.6745     135 -82.1763
     136 -82.6947     137 -81.9417     138 -82.7858     139 -82.9098     140 -82.6812
     141 -82.0218     142 -83.1267     143 -82.1931     144 -82.7769     145 -82.4002
     146 -83.0022     147 -82.8589     148 -81.8639     149 -82.8306     150 -83.1571
     151 -83.2302     152 -82.8877     153 -40.3510     154 -39.1550     155 -40.5819
     156 -40.0891     157 -40.4169     158 -39.3426     159 -40.3384     160 -39.1654
     161 -40.5484     162 -40.0880     163 -40.4056     164 -39.3604     165 -40.3494
     166 -39.1759     167 -40.5579     168 -40.0660     169 -40.4239     170 -39.3429
     171 -40.3446     172 -39.1784     173 -40.5503     174 -40.0727     175 -40.4192
     176 -39.3453     177-107.5561     178-107.1580     179-107.5734     180-107.1444
     181-107.5561     182-107.1761     183-107.5492     184-107.1679     185 -43.3865
     186 -44.1129     187 -43.5194     188 -43.7426     189 -43.3900     190 -44.1019
     191 -43.5165     192 -43.7674     193 -43.4407     194 -44.1115     195 -43.5485
     196 -43.7749     197 -43.4212     198 -44.1046     199 -43.5295     200 -43.7405
```

#### The La-on-Yb antisite at 0

VASP's energies, step by step, were these.

```
   1 F= -.22281443E+04 E0= -.22281443E+04  d E =-.256480E-65  mag=    15.0000
   1 F= -.22283294E+04 E0= -.22283294E+04  d E =-.222833E+04  mag=    15.0000
   2 F= -.22284756E+04 E0= -.22284756E+04  d E =-.222848E+04  mag=    15.0000
   3 F= -.22285451E+04 E0= -.22285451E+04  d E =-.222855E+04  mag=    15.0000
   4 F= -.22285843E+04 E0= -.22285843E+04  d E =-.222858E+04  mag=    15.0000
   5 F= -.22285966E+04 E0= -.22285966E+04  d E =-.222860E+04  mag=    15.0000
   6 F= -.22286090E+04 E0= -.22286090E+04  d E =-.222861E+04  mag=    15.0000
   7 F= -.22285721E+04 E0= -.22285721E+04  d E =-.222857E+04  mag=    15.0000
   8 F= -.22286368E+04 E0= -.22286368E+04  d E =-.222864E+04  mag=    15.0000
   9 F= -.22286038E+04 E0= -.22286038E+04  d E =-.222860E+04  mag=    15.0000
  10 F= -.22286454E+04 E0= -.22286454E+04  d E =-.222865E+04  mag=    15.0000
  11 F= -.22286210E+04 E0= -.22286210E+04  d E =-.222862E+04  mag=    15.0000
  12 F= -.22286505E+04 E0= -.22286505E+04  d E =-.222865E+04  mag=    15.0000
  13 F= -.22286496E+04 E0= -.22286496E+04  d E =-.222865E+04  mag=    15.0000
  14 F= -.22283100E+04 E0= -.22283100E+04  d E =-.222831E+04  mag=    15.0000
  15 F= -.22286276E+04 E0= -.22286276E+04  d E =-.222863E+04  mag=    15.0000
  16 F= -.22285676E+04 E0= -.22285676E+04  d E =-.222857E+04  mag=    15.0000
  17 F= -.22286252E+04 E0= -.22286252E+04  d E =-.222863E+04  mag=    15.0000
   1 F= -.22286272E+04 E0= -.22286272E+04  d E =-.218362E-28  mag=    15.0000
   1 F= -.22286538E+04 E0= -.22286538E+04  d E =-.375092E-41  mag=    15.0000

  free  energy   TOTEN  =     -2228.65377262 eV
  energy  without entropy=    -2228.65377262  energy(sigma->0) =    -2228.65377262
```

The difference from the perfect cell is −2228.6538 − (−2232.8556) = 4.202 eV. So the formation energy changes by (4.202) − (4.293) = −0.09 eV.

#### The Yb-on-La antisite at 0

VASP's energies, step by step, were these.

```
   1 F= -.22364701E+04 E0= -.22364701E+04  d E =-.207170E-13  mag=    17.0000
   1 F= -.22366568E+04 E0= -.22366568E+04  d E =-.223666E+04  mag=    17.0000
   2 F= -.22368135E+04 E0= -.22368135E+04  d E =-.223681E+04  mag=    17.0000
   3 F= -.22367738E+04 E0= -.22367738E+04  d E =-.223677E+04  mag=    17.0000
   4 F= -.22368640E+04 E0= -.22368640E+04  d E =-.223686E+04  mag=    17.0000
   5 F= -.22367578E+04 E0= -.22367578E+04  d E =-.223676E+04  mag=    17.0000
   6 F= -.22368743E+04 E0= -.22368743E+04  d E =-.223687E+04  mag=    17.0000
   7 F= -.22368479E+04 E0= -.22368479E+04  d E =-.223685E+04  mag=    17.0000
   8 F= -.22368806E+04 E0= -.22368806E+04  d E =-.223688E+04  mag=    17.0000
   9 F= -.22368776E+04 E0= -.22368776E+04  d E =-.223688E+04  mag=    17.0000
  10 F= -.22366047E+04 E0= -.22366047E+04  d E =-.223660E+04  mag=    17.0000
  11 F= -.22368596E+04 E0= -.22368596E+04  d E =-.223686E+04  mag=    17.0000
  12 F= -.22368208E+04 E0= -.22368208E+04  d E =-.223682E+04  mag=    17.0000
  13 F= -.22368573E+04 E0= -.22368573E+04  d E =-.223686E+04  mag=    17.0000
  14 F= -.22368608E+04 E0= -.22368608E+04  d E =-.223686E+04  mag=    17.0000
  15 F= -.22368579E+04 E0= -.22368579E+04  d E =-.223686E+04  mag=    17.0000
   1 F= -.22368610E+04 E0= -.22368610E+04  d E =-.338995E-14  mag=    17.0000
   1 F= -.22368855E+04 E0= -.22368855E+04  d E =-.180030E-63  mag=    17.0000

  free  energy   TOTEN  =     -2236.88554969 eV
  energy  without entropy=    -2236.88554969  energy(sigma->0) =    -2236.88554969
```

The difference from the perfect cell is −2236.8855 − (−2232.8556) = −4.030 eV. So the formation energy changes by (−4.030) − (−3.988) = −0.04 eV.

The tables and diagrams keep the smaller cell's energies, so that all the defects are treated alike.

### Equilibrium

A charge state's concentration is its sites per cm³ times exp(−E_f/kT), held below the number of sites, which a defect's charges share, and the Fermi level is where all charges cancel. Different defects don't compete for a site. Only the chosen site and its equivalents are counted. The entropy of vibrations and of spins is left out, as are clusters of defects. Free carriers follow Boltzmann's statistics in one parabolic valley, whose mass comes from the curvatures along x, y and z at the band's very edge. Those are taken from the calculation that relaxed the crystal with no Hubbard term. In a band this undercounts the states, and so the carriers, if there are several valleys, other bands near the edge, or a heavy direction between the axes. For holes the inverse masses along x, y and z are 0.136, 0.514 and 0.000, of which any under 0.02 in size counts as that, so the mass is (1² × 7.35 × 1.95 × 50.00)^(1/3) = 8.94, where the first factor is the edge's degeneracy. For electrons the inverse masses along x, y and z are 0.000, 0.000 and 0.000, of which any under 0.02 in size counts as that, so the mass is (1² × 50.00 × 50.00 × 50.00)^(1/3) = 50.00, where the first factor is the edge's degeneracy. With a net moment each edge is taken to have one spin, so a band offers (2πmkT/h²)^(3/2) states, but a level of single ions no more than one for each ion on its site and the equivalent ones. At 600 K that is 9.5×10²⁰ cm⁻³ for holes and 1.5×10²¹ cm⁻³ for electrons. The temperatures are chosen to show the trend, and aren't a recipe for growth. The crystal may not survive the higher ones.

#### fixed by the rival phases

|  | 450 K | 600 K | 750 K | 900 K | E_f at 600 K (eV) |
|---|---|---|---|---|---|
| Fermi level (eV) | 2.34 | 2.34 | 2.34 | 2.34 |  |
| Yb-on-La antisite at 0 (cm⁻³) | 1.7×10²⁰ | 2.6×10²⁰ | 3.3×10²⁰ | 3.9×10²⁰ | 0.08 |
| La-on-Yb antisite at 0 (cm⁻³) | 4.4×10¹⁸ | 1.9×10¹⁹ | 4.4×10¹⁹ | 7.7×10¹⁹ | 0.23 |
| F vacancy at +1 (cm⁻³) | 1.9×10¹⁵ | 5.7×10¹⁶ | 4.4×10¹⁷ | 1.7×10¹⁸ | 0.53 |
| F interstitial at −1 (cm⁻³) | 1.9×10¹⁵ | 5.7×10¹⁶ | 4.3×10¹⁷ | 1.7×10¹⁸ | 0.53 |
| Ge-on-La antisite at −1 (cm⁻³) | 3.6×10¹¹ | 9.1×10¹³ | 2.5×10¹⁵ | 2.3×10¹⁶ | 0.86 |
| Ge-on-Yb antisite at −1 (cm⁻³) | 1.3×10⁸ | 2.3×10¹¹ | 2.1×10¹³ | 4.3×10¹⁴ | 1.17 |
| Ge-on-Yb antisite at 0 (cm⁻³) | 1.0×10⁶ | 6.2×10⁹ | 1.2×10¹² | 3.8×10¹³ | 1.35 |
| Ge vacancy at 0 (cm⁻³) | 4.7×10¹ | 3.5×10⁶ | 3.0×10⁹ | 2.6×10¹¹ | 1.74 |
| Ge interstitial at +2 (cm⁻³) | 5.0×10⁰ | 6.6×10⁵ | 7.8×10⁸ | 8.7×10¹⁰ | 1.83 |
| Ge vacancy at −2 (cm⁻³) | under 1 | 1.6×10⁵ | 2.5×10⁸ | 3.4×10¹⁰ | 1.90 |
| Ge-on-La antisite at +1 (cm⁻³) | under 1 | 1.2×10⁴ | 3.0×10⁷ | 5.8×10⁹ | 2.04 |
| Ge vacancy at −1 (cm⁻³) | under 1 | 1.3×10⁰ | 2.1×10⁴ | 1.3×10⁷ | 2.51 |
| La interstitial at +1 (cm⁻³) | under 1 | under 1 | 1.4×10³ | 1.5×10⁶ | 2.68 |
| Free holes (cm⁻³) | under 1 | 2.2×10¹ | 2.6×10⁵ | 1.4×10⁸ |  |
| Free electrons (cm⁻³) | 5.8×10² | 2.3×10⁷ | 1.3×10¹⁰ | 9.2×10¹¹ |  |
| Fermi level after cooling to 300 K (eV) | 2.28 | 2.25 | 2.23 | 2.21 |  |
| Free holes after cooling (cm⁻³) | under 1 | under 1 | under 1 | under 1 |  |
| Free electrons after cooling (cm⁻³) | under 1 | under 1 | under 1 | under 1 |  |

The neutrality was solved again 300 times, with each formation energy drawn independently from its error bar. The middle 68% of those put the Fermi level at 600 K at 2.26 to 2.41 eV and the Yb-on-La antisite at 0 at 1.2×10²⁰ to 5.5×10²⁰ cm⁻³, and after cooling gave under 1 free holes and under 1 free electrons per cm³.

When fixed by the rival phases, the Yb-on-La antisite at 0 fills 17% of the sites equivalent to its own at 600 K, which is beyond the dilute limit, so the figures only show that such disorder is easy.

In cooling, each kind of defect keeps the number that it had when hot, and only its charge changes.

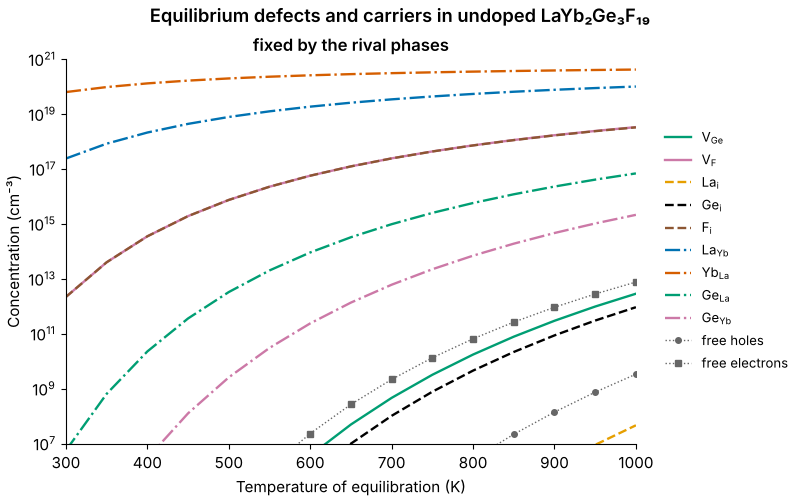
The concentrations of defects, summed over their charge states, and of carriers, if the crystal reaches equilibrium at each temperature. The formation energies and chemical potentials are those at 0 K. Two defects that compensate each other have nearly the same curve, so one can hide the other. What stays below the axis is left out.

### Limits on doping

Doping moves the Fermi level towards a band, which makes the defects of opposite sign cheaper, and it stops where one of them costs nothing. Each limit is taken at the point of the chemical potentials' region that favours it most, which a linear programme finds, and which can lie between corners. For p-type doping that is Δμ = −8.31 eV for La, −8.13 eV for Yb, 0.02 eV for Ge and −3.25 eV for F. For n-type doping that is Δμ = −8.31 eV for La, −8.13 eV for Yb, 0.02 eV for Ge and −3.25 eV for F. Even under the best conditions for p-type doping, the F vacancy at +1 costs nothing once the Fermi level falls to 1.81 eV, which is 1.81 eV short of the valence band. Even under the best conditions for n-type doping, the F interstitial at −1 costs nothing once the Fermi level rises to 2.86 eV, which is 1.12 eV short of the conduction band. This says nothing of whether a suitable dopant exists.

### Limits

The supercell has 100 atoms. In 200 atoms the energy changed by −0.09 eV for the La-on-Yb antisite at 0 and −0.04 eV for the Yb-on-La antisite at 0. Each kind was calculated on one site, from one start for each charge, except for the few that were started again, where the lowest corrected formation energy counts. Clusters and impurities are left out, so the commonest defect is only that among defects of single atoms. The diagrams, the sets and the equilibrium lack the La interstitial at +3, La-on-Yb antisite at −1, La-on-Ge antisite at −1, La-on-Ge antisite at 0, Yb-on-La antisite at +1, Yb-on-Ge antisite at −2, Yb-on-Ge antisite at −1, Yb-on-Ge antisite at 0, Ge vacancy at −4, Ge vacancy at −3, Ge vacancy at +1, Ge interstitial at +1, Ge-on-La antisite at 0, Ge-on-Yb antisite at +1, F vacancy at 0, F vacancy at −1 and F interstitial at 0, for which no run reached a usable energy. Of the 28 states that count, 2 hadn't finished relaxing. In 25 of the others the energy had nearly stopped falling, but a force of over 0.1 eV/Å was left. The La-on-Ge antisite and Yb-on-Ge antisite have no usable state. The error bars cover the k-points, the charge correction and the unfinished relaxation, and leave out the cell's size, the functional and any lower minimum that no start found. The gap of 3.98 eV is that of r²SCAN+rVV10+U, against 3.75 eV in HSE06, and the free carriers and doping limits depend on it. Charges beyond those listed weren't tried. Semilocal DFT tends to bind holes on anions too weakly. Self-trapping wasn't tried. The filling of the shells with U wasn't controlled, so part of an energy's change with k may be a change of filling. Spin–orbit coupling is left out. The balance between an ion's charges, and so the levels and chemical potentials, depends on U. The ions' moments start parallel. A Hubbard term is added, with U − J = 6.9 eV on the f shell of Yb (fitted to give HSE06's gap), in the crystal and in every phase that holds that element.

